# Simulated properties of CrGaPRu3O9, polymorph F2 (part 3 of 4)

The nominal charges in CrGaPRu3O9 are Cr +3, Ga +3, P +3, Ru +3 and O -2. A structure search gave the polymorphs and their orderings their names. “The learned potential” is the interatomic potential of that search. PET-MAD and PET-OMat are open learned potentials, and are named wherever they're used. Our DFT code, like VASP, is a plane-wave DFT code. These logs supplement a report on the compound, whose other calculations supply the inputs that aren't derived here.

## Optical properties of CrGaPRu3O9 in polymorph F2

Values are for ordering F2-1 (P1) alone. It stands for 97% of this polymorph's weight at 300 K, which includes any orderings that have no DFT of their own.

#### Set-up

The cell has 60 atoms, and these vectors in Å, which fix the axes x, y and z and all fractional coordinates: a₁ = (8.5753, -0.0077, -0.0145); a₂ = (-3.1848, 8.3556, 0.0258); a₃ = (-1.6057, -1.0825, 8.9158). The ground state is that of r²SCAN+rVV10 in VASP, at 600 eV on a 2×2×2 mesh, with 536 valence electrons. A Hubbard U − J of 2.3 eV on the d shell of Cr and 1.2 eV on the d shell of Ru is added, as calculated in VASP for this composition (for Cr chosen within the range tried to match HSE06's moment; for Ru chosen within the range tried to match half of HSE06's gap), and the structure is kept as it was relaxed, without a U and with the relaxation's own spins. The spins were started in the lowest collinear order that a search with its own U found for this cell, but didn't keep to that. In μB, within spheres, the atoms that began with a moment ended with these: Cr +2.37, +2.37, -2.38, -2.38; Ru -0.22, -0.88, -0.27, -0.25, -0.07, -0.82, -0.30. No other start was run here, so this need not be the lowest state.

```
       N       E                     dE             d eps       ncg     rms          rms(c)
DAV:   1     0.143276270405E+05    0.14328E+05   -0.27604E+05 10848   0.243E+03
DAV:   2     0.197888357210E+04   -0.12349E+05   -0.11941E+05 11016   0.126E+03
DAV:   3    -0.565246092785E+03   -0.25441E+04   -0.23750E+04 18088   0.536E+02
DAV:   4    -0.949298475058E+03   -0.38405E+03   -0.35853E+03 20664   0.299E+02
DAV:   5    -0.101531456367E+04   -0.66016E+02   -0.61898E+02 20728   0.925E+01
DAV:   6    -0.103407415299E+04   -0.18760E+02   -0.17514E+02 20720   0.446E+01    0.711E+01
DAV:   7    -0.722662221019E+03    0.31141E+03   -0.26724E+02 18264   0.820E+01    0.381E+01
DAV:   8    -0.719627286051E+03    0.30349E+01   -0.14593E+02 19552   0.481E+01    0.258E+01
DAV:   9    -0.724374796104E+03   -0.47475E+01   -0.28226E+01 19448   0.222E+01    0.207E+01
DAV:  10    -0.726854134778E+03   -0.24793E+01   -0.10045E+01 19760   0.138E+01    0.111E+01
DAV:  11    -0.727727820940E+03   -0.87369E+00   -0.42595E+00 20040   0.833E+00    0.504E+00
DAV:  12    -0.727968305158E+03   -0.24048E+00   -0.16843E+00 19632   0.606E+00    0.269E+00
DAV:  13    -0.728022982768E+03   -0.54678E-01   -0.59465E-01 19400   0.365E+00    0.140E+00
DAV:  14    -0.728040560190E+03   -0.17577E-01   -0.17394E-01 20416   0.165E+00    0.102E+00
DAV:  15    -0.728047289248E+03   -0.67291E-02   -0.58997E-02 20400   0.898E-01    0.833E-01
DAV:  16    -0.728051214095E+03   -0.39248E-02   -0.27142E-02 20568   0.518E-01    0.570E-01
DAV:  17    -0.728054061975E+03   -0.28479E-02   -0.14680E-02 19792   0.438E-01    0.311E-01
DAV:  18    -0.728055432421E+03   -0.13704E-02   -0.74425E-03 20272   0.308E-01    0.229E-01
DAV:  19    -0.728056284072E+03   -0.85165E-03   -0.38554E-03 19800   0.190E-01    0.169E-01
DAV:  20    -0.728056973054E+03   -0.68898E-03   -0.30621E-03 18728   0.171E-01    0.113E-01
DAV:  21    -0.728057414463E+03   -0.44141E-03   -0.19630E-03 18800   0.136E-01    0.780E-02
DAV:  22    -0.728057650939E+03   -0.23648E-03   -0.15483E-03 18472   0.117E-01    0.526E-02
DAV:  23    -0.728057838238E+03   -0.18730E-03   -0.79621E-04 17672   0.947E-02    0.462E-02
DAV:  24    -0.728057860564E+03   -0.22326E-04   -0.86136E-04 17632   0.898E-02    0.313E-02
DAV:  25    -0.728057946082E+03   -0.85518E-04   -0.33102E-04 16144   0.688E-02    0.243E-02
DAV:  26    -0.728057928692E+03    0.17390E-04   -0.23951E-04 12080   0.523E-02    0.175E-02
DAV:  27    -0.728057968521E+03   -0.39829E-04   -0.91542E-05 10720   0.525E-02    0.145E-02
DAV:  28    -0.728057966174E+03    0.23471E-05   -0.51947E-05  8984   0.388E-02
   1 F= -.72805797E+03 E0= -.72805797E+03  d E =-.156748E-15  mag=    -3.9999
```

Its density was then held while many empty bands were found on other meshes. ε₂ is the sum of the squared dipoles of all the vertical transitions at each energy, broadened by Gaussians of 0.1 eV, since tetrahedra need too much memory in so large a cell. This treats electrons and holes as independent, so it has no excitons, no local fields and no transitions that need a phonon. These are the optical run's main settings.

```
ENCUT = 600
NBANDS = 456
ISMEAR = 0
SIGMA = 0.1
ISPIN = 2
LDAU = True
LDAUL = -1 -1 2 -1 2
LDAUU = 0.0 0.0 2.3 0.0 1.2
METAGGA = R2SCAN
LUSE_VDW = True
BPARAM = 11.95
CPARAM = 0.0093
ICHARG = 11
LOPTICS = True
OMEGAMAX = 120
NEDOS = 12001
CSHIFT = 1e-06
```

#### Convergence

On the 1×1×1 mesh VASP's real part begins with the static tensor:

```
  frequency dependent      REAL DIELECTRIC FUNCTION (independent particle, no local field effects) density-density
     E(ev)        X           Y           Z
    0.000000    9.369984    8.410381    9.134576
```

On the 2×2×2 mesh VASP's real part begins with the static tensor:

```
  frequency dependent      REAL DIELECTRIC FUNCTION (independent particle, no local field effects) density-density
     E(ev)        X           Y           Z
    0.000000    9.402906    8.317499    8.901138
```

| Mesh | Distinct points | Bands | Complete to (eV) | Least direct gap (eV) | ε₁(0) along x | Along y | Along z | Mean |
| --- | --- | --- | --- | --- | --- | --- | --- | --- |
| 1×1×1 | 1 | 464 | 21.6 | 0.792 | 9.363 | 8.404 | 9.126 | 8.965 |
| 2×2×2 | 8 | 464 | 21.42 | 0.760 | 9.395 | 8.311 | 8.893 | 8.866 |

A run is complete up to its top band's lowest level, measured from the valence top. VASP rounds the number of bands up to suit its processors, so two meshes can have unlike numbers. The finer mesh is the one used from here on. As a check, the static limit was also summed directly from the dipoles at the mesh's points, as ε = 1 + (8π e²/V) Σ w r²/ΔE, where r² is the squared dipole as a mean over x, y and z, with e² = 14.400 eV Å, V = 638.61 Å³ and w each point's weight with its spins. That gives 8.867, against 8.874 from VASP. Up to 19 eV, where both runs are complete, this sum is 8.661 on the coarser mesh and 8.564 on the finer. The table shows how this sum and the oscillator strengths build up with the transitions' energy.

| Up to (eV) | ε₁(0) so far | Electrons' worth of strength |
| --- | --- | --- |
| 1 | 1.193 | 0.07 |
| 2 | 2.506 | 1.56 |
| 3 | 4.085 | 6.17 |
| 4 | 5.159 | 12.23 |
| 5 | 5.912 | 19.20 |
| 6 | 6.383 | 25.78 |
| 7 | 6.835 | 34.64 |
| 8 | 7.222 | 44.68 |
| 10 | 7.647 | 60.18 |
| 12 | 7.922 | 75.63 |
| 14 | 8.148 | 93.25 |
| 16 | 8.327 | 111.82 |
| 18 | 8.491 | 133.81 |
| 20 | 8.627 | 156.49 |
| 22 | 8.725 | 176.31 |
| 24 | 8.783 | 190.43 |
| 26 | 8.810 | 198.17 |
| 28 | 8.821 | 201.67 |
| 30 | 8.824 | 203.15 |
| all | 8.867 | 246.01 |

A complete set of bands would give about the cell's 536 electrons, so 290 are missing, all in transitions above 21.42 eV. One electron's strength at the energy ΔE adds (4π e² ħ²/mV)/ΔE² = 2.16 eV²/ΔE² to the static permittivity. So the permittivity here is too low, by at most 290 × 2.16/21.42² = 1.36, and by less as far as those transitions lie higher.

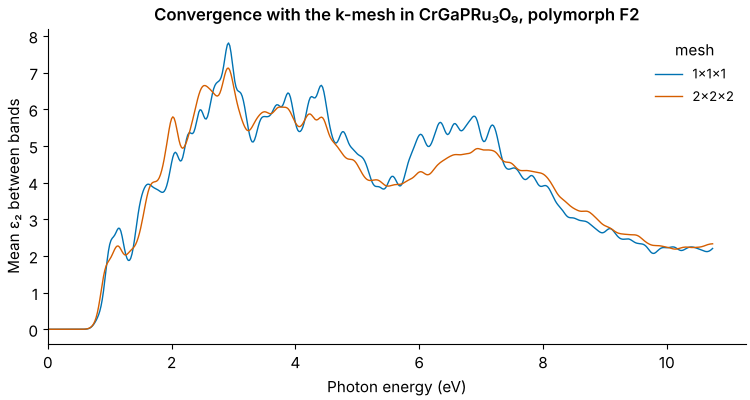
The mean ε₂ of transitions between bands on each k-mesh, as calculated, with no shift and no further smoothing.

#### The gap

The band edges were sought on the finer mesh and in a further run at the held density, at Γ and at the points where the band edges lay without a U. These are VASP's levels in eV round the gap, where the edges and the least direct gap lie.

```
 spin component 1
 k-point     2 :       0.5000    0.0000    0.0000
  band No.  band energies     occupation
    265       7.4331      1.00000
    266       7.5875      1.00000
    267       8.3689      0.00000
    268       8.3974      0.00000
 spin component 2
 k-point     1 :       0.5000    0.5000    0.5000
  band No.  band energies     occupation
    269       7.3997      1.00000
    270       7.5020      1.00000
    271       8.3278      0.00000
    272       8.4389      0.00000
 spin component 1
 k-point     1 :       0.5000    0.5000    0.5000
  band No.  band energies     occupation
    265       7.4470      1.00000
    266       7.5786      1.00000
    267       8.3384      0.00000
    268       8.4181      0.00000
```

So r²SCAN+rVV10+U has the valence top at (0.5, 0, 0), spin 1 and the conduction bottom at (0.5, 0.5, 0.5), spin 2, and its gap is 8.3278 − 7.5875 = 0.740 eV. The least direct gap is 0.760 eV, at (0.5, 0.5, 0.5), spin 1.

A semilocal functional tends to make gaps too narrow, so the levels were calculated again in the hybrid HSE06, with no U. A gap needs fewer k-points than a spectrum does. It was run at 500 eV on a 2×2×1 mesh, with the points where the band edges lay without a U added at no weight where the mesh lacks them. r²SCAN+U was run first with the same settings and no rVV10, to give the starting orbitals and a gap to compare with.

```
 spin component 1
 k-point     1 :       0.0000    0.0000    0.0000
  band No.  band energies     occupation
    265       7.4424      1.00000
    266       7.5791      1.00000
    267       8.3776      0.00000
    268       8.4046      0.00000
 k-point     2 :       0.5000    0.0000    0.0000
  band No.  band energies     occupation
    265       7.4366      1.00000
    266       7.5915      1.00000
    267       8.3791      0.00000
    268       8.4061      0.00000
 k-point     3 :       0.0000    0.5000    0.0000
  band No.  band energies     occupation
    265       7.4352      1.00000
    266       7.4630      1.00000
    267       8.3664      0.00000
    268       8.3830      0.00000
 k-point     4 :       0.5000    0.5000    0.0000
  band No.  band energies     occupation
    265       7.4279      1.00000
    266       7.4586      1.00000
    267       8.3554      0.00000
    268       8.3847      0.00000
 k-point     5 :       0.0000    0.0000    0.3333
  band No.  band energies     occupation
    265       7.4016      1.00000
    266       7.5078      1.00000
    267       8.3646      0.00000
    268       8.3965      0.00000
 k-point     6 :       0.3333   -0.3333    0.3333
  band No.  band energies     occupation
    265       7.4469      1.00000
    266       7.5814      1.00000
    267       8.3549      0.00000
    268       8.4246      0.00000
 spin component 2
 k-point     1 :       0.0000    0.0000    0.0000
  band No.  band energies     occupation
    269       7.4143      1.00000
    270       7.5252      1.00000
    271       8.3688      0.00000
    272       8.4670      0.00000
 k-point     2 :       0.5000    0.0000    0.0000
  band No.  band energies     occupation
    269       7.4073      1.00000
    270       7.5125      1.00000
    271       8.3728      0.00000
    272       8.4534      0.00000
 k-point     3 :       0.0000    0.5000    0.0000
  band No.  band energies     occupation
    269       7.4362      1.00000
    270       7.5388      1.00000
    271       8.3754      0.00000
    272       8.4443      0.00000
 k-point     4 :       0.5000    0.5000    0.0000
  band No.  band energies     occupation
    269       7.4167      1.00000
    270       7.5278      1.00000
    271       8.3600      0.00000
    272       8.4425      0.00000
 k-point     5 :       0.0000    0.0000    0.3333
  band No.  band energies     occupation
    269       7.4215      1.00000
    270       7.5390      1.00000
    271       8.3535      0.00000
    272       8.4444      0.00000
 k-point     6 :       0.3333   -0.3333    0.3333
  band No.  band energies     occupation
    269       7.4117      1.00000
    270       7.5121      1.00000
    271       8.3449      0.00000
    272       8.4468      0.00000
```

Its gap is 8.3449 − 7.5915 = 0.753 eV, and its least direct gap among these few points 0.773 eV. The hybrid then took these settings and cycles.

```
ENCUT = 500
NBANDS = 304
ISPIN = 2
GGA = PE
LHFCALC = True
HFSCREEN = 0.20787
PRECFOCK = Fast
```

```
       N       E                     dE             d eps       ncg     rms          rms(c)
DAV:   1    -0.555290738165E+03   -0.55529E+03   -0.83735E+00 12592   0.176E+01    0.292E+00
DAV:   2    -0.555464336176E+03   -0.17360E+00   -0.15764E+00 12360   0.811E+00    0.298E+00
DAV:   3    -0.555460114203E+03    0.42220E-02   -0.33510E-01 14000   0.289E+00    0.297E+00
DAV:   4    -0.555452576063E+03    0.75381E-02   -0.68953E-02 13752   0.114E+00    0.247E+00
DAV:   5    -0.555450184434E+03    0.23916E-02   -0.22439E-02 11064   0.702E-01    0.198E+00
DAV:   6    -0.555449257914E+03    0.92652E-03   -0.53622E-03  6408   0.477E-01    0.151E+00
DAV:   7    -0.555448872839E+03    0.38508E-03   -0.26869E-03  5336   0.472E-01
   1 F= -.55544887E+03 E0= -.55544887E+03  d E =-.141599E-20  mag=    -4.0000
```

These are its levels at every point that was run.

```
 spin component 1
 k-point     1 :       0.0000    0.0000    0.0000
  band No.  band energies     occupation
    265       6.7551      1.00000
    266       6.8743      1.00000
    267       8.4622      0.00000
    268       8.4847      0.00000
 k-point     2 :       0.5000    0.0000    0.0000
  band No.  band energies     occupation
    265       6.7218      1.00000
    266       6.8844      1.00000
    267       8.4659      0.00000
    268       8.4886      0.00000
 k-point     3 :       0.0000    0.5000    0.0000
  band No.  band energies     occupation
    265       6.7461      1.00000
    266       6.7790      1.00000
    267       8.4513      0.00000
    268       8.4649      0.00000
 k-point     4 :       0.5000    0.5000    0.0000
  band No.  band energies     occupation
    265       6.7295      1.00000
    266       6.7746      1.00000
    267       8.4486      0.00000
    268       8.4718      0.00000
 k-point     5 :       0.0000    0.0000    0.3333
  band No.  band energies     occupation
    265       6.7326      1.00000
    266       6.8122      1.00000
    267       8.4404      0.00000
    268       8.4682      0.00000
 k-point     6 :       0.3333   -0.3333    0.3333
  band No.  band energies     occupation
    265       6.7305      1.00000
    266       6.8872      1.00000
    267       8.4311      0.00000
    268       8.4987      0.00000
 spin component 2
 k-point     1 :       0.0000    0.0000    0.0000
  band No.  band energies     occupation
    269       6.7378      1.00000
    270       6.8601      1.00000
    271       8.4867      0.00000
    272       8.5927      0.00000
 k-point     2 :       0.5000    0.0000    0.0000
  band No.  band energies     occupation
    269       6.7218      1.00000
    270       6.8418      1.00000
    271       8.4860      0.00000
    272       8.5772      0.00000
 k-point     3 :       0.0000    0.5000    0.0000
  band No.  band energies     occupation
    269       6.7756      1.00000
    270       6.8728      1.00000
    271       8.4919      0.00000
    272       8.5735      0.00000
 k-point     4 :       0.5000    0.5000    0.0000
  band No.  band energies     occupation
    269       6.7554      1.00000
    270       6.8592      1.00000
    271       8.4736      0.00000
    272       8.5696      0.00000
 k-point     5 :       0.0000    0.0000    0.3333
  band No.  band energies     occupation
    269       6.7648      1.00000
    270       6.8797      1.00000
    271       8.4549      0.00000
    272       8.5587      0.00000
 k-point     6 :       0.3333   -0.3333    0.3333
  band No.  band energies     occupation
    269       6.7412      1.00000
    270       6.8481      1.00000
    271       8.4425      0.00000
    272       8.5566      0.00000
```

The valence top lies at (0.333, -0.333, 0.333) in spin 1 and the conduction bottom at (0.333, -0.333, 0.333) in spin 1, so the gap is 8.4311 − 6.8872 = 1.544 eV. Among these points the least direct gap is 1.544 eV, at (0.333, -0.333, 0.333). At the same settings the hybrid thus changes the gap by +0.791 eV. Those settings, with no rVV10, a lower cutoff and fewer points, take the gap from r²SCAN+rVV10+U's 0.740 to 0.753 eV, which no error bar here covers. Against the gap of the spectrum's own bands, HSE06's lies 1.5439 − 0.7403 = 0.8036 eV higher. Moving all their empty levels up by that puts their least direct gap at 0.760 + 0.804 = 1.56 eV.

HSE06's gap in this composition was used in choosing U, so the two gaps aren't independent.

These are the gaps within each spin, from the levels of those two runs.

| Spin | r²SCAN+U (eV) | HSE06 (eV) | Change |
| --- | --- | --- | --- |
| 1 | 0.763 | 1.544 | +0.781 |
| 2 | 0.806 | 1.563 | +0.757 |

For an error bar both were run again on a 1×1×1 mesh. First r²SCAN+U, then HSE06:

```
 spin component 1
 k-point     3 :       0.3333   -0.3333    0.3333
  band No.  band energies     occupation
    265       7.4386      1.00000
    266       7.5676      1.00000
    267       8.3412      0.00000
    268       8.4160      0.00000
 spin component 2
 k-point     3 :       0.3333   -0.3333    0.3333
  band No.  band energies     occupation
    269       7.4133      1.00000
    270       7.5108      1.00000
    271       8.3369      0.00000
    272       8.4358      0.00000
```

```
 spin component 1
 k-point     3 :       0.3333   -0.3333    0.3333
  band No.  band energies     occupation
    265       6.7353      1.00000
    266       6.8847      1.00000
    267       8.4122      0.00000
    268       8.4808      0.00000
```

Here the gaps are 8.3369 − 7.5676 = 0.769 eV and 8.4122 − 6.8847 = 1.528 eV, so the hybrid's change is +0.758 eV. HSE06's gaps on the two meshes differ by |1.5439 − 1.5275| = 0.0164 eV.

Heavy atoms' orbitals make up part of the band edges, so r²SCAN+U was also run with spinors and spin–orbit coupling, self-consistently on a 2×2×2 mesh with the points where the band edges lay without a U added, and with the spins along z. These are the edges without the coupling, and then with it, where each level holds one electron.

```
 spin component 1
 k-point     2 :       0.5000    0.0000    0.0000
  band No.  band energies     occupation
    265       7.4419      1.00000
    266       7.5970      1.00000
    267       8.3801      0.00000
    268       8.4092      0.00000
 spin component 2
 k-point     8 :       0.5000    0.5000    0.5000
  band No.  band energies     occupation
    269       7.4094      1.00000
    270       7.5108      1.00000
    271       8.3396      0.00000
    272       8.4510      0.00000
```

```
 k-point     2 :       0.5000    0.0000    0.0000
  band No.  band energies     occupation
    533       7.4175      1.00000
    534       7.4545      1.00000
    535       7.5364      1.00000
    536       7.6041      1.00000
    537       8.3540      0.00000
    538       8.3862      0.00000
    539       8.4011      0.00000
    540       8.4540      0.00000
 k-point     8 :       0.5000    0.5000    0.5000
  band No.  band energies     occupation
    533       7.4185      1.00000
    534       7.4588      1.00000
    535       7.5308      1.00000
    536       7.5982      1.00000
    537       8.3237      0.00000
    538       8.3527      0.00000
    539       8.4137      0.00000
    540       8.4517      0.00000
```

The gap goes from 8.3396 − 7.5970 = 0.743 eV to 8.3237 − 7.6041 = 0.720 eV, a change of -0.023 eV. Added to HSE06's gap, that gives 1.52 eV. The spectrum below leaves the coupling out.

#### Which transitions are allowed

A transition's oscillator strength along an axis is f = ΔE |r|² / (ħ²/2m), with r the dipole between its two states, read from VASP's file WAVEDER. It is added up over degenerate levels, for one spin. ħ²/2m is 3.810 eV Å². Here and below, physical constants are CODATA's. V1 is the highest filled band and C1 the lowest empty one. Here a transition counts as allowed if f reaches 0.05 along some axis, as forbidden if it stays under 0.001, and as weak in between. These are the lowest at the points of the further run, among those from at most the 11 highest filled bands to at most the 7 lowest empty ones, with r²SCAN+rVV10+U's own energies.

At (0.5, 0.5, 0.5):

| ΔE (eV) | Spin | From | To | r² along x, y, z (Å²) | f along x | f along y | f along z | Kind |
| --- | --- | --- | --- | --- | --- | --- | --- | --- |
| 0.760 | 1 | V1 (Ru d 88%) | C1 (Ru d 82% and O p 15%) | 0.0303, 0.0068, 0.0535 | 0.0060 | 0.0014 | 0.0107 | weak |
| 0.826 | 2 | V1 (Ru d 87% and O p 12%) | C1 (Ru d 80% and O p 11%) | 0.0015, 0.0017, 0.0004 | 0.0003 | 0.0004 | 0.0001 | forbidden |
| 0.840 | 1 | V1 (Ru d 88%) | C2 (Ru d 83% and O p 14%) | 0.0313, 0.0000, 0.0050 | 0.0069 | 0.0000 | 0.0011 | weak |
| 0.891 | 1 | V2 (Ru d 86% and O p 11%) | C1 (Ru d 82% and O p 15%) | 0.2345, 0.0449, 0.0114 | 0.0549 | 0.0105 | 0.0027 | allowed |
| 0.928 | 2 | V2 (Ru d 86% and O p 11%) | C1 (Ru d 80% and O p 11%) | 0.0090, 0.0330, 0.0700 | 0.0022 | 0.0080 | 0.0171 | weak |
| 0.937 | 2 | V1 (Ru d 87% and O p 12%) | C2 (Ru d 84% and O p 14%) | 0.0122, 0.0031, 0.0444 | 0.0030 | 0.0008 | 0.0109 | weak |
| 0.957 | 2 | V3 (Ru d 85% and O p 12%) | C1 (Ru d 80% and O p 11%) | 0.0470, 0.0579, 0.0610 | 0.0118 | 0.0145 | 0.0153 | weak |
| 0.961 | 1 | V1 (Ru d 88%) | C3 (Ru d 86% and O p 11%) | 0.0014, 0.0075, 0.0052 | 0.0003 | 0.0019 | 0.0013 | weak |
| 0.971 | 1 | V2 (Ru d 86% and O p 11%) | C2 (Ru d 83% and O p 14%) | 0.0059, 0.0034, 0.0011 | 0.0015 | 0.0009 | 0.0003 | weak |
| 0.987 | 2 | V1 (Ru d 87% and O p 12%) | C3 (Ru d 80% and O p 13%) | 0.0253, 0.0018, 0.0246 | 0.0066 | 0.0005 | 0.0064 | weak |
| 1.030 | 1 | V1 (Ru d 88%) | C4 (Ru d 88%) | 0.1039, 0.0216, 0.0166 | 0.0281 | 0.0059 | 0.0045 | weak |
| 1.037 | 2 | V4 (Ru d 84% and O p 14%) | C1 (Ru d 80% and O p 11%) | 0.0205, 0.0627, 0.0039 | 0.0056 | 0.0171 | 0.0011 | weak |

At (0, 0, 0.333):

| ΔE (eV) | Spin | From | To | r² along x, y, z (Å²) | f along x | f along y | f along z | Kind |
| --- | --- | --- | --- | --- | --- | --- | --- | --- |
| 0.810 | 2 | V1 (Ru d 85% and O p 13%) | C1 (Ru d 82% and O p 11%) | 0.0038, 0.0124, 0.0216 | 0.0008 | 0.0026 | 0.0046 | weak |
| 0.850 | 1 | V1 (Ru d 89%) | C1 (Ru d 81% and O p 15%) | 0.0153, 0.0018, 0.0137 | 0.0034 | 0.0004 | 0.0031 | weak |
| 0.883 | 1 | V1 (Ru d 89%) | C2 (Ru d 81% and O p 16%) | 0.0284, 0.0000, 0.0379 | 0.0066 | 0.0000 | 0.0088 | weak |
| 0.903 | 2 | V1 (Ru d 85% and O p 13%) | C2 (Ru d 84% and O p 14%) | 0.0238, 0.1351, 0.2449 | 0.0056 | 0.0320 | 0.0580 | allowed |
| 0.931 | 2 | V2 (Ru d 84% and O p 14%) | C1 (Ru d 82% and O p 11%) | 0.0129, 0.0754, 0.1505 | 0.0031 | 0.0184 | 0.0368 | weak |
| 0.956 | 1 | V2 (Ru d 88%) | C1 (Ru d 81% and O p 15%) | 0.1206, 0.0300, 0.0537 | 0.0303 | 0.0075 | 0.0135 | weak |
| 0.990 | 1 | V2 (Ru d 88%) | C2 (Ru d 81% and O p 16%) | 0.0258, 0.0134, 0.0033 | 0.0067 | 0.0035 | 0.0009 | weak |
| 0.991 | 1 | V3 (Ru d 88%) | C1 (Ru d 81% and O p 15%) | 0.0060, 0.0053, 0.0107 | 0.0015 | 0.0014 | 0.0028 | weak |
| 1.014 | 2 | V3 (Ru d 87% and O p 10%) | C1 (Ru d 82% and O p 11%) | 0.0276, 0.0055, 0.0085 | 0.0073 | 0.0015 | 0.0022 | weak |
| 1.019 | 2 | V1 (Ru d 85% and O p 13%) | C3 (Ru d 77% and O p 13%) | 0.0181, 0.0131, 0.0092 | 0.0049 | 0.0035 | 0.0025 | weak |
| 1.023 | 2 | V2 (Ru d 84% and O p 14%) | C2 (Ru d 84% and O p 14%) | 0.0035, 0.0006, 0.0042 | 0.0009 | 0.0001 | 0.0011 | weak |
| 1.024 | 1 | V3 (Ru d 88%) | C2 (Ru d 81% and O p 16%) | 0.0884, 0.0585, 0.0173 | 0.0238 | 0.0157 | 0.0047 | weak |

At (0.333, -0.333, 0.333):

| ΔE (eV) | Spin | From | To | r² along x, y, z (Å²) | f along x | f along y | f along z | Kind |
| --- | --- | --- | --- | --- | --- | --- | --- | --- |
| 0.767 | 1 | V1 (Ru d 88%) | C1 (Ru d 82% and O p 15%) | 0.0291, 0.0051, 0.0544 | 0.0059 | 0.0010 | 0.0109 | weak |
| 0.827 | 2 | V1 (Ru d 86% and O p 12%) | C1 (Ru d 81% and O p 11%) | 0.0023, 0.0086, 0.0073 | 0.0005 | 0.0019 | 0.0016 | weak |
| 0.838 | 1 | V1 (Ru d 88%) | C2 (Ru d 82% and O p 14%) | 0.0246, 0.0003, 0.0098 | 0.0054 | 0.0001 | 0.0022 | weak |
| 0.901 | 1 | V2 (Ru d 86% and O p 11%) | C1 (Ru d 82% and O p 15%) | 0.2006, 0.0278, 0.0196 | 0.0475 | 0.0066 | 0.0046 | weak |
| 0.931 | 2 | V1 (Ru d 86% and O p 12%) | C2 (Ru d 84% and O p 13%) | 0.0115, 0.0067, 0.0392 | 0.0028 | 0.0016 | 0.0096 | weak |
| 0.931 | 2 | V2 (Ru d 85% and O p 12%) | C1 (Ru d 81% and O p 11%) | 0.0080, 0.0261, 0.0784 | 0.0019 | 0.0064 | 0.0191 | weak |
| 0.960 | 1 | V1 (Ru d 88%) | C3 (Ru d 86% and O p 11%) | 0.0032, 0.0118, 0.0055 | 0.0008 | 0.0030 | 0.0014 | weak |
| 0.962 | 2 | V3 (Ru d 86% and O p 11%) | C1 (Ru d 81% and O p 11%) | 0.0326, 0.0499, 0.0679 | 0.0082 | 0.0126 | 0.0172 | weak |
| 0.973 | 1 | V2 (Ru d 86% and O p 11%) | C2 (Ru d 82% and O p 14%) | 0.0075, 0.0018, 0.0003 | 0.0019 | 0.0004 | 0.0001 | weak |
| 0.995 | 2 | V1 (Ru d 86% and O p 12%) | C3 (Ru d 79% and O p 13%) | 0.0275, 0.0087, 0.0211 | 0.0072 | 0.0023 | 0.0055 | weak |
| 1.032 | 1 | V1 (Ru d 88%) | C4 (Ru d 87%) | 0.0996, 0.0163, 0.0122 | 0.0270 | 0.0044 | 0.0033 | weak |
| 1.035 | 2 | V2 (Ru d 85% and O p 12%) | C2 (Ru d 84% and O p 13%) | 0.0052, 0.0047, 0.0026 | 0.0014 | 0.0013 | 0.0007 | weak |

At Γ:

| ΔE (eV) | Spin | From | To | r² along x, y, z (Å²) | f along x | f along y | f along z | Kind |
| --- | --- | --- | --- | --- | --- | --- | --- | --- |
| 0.792 | 1 | V1 (Ru d 88%) | C1 (Ru d 81% and O p 15%) | 0.0036, 0.0031, 0.0223 | 0.0008 | 0.0006 | 0.0046 | weak |
| 0.821 | 1 | V1 (Ru d 88%) | C2 (Ru d 81% and O p 16%) | 0.0262, 0.0000, 0.0517 | 0.0056 | 0.0000 | 0.0111 | weak |
| 0.839 | 2 | V1 (Ru d 85% and O p 13%) | C1 (Ru d 82% and O p 11%) | 0.0006, 0.0036, 0.0226 | 0.0001 | 0.0008 | 0.0050 | weak |
| 0.928 | 1 | V2 (Ru d 86% and O p 11%) | C1 (Ru d 81% and O p 15%) | 0.0845, 0.0048, 0.0373 | 0.0206 | 0.0012 | 0.0091 | weak |
| 0.939 | 2 | V1 (Ru d 85% and O p 13%) | C2 (Ru d 84% and O p 14%) | 0.0000, 0.0152, 0.0108 | 0.0000 | 0.0038 | 0.0027 | weak |
| 0.952 | 2 | V2 (Ru d 86% and O p 11%) | C1 (Ru d 82% and O p 11%) | 0.0031, 0.0200, 0.0122 | 0.0008 | 0.0050 | 0.0030 | weak |
| 0.957 | 1 | V2 (Ru d 86% and O p 11%) | C2 (Ru d 81% and O p 16%) | 0.0466, 0.0001, 0.0052 | 0.0117 | 0.0000 | 0.0013 | weak |
| 0.962 | 1 | V1 (Ru d 88%) | C3 (Ru d 86% and O p 11%) | 0.0023, 0.0090, 0.0037 | 0.0006 | 0.0023 | 0.0009 | weak |
| 0.971 | 2 | V3 (Ru d 84% and O p 14%) | C1 (Ru d 82% and O p 11%) | 0.0615, 0.0503, 0.0535 | 0.0157 | 0.0128 | 0.0136 | weak |
| 0.993 | 1 | V3 (Ru d 83% and O p 14%) | C1 (Ru d 81% and O p 15%) | 0.0080, 0.0343, 0.3159 | 0.0021 | 0.0089 | 0.0824 | allowed |
| 1.022 | 1 | V3 (Ru d 83% and O p 14%) | C2 (Ru d 81% and O p 16%) | 0.0767, 0.1104, 0.1768 | 0.0206 | 0.0296 | 0.0474 | weak |
| 1.030 | 1 | V1 (Ru d 88%) | C4 (Ru d 86%) | 0.0710, 0.0005, 0.0152 | 0.0192 | 0.0001 | 0.0041 | weak |

The lowest transition, at (0.5, 0.5, 0.5), goes from Ru d 88% to Ru d 82% and O p 15%. It is weak, with f = 0.011 along z. The lowest allowed one at the points listed lies 0.131 eV higher, at (0.5, 0.5, 0.5).

#### The spectrum

These are rows of VASP's imaginary part, every 0.1 eV and then every 0.5, on the 2×2×2 mesh, from just under the gap, before any shift.

```
  frequency dependent IMAGINARY DIELECTRIC FUNCTION (independent particle, no local field effects) density-density
     E(ev)      X         Y         Z
    0.500000    0.000041    0.000011    0.000077
    0.600000    0.003725    0.001090    0.006401
    0.700000    0.067889    0.027795    0.102439
    0.800000    0.462799    0.294551    0.651473
    0.900000    1.399646    1.007352    1.944646
    1.000000    1.996379    1.613182    2.027143
    1.100000    2.298106    2.462133    1.905589
    1.200000    2.377076    2.153634    1.881140
    1.300000    2.719320    1.455248    2.033130
    1.400000    2.513495    1.791580    2.455985
    1.500000    2.216991    2.805848    3.292797
    1.600000    2.716702    3.778553    4.311094
    1.700000    3.259594    3.842628    4.869572
    1.800000    3.464259    4.072084    4.948341
    1.900000    4.231206    5.069038    5.258944
    2.000000    5.521394    5.083435    6.588245
    2.100000    5.440150    4.580725    5.852382
    2.200000    5.636411    4.349490    4.771930
    2.300000    6.329764    4.453083    5.563105
    2.400000    7.529621    4.935522    6.081580
    2.500000    7.263643    6.198516    6.388586
    2.600000    6.370929    7.030201    6.238054
    2.700000    6.549186    5.656708    7.032276
    2.800000    7.705413    4.879635    7.053546
    2.900000    8.893668    5.694526    6.724496
    3.000000    8.525051    5.667472    5.694574
    3.100000    7.338831    5.143873    5.190445
    3.200000    7.100060    4.386742    4.912626
    3.300000    7.496149    4.201014    4.887210
    3.400000    7.684178    4.234926    5.506280
    3.500000    7.763406    4.153350    5.818818
    3.600000    7.776215    4.448973    5.383807
    3.700000    7.901419    4.990875    5.207767
    3.800000    7.644608    5.151324    5.354095
    3.900000    7.163827    5.136013    5.556722
    4.000000    6.576516    4.927043    5.451270
    4.100000    6.655818    4.567939    5.514750
    4.200000    7.113130    4.588776    5.782526
    4.300000    7.496937    4.532657    5.246186
    4.400000    7.757425    4.578829    4.997346
    4.500000    7.117615    4.596970    4.891833
    4.600000    6.061034    4.691495    4.638033
    4.700000    5.503132    4.897545    4.390558
    4.800000    5.271890    4.630787    4.196507
    4.900000    5.250853    4.452698    4.186853
    5.000000    5.107230    4.244614    4.091896
    5.100000    4.753811    3.830292    3.971059
    5.200000    4.548771    3.632414    4.014852
    5.300000    4.501128    3.794255    3.918825
    5.400000    4.484721    3.778221    3.676956
    5.500000    4.496670    3.754699    3.458651
    5.600000    4.628696    3.714596    3.510547
    5.700000    4.527468    3.661504    3.697936
    5.800000    4.476470    3.791102    3.829748
    5.900000    4.438455    4.002172    3.968646
    6.000000    4.258295    4.236731    4.354395
    6.100000    3.955494    4.330828    4.409318
    6.200000    3.920768    4.478650    4.446962
    6.300000    4.021333    4.840409    4.613465
    6.400000    4.119839    5.084952    4.646173
    6.500000    4.226012    5.108353    4.800637
    6.600000    4.206197    5.042456    4.993445
    6.700000    4.183561    5.087640    5.058381
    6.800000    4.223915    5.063967    5.106603
    6.900000    4.252357    4.987827    5.448008
    7.000000    4.328782    5.038627    5.347221
    7.100000    4.369964    5.094160    5.218958
    7.200000    4.414186    5.103268    5.063112
    7.300000    4.390833    4.911174    4.775264
    7.400000    4.415311    4.693273    4.577418
    7.500000    4.366893    4.630348    4.531013
    7.600000    4.171955    4.560668    4.351602
    7.700000    4.029791    4.684677    4.292183
    7.800000    3.957741    4.741835    4.257429
    7.900000    3.845426    4.847852    4.130090
    8.000000    3.715212    4.817749    4.134426
    8.100000    3.607209    4.621937    3.943062
    8.200000    3.334906    4.395545    3.648136
    8.300000    3.210179    4.098220    3.407803
    8.400000    3.040776    3.989589    3.250324
    8.500000    2.895263    3.804034    3.158818
    8.600000    2.873029    3.676158    3.110281
    8.700000    2.877085    3.711312    3.090478
    8.800000    2.824730    3.540911    3.016316
    8.900000    2.701641    3.226435    2.951722
    9.000000    2.633188    3.054630    2.772387
    9.100000    2.640841    2.995609    2.589329
    9.200000    2.593289    2.809551    2.496104
    9.300000    2.513615    2.716980    2.566634
    9.400000    2.487850    2.673144    2.591537
    9.500000    2.496577    2.619849    2.583043
    9.600000    2.452999    2.532749    2.399924
    9.700000    2.333241    2.461767    2.215260
    9.800000    2.233537    2.358932    2.264615
    9.900000    2.179352    2.298563    2.328214
   10.000000    2.126076    2.300305    2.293306
   10.100000    2.158921    2.244817    2.167413
   10.200000    2.287848    2.188127    2.133894
   10.300000    2.379114    2.158368    2.192762
   10.400000    2.425172    2.100467    2.165905
   10.500000    2.403374    2.085873    2.219911
   10.600000    2.347959    2.149803    2.312833
   10.700000    2.393274    2.230169    2.335466
   11.000000    2.471621    2.430488    2.466916
   11.500000    2.525586    2.334466    2.503859
   12.000000    2.628157    2.525340    2.460530
   12.500000    2.493995    2.378122    2.330141
   13.000000    2.201258    2.349746    2.292315
   13.500000    2.198887    2.189328    2.165626
   14.000000    2.263465    2.205512    2.066042
   14.500000    2.172885    2.111101    2.105465
   15.000000    2.115121    2.129075    2.032340
   15.500000    2.005518    2.130895    2.029724
   16.000000    2.050042    2.061363    2.073904
   16.500000    2.094152    2.171409    2.279776
   17.000000    2.190545    2.291257    2.165017
   17.500000    2.117723    2.260354    2.353605
   18.000000    2.041210    2.213508    2.134370
   18.500000    2.054480    2.044314    2.107569
   19.000000    1.978760    2.064151    2.007425
   19.500000    1.941349    2.020599    2.020689
   20.000000    1.634568    1.751320    1.779813
   20.500000    1.625596    1.674383    1.744725
   21.000000    1.656717    1.650920    1.675829
```

Every transition under 30 eV was moved up by the 0.804 eV that brings the gap to HSE06's, with its dipole kept, and ε₁ was found again. That takes the mean static permittivity from 8.87 to 7.37, with principal values from 6.28 to 7.97.

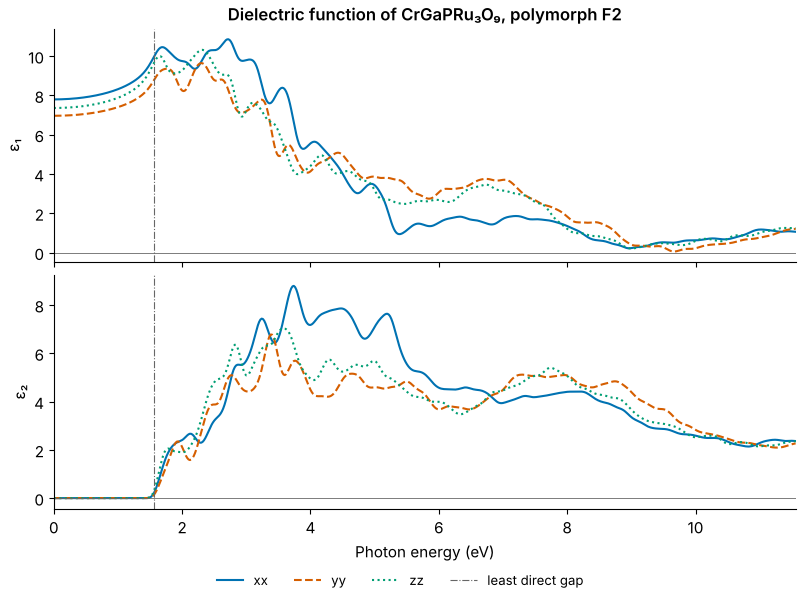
The real (top) and imaginary (bottom) diagonal parts of the dielectric tensor from independent transitions in r²SCAN+rVV10+U, moved up by 0.80 eV to HSE06's gap, smoothed by 0.05 eV.

The table gives the tensor that results, in the axes above, each value as a mean over 0.02 eV. The complex index is n + ik = √ε, the absorption coefficient is α = 4πk/λ, and the reflectance face on is |(√ε − 1)/(√ε + 1)|². In the table n, k and α are those of the mean of the tensor's diagonal, and R is the mean over its three principal polarisations.

| Energy (eV) | ε₁ xx | ε₁ yy | ε₁ zz | ε₁ xy | ε₁ xz | ε₁ yz | ε₂ xx | ε₂ yy | ε₂ zz | ε₂ xy | ε₂ xz | ε₂ yz | n | k | α (1/µm) | R (%) |
| --- | --- | --- | --- | --- | --- | --- | --- | --- | --- | --- | --- | --- | --- | --- | --- | --- |
| 0.0 | 7.79 | 6.96 | 7.36 | -0.33 | 0.18 | 0.76 | 0.00 | 0.00 | 0.00 | 0.00 | 0.00 | 0.00 | 2.715 | 0.000 | 0.00 | 21.2 |
| 0.5 | 7.91 | 7.06 | 7.47 | -0.35 | 0.19 | 0.79 | 0.00 | 0.00 | 0.00 | 0.00 | 0.00 | 0.00 | 2.734 | 0.000 | 0.00 | 21.5 |
| 0.6 | 7.96 | 7.10 | 7.52 | -0.36 | 0.19 | 0.80 | 0.00 | 0.00 | 0.00 | 0.00 | 0.00 | 0.00 | 2.744 | 0.000 | 0.00 | 21.6 |
| 0.7 | 8.02 | 7.16 | 7.59 | -0.37 | 0.19 | 0.82 | 0.00 | 0.00 | 0.00 | 0.00 | 0.00 | 0.00 | 2.755 | 0.000 | 0.00 | 21.7 |
| 0.8 | 8.10 | 7.22 | 7.66 | -0.39 | 0.20 | 0.84 | 0.00 | 0.00 | 0.00 | 0.00 | 0.00 | 0.00 | 2.768 | 0.000 | 0.00 | 21.9 |
| 0.9 | 8.20 | 7.30 | 7.76 | -0.41 | 0.20 | 0.87 | 0.00 | 0.00 | 0.00 | 0.00 | 0.00 | 0.00 | 2.784 | 0.000 | 0.00 | 22.1 |
| 1.0 | 8.31 | 7.40 | 7.87 | -0.43 | 0.20 | 0.90 | 0.00 | 0.00 | 0.00 | 0.00 | 0.00 | 0.00 | 2.804 | 0.000 | 0.00 | 22.4 |
| 1.1 | 8.45 | 7.51 | 8.01 | -0.46 | 0.21 | 0.94 | 0.00 | 0.00 | 0.00 | 0.00 | 0.00 | 0.00 | 2.827 | 0.000 | 0.00 | 22.7 |
| 1.2 | 8.62 | 7.66 | 8.19 | -0.51 | 0.22 | 0.99 | 0.00 | 0.00 | 0.00 | 0.00 | 0.00 | 0.00 | 2.855 | 0.000 | 0.00 | 23.0 |
| 1.3 | 8.83 | 7.83 | 8.41 | -0.57 | 0.23 | 1.06 | 0.00 | 0.00 | 0.00 | 0.00 | 0.00 | 0.00 | 2.891 | 0.000 | 0.00 | 23.5 |
| 1.4 | 9.13 | 8.07 | 8.73 | -0.65 | 0.25 | 1.17 | 0.00 | 0.00 | 0.00 | 0.00 | 0.00 | 0.00 | 2.940 | 0.000 | 0.00 | 24.1 |
| 1.5 | 9.58 | 8.44 | 9.23 | -0.81 | 0.28 | 1.34 | 0.00 | 0.00 | 0.00 | 0.00 | 0.00 | 0.00 | 3.014 | 0.000 | 0.00 | 25.0 |
| 1.6 | 10.23 | 9.01 | 9.96 | -1.14 | 0.22 | 1.62 | 0.42 | 0.26 | 0.59 | -0.16 | 0.10 | 0.22 | 3.120 | 0.068 | 1.10 | 26.2 |
| 1.7 | 10.54 | 9.35 | 9.99 | -1.22 | 0.22 | 1.56 | 1.36 | 0.97 | 1.88 | -0.75 | 0.02 | 0.73 | 3.164 | 0.222 | 3.83 | 27.0 |
| 1.8 | 10.21 | 9.40 | 9.11 | -0.89 | 0.29 | 1.35 | 2.01 | 1.60 | 2.08 | -1.11 | 0.24 | 0.63 | 3.109 | 0.305 | 5.56 | 26.6 |
| 1.9 | 9.88 | 8.94 | 9.14 | -0.44 | -0.11 | 1.57 | 2.31 | 2.45 | 1.92 | -1.33 | 0.26 | 0.98 | 3.074 | 0.362 | 6.98 | 26.4 |
| 2.0 | 9.72 | 8.08 | 9.20 | 0.03 | -0.28 | 1.13 | 2.36 | 2.16 | 1.87 | -1.16 | -0.12 | 1.16 | 3.021 | 0.353 | 7.15 | 25.8 |
| 2.1 | 9.66 | 8.46 | 9.68 | 0.24 | -0.04 | 1.15 | 2.72 | 1.47 | 2.02 | -0.82 | -0.58 | 0.99 | 3.063 | 0.338 | 7.20 | 26.3 |
| 2.2 | 9.21 | 9.38 | 10.04 | 0.12 | 0.45 | 1.35 | 2.53 | 1.78 | 2.45 | -0.46 | -0.53 | 1.19 | 3.111 | 0.362 | 8.07 | 26.9 |
| 2.3 | 9.72 | 9.72 | 10.39 | -0.18 | 0.55 | 1.30 | 2.19 | 2.75 | 3.25 | -0.51 | -0.30 | 1.70 | 3.183 | 0.429 | 10.00 | 27.9 |
| 2.4 | 10.31 | 9.36 | 10.14 | -0.12 | 0.60 | 0.75 | 2.69 | 3.76 | 4.28 | -0.80 | -0.28 | 2.16 | 3.201 | 0.558 | 13.58 | 28.9 |
| 2.5 | 10.27 | 8.64 | 9.50 | 0.26 | 0.74 | 0.02 | 3.27 | 3.88 | 4.86 | -0.63 | -0.11 | 1.99 | 3.143 | 0.637 | 16.13 | 28.8 |
| 2.6 | 10.44 | 8.89 | 8.98 | -0.03 | 0.63 | -0.21 | 3.43 | 3.99 | 4.94 | -0.23 | -0.01 | 1.50 | 3.141 | 0.656 | 17.28 | 28.8 |
| 2.7 | 10.97 | 8.53 | 9.15 | -0.44 | 0.69 | -0.12 | 4.15 | 5.01 | 5.22 | -0.57 | -0.09 | 1.31 | 3.181 | 0.754 | 20.62 | 29.7 |
| 2.8 | 10.52 | 7.48 | 8.49 | -0.13 | 0.82 | -0.05 | 5.51 | 5.13 | 6.54 | -0.98 | -0.06 | 1.39 | 3.111 | 0.920 | 26.11 | 30.0 |
| 2.9 | 9.66 | 7.04 | 6.68 | 0.18 | 1.12 | -0.46 | 5.48 | 4.61 | 5.96 | -0.67 | 0.10 | 1.56 | 2.937 | 0.910 | 26.76 | 28.4 |
| 3.0 | 9.82 | 7.18 | 7.26 | -0.31 | 0.99 | -0.92 | 5.64 | 4.39 | 4.83 | -0.57 | 0.64 | 1.10 | 2.964 | 0.836 | 25.42 | 27.9 |
| 3.1 | 9.86 | 7.41 | 7.71 | -0.45 | 0.53 | -0.68 | 6.30 | 4.44 | 5.52 | -1.23 | 0.59 | 0.54 | 3.022 | 0.897 | 28.17 | 28.7 |
| 3.2 | 9.18 | 7.76 | 7.44 | 0.13 | 0.59 | -0.37 | 7.48 | 4.85 | 6.00 | -1.84 | 0.29 | 0.64 | 3.025 | 1.010 | 32.76 | 29.8 |
| 3.3 | 7.67 | 7.79 | 6.83 | 0.98 | 0.75 | -0.54 | 7.32 | 6.11 | 6.40 | -1.85 | 0.35 | 0.78 | 2.947 | 1.121 | 37.50 | 30.4 |
| 3.4 | 7.56 | 6.01 | 6.67 | 1.88 | 0.84 | -0.86 | 6.39 | 7.09 | 6.27 | -1.35 | 0.31 | 0.54 | 2.843 | 1.158 | 39.89 | 30.3 |
| 3.5 | 8.30 | 4.64 | 6.23 | 1.99 | 1.28 | -0.68 | 6.49 | 5.73 | 6.98 | -0.17 | 0.44 | -0.03 | 2.778 | 1.152 | 40.87 | 29.4 |
| 3.6 | 8.46 | 5.39 | 5.32 | 1.48 | 1.32 | -0.27 | 7.64 | 4.88 | 7.04 | 0.35 | 1.26 | 0.08 | 2.785 | 1.170 | 42.70 | 28.7 |
| 3.7 | 7.39 | 5.51 | 4.29 | 1.04 | 0.51 | -0.30 | 8.89 | 5.65 | 6.77 | 0.72 | 1.56 | 0.19 | 2.725 | 1.303 | 48.87 | 29.6 |
| 3.8 | 5.53 | 4.61 | 3.91 | 0.31 | 0.25 | -0.44 | 8.59 | 5.69 | 5.72 | 0.63 | 0.96 | 0.11 | 2.533 | 1.316 | 50.69 | 28.4 |
| 3.9 | 5.20 | 4.08 | 4.16 | 0.22 | 0.70 | -0.35 | 7.38 | 5.17 | 5.22 | 0.12 | 0.92 | -0.23 | 2.440 | 1.214 | 47.99 | 26.3 |
| 4.0 | 5.59 | 4.07 | 4.37 | 0.37 | 0.86 | 0.02 | 7.09 | 4.41 | 4.92 | 0.15 | 1.33 | -0.27 | 2.437 | 1.123 | 45.54 | 24.9 |
| 4.1 | 5.67 | 4.51 | 4.85 | 0.15 | 0.60 | 0.09 | 7.46 | 4.20 | 4.86 | 0.09 | 1.89 | -0.15 | 2.495 | 1.103 | 45.85 | 25.1 |
| 4.2 | 5.26 | 4.63 | 5.02 | 0.31 | -0.02 | 0.30 | 7.66 | 4.23 | 5.48 | -0.18 | 2.03 | -0.26 | 2.510 | 1.154 | 49.11 | 26.1 |
| 4.3 | 4.93 | 4.83 | 4.37 | 0.45 | -0.43 | 0.65 | 7.77 | 4.17 | 5.84 | 0.01 | 1.84 | 0.00 | 2.478 | 1.196 | 52.14 | 26.6 |
| 4.4 | 4.52 | 5.11 | 3.95 | 0.23 | -0.60 | 0.69 | 7.81 | 4.43 | 5.40 | 0.06 | 1.63 | 0.42 | 2.443 | 1.203 | 53.64 | 26.5 |
| 4.5 | 4.03 | 5.02 | 4.10 | 0.18 | -0.81 | 0.43 | 7.89 | 4.96 | 5.20 | -0.24 | 1.54 | 0.83 | 2.432 | 1.237 | 56.42 | 26.9 |
| 4.6 | 3.44 | 4.55 | 4.19 | 0.44 | -0.87 | -0.08 | 7.66 | 5.16 | 5.34 | -0.38 | 1.32 | 0.86 | 2.382 | 1.271 | 59.27 | 27.3 |
| 4.7 | 2.98 | 4.17 | 3.91 | 0.75 | -1.07 | -0.35 | 7.21 | 5.16 | 5.57 | -0.33 | 1.36 | 0.56 | 2.315 | 1.292 | 61.55 | 27.4 |
| 4.8 | 3.10 | 3.75 | 3.65 | 0.88 | -1.35 | -0.39 | 6.57 | 4.92 | 5.44 | -0.01 | 0.99 | 0.30 | 2.252 | 1.253 | 60.96 | 26.6 |
| 4.9 | 3.49 | 3.81 | 3.66 | 0.80 | -1.19 | -0.33 | 6.63 | 4.55 | 5.49 | 0.05 | 0.65 | 0.06 | 2.270 | 1.223 | 60.76 | 25.9 |
| 5.0 | 3.50 | 3.88 | 3.18 | 1.07 | -1.14 | -0.15 | 7.10 | 4.61 | 5.80 | 0.22 | 0.67 | -0.06 | 2.274 | 1.283 | 65.03 | 26.8 |
| 5.1 | 2.99 | 3.76 | 2.62 | 0.91 | -1.26 | -0.07 | 7.47 | 4.55 | 5.28 | 0.68 | 0.44 | -0.06 | 2.200 | 1.310 | 67.71 | 26.5 |
| 5.2 | 2.24 | 3.84 | 2.75 | 0.60 | -1.05 | -0.03 | 7.75 | 4.55 | 4.99 | 0.80 | 0.17 | -0.17 | 2.170 | 1.328 | 70.01 | 26.5 |
| 5.3 | 1.06 | 3.70 | 2.56 | 0.38 | -0.84 | 0.25 | 7.16 | 4.61 | 4.89 | 0.78 | 0.22 | -0.32 | 2.062 | 1.346 | 72.31 | 26.7 |
| 5.4 | 0.90 | 3.72 | 2.50 | 0.31 | -0.77 | 0.53 | 6.10 | 4.68 | 4.64 | 0.77 | 0.23 | -0.05 | 2.004 | 1.283 | 70.22 | 25.7 |
| 5.5 | 1.12 | 3.39 | 2.46 | 0.11 | -0.68 | 0.50 | 5.52 | 4.89 | 4.40 | 0.86 | 0.41 | 0.14 | 1.972 | 1.251 | 69.73 | 24.6 |
| 5.6 | 1.42 | 3.02 | 2.57 | -0.09 | -0.94 | 0.45 | 5.26 | 4.65 | 4.21 | 0.73 | 0.54 | 0.34 | 1.948 | 1.208 | 68.55 | 23.7 |
| 5.7 | 1.50 | 2.96 | 2.65 | -0.19 | -1.12 | 0.23 | 5.25 | 4.46 | 4.19 | 0.58 | 0.28 | 0.38 | 1.946 | 1.190 | 68.77 | 23.5 |
| 5.8 | 1.36 | 2.75 | 2.58 | -0.18 | -0.99 | 0.18 | 5.11 | 4.27 | 4.10 | 0.47 | 0.09 | 0.20 | 1.903 | 1.181 | 69.42 | 23.1 |
| 5.9 | 1.33 | 2.74 | 2.67 | -0.23 | -0.93 | 0.33 | 4.78 | 3.84 | 3.98 | 0.40 | 0.08 | 0.19 | 1.872 | 1.121 | 67.06 | 22.0 |
| 6.0 | 1.53 | 3.08 | 2.69 | -0.15 | -0.88 | 0.35 | 4.55 | 3.62 | 4.00 | 0.24 | 0.03 | 0.30 | 1.893 | 1.072 | 65.19 | 21.2 |
| 6.1 | 1.70 | 3.28 | 2.58 | -0.01 | -0.85 | 0.25 | 4.50 | 3.79 | 3.93 | 0.29 | 0.10 | 0.39 | 1.912 | 1.066 | 65.89 | 21.1 |
| 6.2 | 1.75 | 3.21 | 2.57 | 0.01 | -0.95 | 0.17 | 4.50 | 3.80 | 3.68 | 0.41 | 0.05 | 0.27 | 1.901 | 1.051 | 66.03 | 20.7 |
| 6.3 | 1.84 | 3.27 | 2.80 | -0.07 | -0.92 | 0.28 | 4.50 | 3.76 | 3.46 | 0.55 | -0.01 | 0.20 | 1.917 | 1.018 | 65.02 | 20.2 |
| 6.4 | 1.79 | 3.30 | 3.13 | -0.27 | -0.95 | 0.36 | 4.61 | 3.71 | 3.50 | 0.58 | -0.02 | 0.29 | 1.941 | 1.015 | 65.82 | 20.5 |
| 6.5 | 1.65 | 3.48 | 3.29 | -0.43 | -1.06 | 0.33 | 4.53 | 3.65 | 3.68 | 0.50 | -0.08 | 0.32 | 1.957 | 1.011 | 66.57 | 20.8 |
| 6.6 | 1.65 | 3.67 | 3.34 | -0.54 | -1.04 | 0.34 | 4.48 | 3.79 | 3.84 | 0.35 | -0.32 | 0.33 | 1.981 | 1.019 | 68.18 | 21.1 |
| 6.7 | 1.52 | 3.75 | 3.47 | -0.54 | -0.89 | 0.37 | 4.43 | 3.99 | 3.97 | 0.23 | -0.35 | 0.32 | 1.996 | 1.035 | 70.29 | 21.5 |
| 6.8 | 1.42 | 3.74 | 3.42 | -0.60 | -0.84 | 0.48 | 4.26 | 4.23 | 4.35 | 0.13 | -0.37 | 0.37 | 2.001 | 1.070 | 73.75 | 22.1 |
| 6.9 | 1.47 | 3.63 | 3.17 | -0.57 | -0.81 | 0.49 | 3.97 | 4.33 | 4.41 | -0.06 | -0.35 | 0.54 | 1.976 | 1.072 | 74.95 | 21.8 |
| 7.0 | 1.74 | 3.72 | 3.17 | -0.44 | -0.84 | 0.41 | 3.92 | 4.45 | 4.44 | -0.14 | -0.36 | 0.62 | 2.004 | 1.066 | 75.66 | 21.6 |
| 7.1 | 1.83 | 3.67 | 3.08 | -0.38 | -0.92 | 0.29 | 4.02 | 4.82 | 4.60 | -0.11 | -0.46 | 0.68 | 2.021 | 1.108 | 79.71 | 22.3 |
| 7.2 | 1.87 | 3.35 | 2.99 | -0.43 | -0.87 | 0.23 | 4.11 | 5.08 | 4.64 | -0.10 | -0.67 | 0.60 | 2.013 | 1.145 | 83.57 | 22.7 |
| 7.3 | 1.83 | 3.03 | 2.95 | -0.48 | -0.65 | 0.26 | 4.23 | 5.12 | 4.79 | -0.28 | -0.77 | 0.59 | 1.998 | 1.179 | 87.25 | 23.0 |
| 7.4 | 1.68 | 2.79 | 2.82 | -0.31 | -0.52 | 0.32 | 4.22 | 5.07 | 4.99 | -0.35 | -0.70 | 0.61 | 1.972 | 1.208 | 90.58 | 23.4 |
| 7.5 | 1.71 | 2.69 | 2.54 | -0.32 | -0.45 | 0.34 | 4.16 | 5.06 | 5.07 | -0.34 | -0.63 | 0.74 | 1.950 | 1.222 | 92.86 | 23.4 |
| 7.6 | 1.67 | 2.45 | 2.50 | -0.26 | -0.51 | 0.28 | 4.22 | 5.06 | 5.10 | -0.47 | -0.55 | 0.83 | 1.934 | 1.239 | 95.44 | 23.6 |
| 7.7 | 1.65 | 2.39 | 2.22 | -0.13 | -0.57 | 0.21 | 4.26 | 5.00 | 5.43 | -0.53 | -0.70 | 0.93 | 1.925 | 1.271 | 99.21 | 24.1 |
| 7.8 | 1.58 | 2.25 | 1.73 | 0.02 | -0.42 | 0.09 | 4.32 | 5.04 | 5.35 | -0.51 | -0.80 | 1.02 | 1.883 | 1.302 | 102.96 | 24.5 |
| 7.9 | 1.47 | 2.10 | 1.48 | 0.09 | -0.28 | -0.13 | 4.36 | 5.08 | 5.22 | -0.47 | -0.77 | 1.05 | 1.852 | 1.320 | 105.71 | 24.7 |
| 8.0 | 1.36 | 1.83 | 1.20 | 0.19 | -0.24 | -0.28 | 4.41 | 5.11 | 5.08 | -0.42 | -0.68 | 0.88 | 1.809 | 1.345 | 109.04 | 25.2 |
| 8.1 | 1.20 | 1.55 | 0.98 | 0.20 | -0.25 | -0.21 | 4.40 | 4.91 | 4.80 | -0.34 | -0.68 | 0.84 | 1.748 | 1.346 | 110.53 | 25.2 |
| 8.2 | 1.07 | 1.54 | 1.00 | 0.19 | -0.25 | -0.34 | 4.42 | 4.69 | 4.57 | -0.38 | -0.72 | 0.91 | 1.721 | 1.325 | 110.14 | 24.6 |
| 8.3 | 0.81 | 1.51 | 0.92 | 0.39 | -0.14 | -0.50 | 4.38 | 4.64 | 4.54 | -0.43 | -0.77 | 0.83 | 1.692 | 1.335 | 112.29 | 24.9 |
| 8.4 | 0.65 | 1.54 | 0.83 | 0.57 | -0.05 | -0.60 | 4.17 | 4.56 | 4.35 | -0.22 | -0.71 | 0.65 | 1.655 | 1.317 | 112.14 | 24.8 |
| 8.5 | 0.61 | 1.53 | 0.84 | 0.50 | -0.02 | -0.55 | 4.02 | 4.68 | 4.29 | 0.02 | -0.67 | 0.49 | 1.649 | 1.312 | 113.07 | 24.7 |
| 8.6 | 0.58 | 1.38 | 0.72 | 0.40 | -0.01 | -0.50 | 3.95 | 4.74 | 4.25 | 0.10 | -0.63 | 0.39 | 1.628 | 1.325 | 115.50 | 25.0 |
| 8.7 | 0.44 | 1.21 | 0.66 | 0.32 | -0.04 | -0.37 | 3.86 | 4.83 | 4.14 | 0.16 | -0.66 | 0.37 | 1.600 | 1.337 | 117.93 | 25.2 |
| 8.8 | 0.40 | 0.86 | 0.51 | 0.25 | 0.06 | -0.40 | 3.73 | 4.83 | 4.15 | 0.17 | -0.74 | 0.43 | 1.560 | 1.358 | 121.11 | 25.5 |
| 8.9 | 0.24 | 0.60 | 0.28 | 0.21 | 0.21 | -0.44 | 3.62 | 4.64 | 3.96 | 0.21 | -0.68 | 0.38 | 1.494 | 1.363 | 122.99 | 25.8 |
| 9.0 | 0.21 | 0.38 | 0.19 | 0.09 | 0.23 | -0.47 | 3.33 | 4.40 | 3.65 | 0.25 | -0.53 | 0.25 | 1.425 | 1.332 | 121.48 | 25.3 |
| 9.1 | 0.30 | 0.35 | 0.25 | -0.02 | 0.18 | -0.28 | 3.20 | 4.10 | 3.42 | 0.15 | -0.55 | 0.14 | 1.394 | 1.282 | 118.28 | 24.2 |
| 9.2 | 0.29 | 0.35 | 0.32 | 0.00 | 0.30 | -0.12 | 3.05 | 3.98 | 3.25 | 0.05 | -0.54 | 0.29 | 1.372 | 1.250 | 116.55 | 23.4 |
| 9.3 | 0.41 | 0.29 | 0.42 | 0.04 | 0.35 | -0.18 | 2.91 | 3.82 | 3.16 | 0.03 | -0.40 | 0.46 | 1.358 | 1.214 | 114.41 | 22.5 |
| 9.4 | 0.49 | 0.34 | 0.47 | 0.07 | 0.28 | -0.32 | 2.88 | 3.68 | 3.11 | 0.02 | -0.31 | 0.50 | 1.357 | 1.187 | 113.09 | 21.8 |
| 9.5 | 0.53 | 0.29 | 0.48 | 0.08 | 0.23 | -0.42 | 2.87 | 3.70 | 3.09 | 0.05 | -0.31 | 0.41 | 1.357 | 1.187 | 114.26 | 21.9 |
| 9.6 | 0.50 | 0.08 | 0.45 | 0.06 | 0.22 | -0.39 | 2.83 | 3.55 | 3.02 | 0.08 | -0.30 | 0.35 | 1.321 | 1.185 | 115.34 | 22.0 |
| 9.7 | 0.50 | 0.04 | 0.40 | 0.01 | 0.20 | -0.41 | 2.71 | 3.24 | 2.95 | 0.07 | -0.33 | 0.36 | 1.284 | 1.155 | 113.54 | 21.5 |
| 9.8 | 0.59 | 0.17 | 0.36 | -0.02 | 0.28 | -0.44 | 2.64 | 3.06 | 2.78 | 0.00 | -0.35 | 0.32 | 1.271 | 1.113 | 110.52 | 20.5 |
| 9.9 | 0.62 | 0.19 | 0.42 | 0.06 | 0.34 | -0.47 | 2.64 | 3.00 | 2.60 | -0.07 | -0.27 | 0.29 | 1.263 | 1.088 | 109.16 | 20.0 |
| 10.0 | 0.61 | 0.20 | 0.61 | 0.12 | 0.34 | -0.48 | 2.59 | 2.82 | 2.50 | -0.03 | -0.19 | 0.20 | 1.255 | 1.049 | 106.37 | 19.2 |
| 10.1 | 0.65 | 0.33 | 0.70 | 0.15 | 0.31 | -0.41 | 2.51 | 2.71 | 2.56 | 0.03 | -0.11 | 0.16 | 1.267 | 1.024 | 104.80 | 18.5 |
| 10.2 | 0.71 | 0.39 | 0.70 | 0.12 | 0.24 | -0.37 | 2.48 | 2.67 | 2.59 | 0.06 | -0.07 | 0.19 | 1.274 | 1.012 | 104.67 | 18.0 |
| 10.3 | 0.72 | 0.42 | 0.63 | 0.11 | 0.20 | -0.42 | 2.50 | 2.63 | 2.59 | 0.09 | -0.07 | 0.22 | 1.270 | 1.012 | 105.61 | 18.0 |
| 10.4 | 0.68 | 0.43 | 0.54 | 0.06 | 0.17 | -0.47 | 2.46 | 2.54 | 2.41 | 0.10 | -0.09 | 0.15 | 1.241 | 0.996 | 104.99 | 17.8 |
| 10.5 | 0.67 | 0.46 | 0.70 | 0.05 | 0.16 | -0.45 | 2.34 | 2.47 | 2.22 | 0.08 | -0.07 | 0.08 | 1.231 | 0.951 | 101.22 | 16.7 |
| 10.6 | 0.75 | 0.52 | 0.88 | 0.06 | 0.12 | -0.41 | 2.23 | 2.36 | 2.26 | 0.08 | -0.08 | 0.02 | 1.247 | 0.916 | 98.40 | 15.7 |
| 10.7 | 0.84 | 0.61 | 0.88 | 0.03 | 0.12 | -0.33 | 2.19 | 2.30 | 2.33 | 0.08 | -0.10 | 0.00 | 1.261 | 0.902 | 97.80 | 15.1 |
| 10.8 | 0.95 | 0.69 | 0.84 | 0.03 | 0.14 | -0.32 | 2.13 | 2.30 | 2.29 | 0.06 | -0.11 | 0.04 | 1.267 | 0.884 | 96.77 | 14.6 |
| 10.9 | 1.11 | 0.69 | 0.87 | 0.04 | 0.17 | -0.31 | 2.16 | 2.25 | 2.18 | 0.07 | -0.07 | -0.01 | 1.276 | 0.860 | 95.01 | 14.1 |
| 11.0 | 1.19 | 0.76 | 1.01 | 0.01 | 0.13 | -0.22 | 2.29 | 2.19 | 2.13 | 0.06 | -0.01 | 0.00 | 1.304 | 0.844 | 94.13 | 13.6 |
| 11.1 | 1.15 | 0.81 | 1.09 | 0.03 | 0.04 | -0.21 | 2.37 | 2.16 | 2.19 | 0.07 | -0.02 | 0.10 | 1.319 | 0.849 | 95.52 | 13.6 |
| 11.2 | 1.12 | 0.90 | 1.12 | -0.03 | 0.03 | -0.30 | 2.42 | 2.10 | 2.17 | 0.07 | -0.09 | 0.11 | 1.325 | 0.841 | 95.50 | 13.5 |
| 11.3 | 1.05 | 1.02 | 1.24 | -0.02 | 0.03 | -0.30 | 2.41 | 2.09 | 2.21 | 0.00 | -0.12 | 0.03 | 1.341 | 0.834 | 95.48 | 13.3 |
| 11.4 | 1.08 | 1.14 | 1.26 | 0.00 | 0.09 | -0.24 | 2.35 | 2.14 | 2.31 | 0.01 | -0.14 | 0.01 | 1.361 | 0.833 | 96.25 | 13.2 |
| 11.5 | 1.08 | 1.19 | 1.24 | -0.01 | 0.09 | -0.21 | 2.39 | 2.23 | 2.34 | -0.02 | -0.10 | 0.06 | 1.373 | 0.846 | 98.60 | 13.6 |
| 12.0 | 0.96 | 1.00 | 1.20 | 0.01 | 0.10 | -0.21 | 2.36 | 2.36 | 2.53 | 0.02 | -0.06 | 0.05 | 1.358 | 0.890 | 108.26 | 14.6 |
| 12.5 | 1.22 | 1.15 | 1.04 | 0.15 | 0.07 | -0.13 | 2.56 | 2.39 | 2.51 | 0.03 | -0.01 | -0.01 | 1.390 | 0.894 | 113.25 | 14.7 |
| 13.0 | 0.86 | 0.93 | 0.85 | 0.10 | 0.12 | -0.20 | 2.56 | 2.51 | 2.46 | 0.18 | -0.11 | 0.15 | 1.331 | 0.944 | 124.32 | 15.9 |
| 13.5 | 0.64 | 0.93 | 0.82 | 0.01 | 0.06 | -0.19 | 2.37 | 2.37 | 2.33 | 0.16 | -0.05 | -0.02 | 1.282 | 0.919 | 125.76 | 15.3 |
| 14.0 | 0.74 | 0.79 | 0.82 | -0.14 | 0.15 | -0.18 | 2.15 | 2.25 | 2.22 | 0.13 | -0.05 | -0.03 | 1.249 | 0.883 | 125.25 | 14.5 |
| 14.5 | 0.85 | 0.82 | 0.69 | -0.01 | 0.00 | -0.11 | 2.19 | 2.20 | 2.10 | 0.15 | 0.00 | -0.01 | 1.243 | 0.871 | 128.07 | 14.2 |
| 15.0 | 0.69 | 0.79 | 0.82 | -0.15 | 0.00 | -0.09 | 2.17 | 2.13 | 2.01 | 0.05 | 0.04 | -0.05 | 1.226 | 0.857 | 130.31 | 13.9 |
| 15.5 | 0.70 | 0.83 | 0.83 | 0.05 | 0.03 | -0.13 | 2.19 | 2.13 | 2.10 | 0.06 | -0.02 | -0.01 | 1.238 | 0.865 | 135.84 | 14.0 |
| 16.0 | 0.58 | 0.77 | 0.79 | -0.04 | 0.01 | -0.09 | 2.05 | 2.16 | 2.04 | 0.10 | -0.04 | -0.03 | 1.208 | 0.863 | 140.00 | 14.1 |
| 16.5 | 0.61 | 0.77 | 0.83 | -0.06 | 0.00 | -0.04 | 2.02 | 2.07 | 2.12 | 0.03 | -0.05 | -0.07 | 1.211 | 0.855 | 142.96 | 13.8 |
| 17.0 | 0.70 | 0.80 | 0.87 | -0.11 | 0.01 | -0.01 | 2.08 | 2.16 | 2.14 | 0.05 | -0.09 | 0.05 | 1.237 | 0.860 | 148.13 | 13.9 |
| 17.5 | 0.57 | 0.66 | 0.62 | -0.15 | 0.04 | -0.19 | 2.05 | 2.32 | 2.26 | 0.06 | -0.09 | 0.06 | 1.206 | 0.916 | 162.51 | 15.5 |
| 18.0 | 0.44 | 0.49 | 0.60 | -0.11 | 0.06 | -0.13 | 2.19 | 2.29 | 2.25 | -0.06 | -0.02 | 0.01 | 1.186 | 0.946 | 172.52 | 16.5 |
| 18.5 | 0.25 | 0.39 | 0.27 | -0.11 | 0.08 | -0.16 | 2.14 | 2.32 | 2.17 | -0.02 | -0.05 | 0.02 | 1.124 | 0.982 | 184.05 | 18.0 |
| 19.0 | 0.25 | 0.14 | 0.30 | -0.02 | 0.08 | -0.13 | 2.09 | 2.25 | 2.24 | -0.11 | -0.08 | 0.04 | 1.104 | 0.994 | 191.42 | 18.5 |
| 19.5 | 0.08 | 0.12 | 0.10 | -0.03 | 0.11 | -0.10 | 2.03 | 2.07 | 2.09 | -0.07 | 0.00 | -0.04 | 1.040 | 0.991 | 195.91 | 19.2 |
| 20.0 | -0.05 | -0.05 | 0.10 | 0.06 | 0.07 | -0.08 | 2.02 | 2.10 | 2.18 | -0.08 | 0.02 | -0.06 | 1.024 | 1.024 | 207.66 | 20.5 |
| 20.5 | -0.21 | -0.23 | -0.16 | 0.01 | 0.07 | -0.08 | 1.87 | 1.90 | 1.90 | -0.05 | 0.00 | -0.08 | 0.922 | 1.025 | 213.00 | 22.3 |
| 21.0 | -0.15 | -0.22 | -0.15 | 0.01 | 0.09 | -0.09 | 1.71 | 1.80 | 1.86 | -0.04 | 0.01 | -0.06 | 0.901 | 0.993 | 211.42 | 21.7 |
| 21.5 | -0.22 | -0.20 | -0.24 | 0.04 | 0.10 | -0.06 | 1.63 | 1.63 | 1.70 | -0.05 | 0.03 | -0.05 | 0.851 | 0.971 | 211.62 | 22.1 |
| 22.0 | -0.38 | -0.32 | -0.40 | 0.03 | 0.05 | -0.05 | 1.59 | 1.62 | 1.56 | -0.02 | 0.05 | -0.06 | 0.795 | 0.999 | 222.78 | 24.7 |

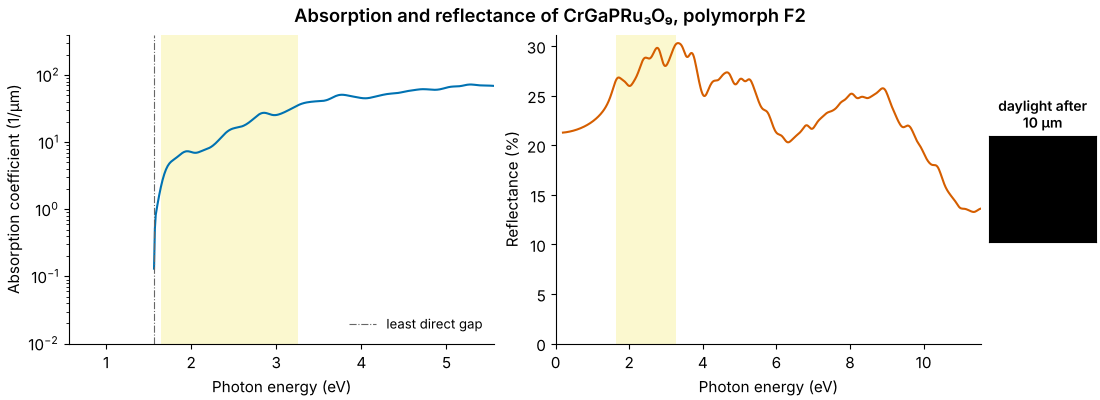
The absorption coefficient of the mean permittivity (left), and the reflectance face on as a mean over polarisations, smoothed by 0.05 eV (middle), moved up by 0.80 eV to HSE06's gap. Yellow marks the visible range. The square is the colour of daylight after 10 µm of the crystal, with no loss to reflection.

Daylight that has passed 10 µm of the crystal has the CIELAB coordinates L* 0, a* 0, b* 0, which is black. With no shift it has L* 0, a* 0, b* 0, which is black. Daylight and the eye are the CIE's standards, D65 and the observer of 1931.

These are the most prominent peaks of the mean ε₂ between bands below 12 eV, after smoothing by 0.1 eV. The shares are those of the transitions within 0.25 eV of each, by the shells on which they start and end.

| Energy (eV) | ε₂ | Largest shares |
| --- | --- | --- |
| 3.70 | 6.74 | Ru d → Ru d 44%, O p → Ru d 20% and Ru d → O p 9% |
| 7.82 | 4.89 | O p → Ru d 33%, O p → Cr d 17% and O p → O p 11% |

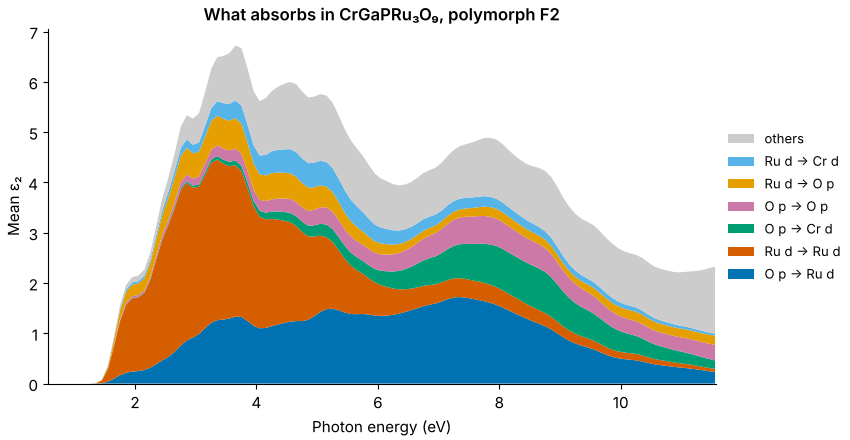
The mean ε₂, moved up by 0.80 eV to HSE06's gap, smoothed by 0.1 eV and split by the shells on which its transitions start and end. The shares are those at the coarser mesh's points, by the states' weights in the atoms' spheres.

#### Energy loss and films

A fast electron loses energy in proportion to −Im(1/ε), which peaks at a plasmon, where ε₁ passes through zero. A peak at which ε₁ stays far from zero comes from transitions between bands, and the main plasmon can lie above the range shown. Local fields, which are left out, move such peaks, and transitions above 30 eV count here only by their static part. The curve is highest near the end of its range, and isn't reliable there, since local fields can damp such a rise strongly and the calculated bands are running out.

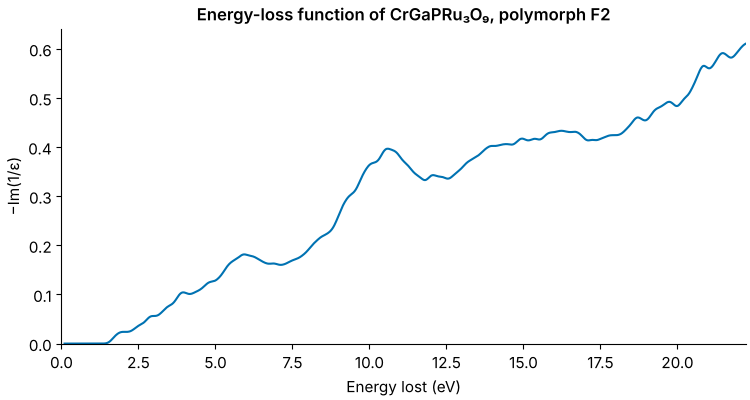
The loss function of the mean permittivity, as fast electrons would see it at small angles, moved up by 0.80 eV to HSE06's gap, smoothed by 0.1 eV.

| Peak (eV) | −Im(1/ε) | ε₁ there | ε₂ there |
| --- | --- | --- | --- |
| 10.60 | 0.40 | 0.72 | 2.28 |

A free-standing film of thickness d passes the share |(1 − r²) e^(iδ) / (1 − r² e^(2iδ))|² of the light, with r = (√ε − 1)/(√ε + 1) and δ = 2π √ε d/λ. The table gives it in %, for the mean permittivity.

| Wavelength (nm) | 50 nm | 200 nm | 1000 nm |
| --- | --- | --- | --- |
| 193 | 3.0 | 0.0 | 0.0 |
| 248 | 2.8 | 0.0 | 0.0 |
| 355 | 8.1 | 0.0 | 0.0 |
| 405 | 15.2 | 0.3 | 0.0 |
| 486 | 21.0 | 1.9 | 0.0 |
| 589 | 27.6 | 14.2 | 0.0 |
| 656 | 27.5 | 15.6 | 0.1 |
| 1064 | 53.7 | 93.2 | 45.0 |
| 1550 | 70.9 | 53.1 | 42.1 |
| 2500 | 86.3 | 42.6 | 69.8 |

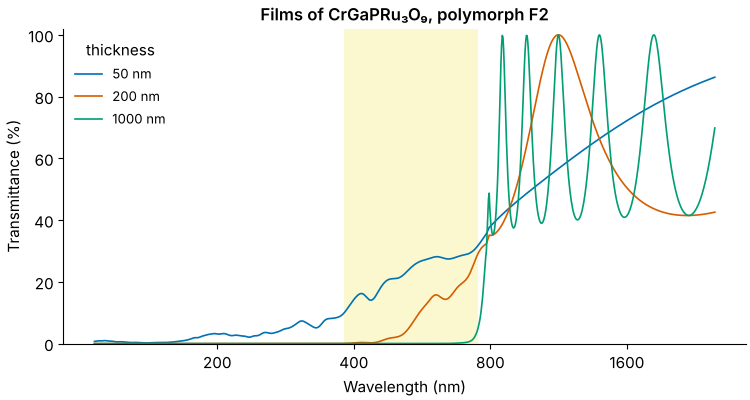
The transmittance of free-standing films of fine grains, with their interference fringes, moved up by 0.80 eV to HSE06's gap. Yellow marks the visible range.

#### Refractive index

Under the gap the principal indices are the roots of the tensor's eigenvalues, and the birefringence is the greatest less the least. The lattice's part, which lowers the index in the infrared, is left out.

| Wavelength (nm) | Least | Middle | Greatest | Mean | Birefringence |
| --- | --- | --- | --- | --- | --- |
| 1064 | 2.590 | 2.939 | 2.989 | 2.839 | 0.399 |
| 1550 | 2.542 | 2.858 | 2.891 | 2.764 | 0.348 |
| 2500 | 2.520 | 2.823 | 2.848 | 2.730 | 0.328 |
| 5000 | 2.510 | 2.807 | 2.830 | 2.716 | 0.320 |

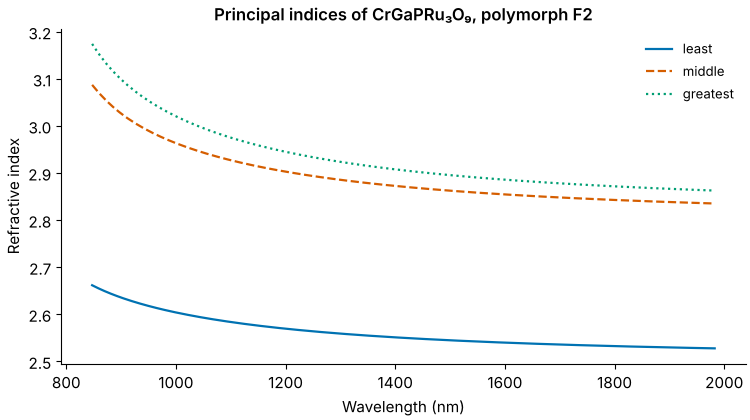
The three principal refractive indices where the crystal doesn't absorb by direct transitions, moved up by 0.80 eV to HSE06's gap. The lattice's part is left out.

Up to 1.17 eV the mean permittivity fits Sellmeier's form n² = 5.0440 + 2.3269 λ²/(λ² − 0.26775), with λ in µm, and misses by 5.9e-04 as a root mean square. From it come the group index, n − λ dn/dλ, and the dispersion of the group velocity, λ³/(2πc²) d²n/dλ². The lattice's part, which turns the dispersion negative in the infrared, is left out.

| Wavelength (nm) | Index | Group index | Dispersion (fs²/mm) |
| --- | --- | --- | --- |
| 1064 | 2.845 | 3.176 | 2578 |
| 1550 | 2.768 | 2.887 | 1126 |
| 2500 | 2.734 | 2.774 | 558 |

#### As a solar absorber

A film of thickness d with a mirror behind it absorbs the share 1 − exp(−2αd) of each energy in the standard spectrum AM1.5G (ASTM G173, 1000 W/m²), which gives its short-circuit current J. Its dark current is taken as the emission of a perfect absorber with its gap of 1.5439 eV, without spin–orbit coupling, at 300 K: J₀ = 2πq (kT)³ (x² + 2x + 2) exp(−x)/(h³c²) = 1.17e-20 mA/cm², with q the electron's charge and x the gap over kT. So a weak edge lowers the current, and isn't allowed to raise the open-circuit voltage, V = kT ln(J/J₀ + 1)/q. The efficiency is the greatest power on the diode's curve, J × V × the fill factor, over the sunlight's. All the sunlight above the gap would give 27.5 mA/cm² and 31.5%, which is Shockley and Queisser's limit. Defects, reflection and transport are left out.

| Thickness (nm) | J (mA/cm²) | Share of the light above the gap (%) | V (V) | Fill factor | Efficiency (%) |
| --- | --- | --- | --- | --- | --- |
| 50 | 14.88 | 54 | 1.256 | 0.901 | 16.8 |
| 100 | 19.85 | 72 | 1.264 | 0.902 | 22.6 |
| 200 | 23.52 | 86 | 1.268 | 0.902 | 26.9 |
| 500 | 25.71 | 94 | 1.270 | 0.902 | 29.4 |
| 1000 | 26.34 | 96 | 1.271 | 0.902 | 30.2 |
| 2000 | 26.62 | 97 | 1.271 | 0.902 | 30.5 |
| 5000 | 26.74 | 97 | 1.271 | 0.902 | 30.7 |

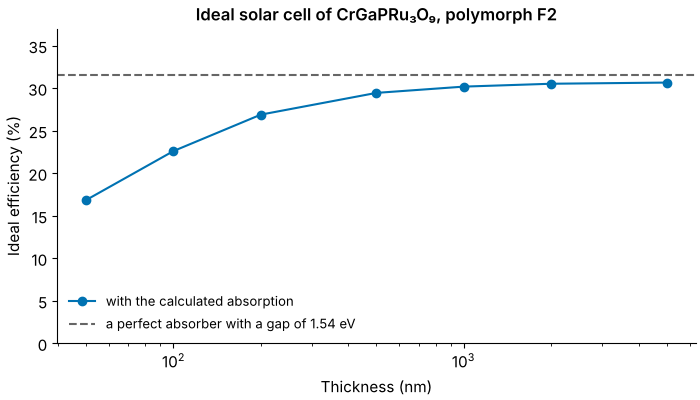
An ideal solar cell's efficiency against the film's thickness, with two passes of the light and a perfect absorber's dark current.

#### Error bars

Each value was found again from the coarser mesh's spectrum, and with the gap raised by its own error bar. Its error bar is the root of the sum of the two changes' squares. That covers the sampling of the Brillouin zone alone. The last column has each value with r²SCAN+rVV10+U's own gap. Neither covers excitons, local fields or the lattice's motion.

|  | Finer mesh | Coarser mesh | Gap raised by its error bar | ± | With no shift |
| --- | --- | --- | --- | --- | --- |
| Mean electronic permittivity after the shift | 7.370 | 7.458 | 7.347 | 0.091 | 8.866 |
| Least principal permittivity | 6.283 | 6.427 | 6.266 | 0.146 | 7.316 |
| Greatest principal permittivity | 7.974 | 8.049 | 7.947 | 0.080 | 9.794 |
| Mean index at 1064 nm | 2.8393 | 2.8556 | 2.8324 | 0.0177 | – |
| Birefringence at 1064 nm without local fields | 0.3992 | 0.3722 | 0.3952 | 0.0273 | – |
| Energy at which absorption first reaches 1 per µm (eV) | 1.594 | 1.621 | 1.610 | 0.032 | 0.836 |
| Absorption 0.5 eV above the least direct gap (1/µm) | 6.97 | 7.14 | 7.02 | 0.18 | 4.11 |
| Absorption 1 eV above the least direct gap (1/µm) | 16.78 | 16.45 | 16.88 | 0.35 | 11.22 |
| Ideal solar efficiency of a 500 nm film (%) | 29.45 | 28.86 | 29.30 | 0.60 | 22.71 |
| Ideal solar efficiency of a 2 µm film (%) | 30.52 | 30.41 | 30.35 | 0.21 | 23.92 |
| Solar limit of a perfect absorber with the same gap (%) | 31.53 | 31.53 | 31.26 | 0.28 | 24.79 |
| Reflectance at 589 nm (%) | 26.32 | 25.91 | 26.19 | 0.43 | 28.76 |

The error bar of HSE06's gaps is the 0.0164 eV between its two meshes, and covers the mesh alone.

#### Limits

The shift rests on HSE06. Another hybrid can give another gap, which the error bars don't cover.

Local fields differ between the axes, so they can change the birefringence by far more than its error bar here. A self-consistent response to a field includes them, and this spectrum doesn't.

Gaussians at a few k-points give the absorption just above the edge as separate bumps, and what they spill under the least direct gap is cut from ε₂ but kept in ε₁. So the onset and any thin film's efficiency are rough.

Transitions within an open shell (d–d or f–f), which are weak but can set a crystal's colour, aren't described by independent electrons. Nor are the multiplets and the pull of a hole left in such a shell, so an edge that starts on one is rough.



Not in the ±: in the like polymorph S32, more Ru atoms take up moments as HSE06 settles, which widens its gap by 8%. A longer run here didn't settle, so this gap may be too narrow too.

Further known sources of error: the limited number of empty bands.

## Carrier masses and polarons of CrGaPRu3O9 (F2)

The bands are VASP's, in r²SCAN, with a Hubbard U where the polymorph has one.

The values are those of one ordering, F2-1, which stands for 97% of the polymorph at 300 K. The other orderings are left out, and so is the scattering by disorder.

### The bands

The cell, in Å, is the one relaxed in r²SCAN+rVV10, with 60 atoms. Tensors below are in its Cartesian frame, directions in square brackets are the nearest short multiples of its vectors, within 8°, and k-points are fractions of its reciprocal vectors.

```
    8.5753    -0.0077    -0.0145
   -3.1848     8.3556     0.0258
   -1.6057    -1.0825     8.9158
```

The density was found in r²SCAN+U without spin–orbit coupling, in VASP, with plane waves to 500 eV on a 4×3×3 mesh. rVV10, which serves the forces, is left out. U − J is 2.3 eV on Cr d, as fixed by matching HSE06's moment in this compound; 1.2 eV on Ru d, as fixed by matching half of HSE06's gap in this compound. The moments were started parallel, which needn't be the lowest order, and the cell ended with 16.0 μB. That state is kept at every temperature. That parts the two spins' edges by 52 meV for holes and 32 meV for electrons. Once heat disorders the moments both spins would count alike, which can double a band's effective density of states and add up to (k/e) ln 2 to the size of its Seebeck coefficient.

VASP printed these iterations, with the energy, its change and the residuals:

```
       N       E                     dE             d eps       ncg     rms          rms(c)
DAV:   1     0.113347052893E+05    0.11335E+05   -0.26585E+05 26700   0.206E+03
DAV:   2     0.119118317132E+04   -0.10144E+05   -0.97548E+04 26580   0.107E+03
DAV:   3    -0.779966343865E+03   -0.19711E+04   -0.18404E+04 45210   0.432E+02
DAV:   4    -0.102585443140E+04   -0.24589E+03   -0.23189E+03 50100   0.201E+02
DAV:   5    -0.105246424402E+04   -0.26610E+02   -0.24654E+02 50100   0.546E+01
DAV:   6    -0.105808707725E+04   -0.56228E+01   -0.51993E+01 50160   0.190E+01    0.736E+01
DAV:   7    -0.741699488097E+03    0.31639E+03   -0.26487E+02 43995   0.769E+01    0.390E+01
DAV:   8    -0.736264474072E+03    0.54350E+01   -0.80550E+01 47280   0.374E+01    0.260E+01
DAV:   9    -0.738670443513E+03   -0.24060E+01   -0.11113E+01 48045   0.164E+01    0.207E+01
DAV:  10    -0.740633224692E+03   -0.19628E+01   -0.38116E+00 46725   0.130E+01    0.118E+01
DAV:  11    -0.741498159929E+03   -0.86494E+00   -0.15715E+00 46500   0.627E+00    0.508E+00
DAV:  12    -0.741675089329E+03   -0.17693E+00   -0.50882E-01 45465   0.547E+00    0.218E+00
DAV:  13    -0.741709835245E+03   -0.34746E-01   -0.20350E-01 48405   0.268E+00    0.141E+00
DAV:  14    -0.741714614833E+03   -0.47796E-02   -0.29017E-02 45915   0.102E+00    0.125E+00
DAV:  15    -0.741717296472E+03   -0.26816E-02   -0.11625E-02 48960   0.618E-01    0.108E+00
DAV:  16    -0.741720105094E+03   -0.28086E-02   -0.13779E-02 45300   0.571E-01    0.492E-01
DAV:  17    -0.741721162734E+03   -0.10576E-02   -0.58853E-03 46665   0.389E-01    0.269E-01
DAV:  18    -0.741721665814E+03   -0.50308E-03   -0.22855E-03 43110   0.189E-01    0.233E-01
DAV:  19    -0.741722050894E+03   -0.38508E-03   -0.15248E-03 31215   0.144E-01    0.116E-01
DAV:  20    -0.741722469807E+03   -0.41891E-03   -0.79650E-04 30480   0.126E-01    0.113E-01
DAV:  21    -0.741722773216E+03   -0.30341E-03   -0.12786E-03 30510   0.124E-01    0.639E-02
DAV:  22    -0.741722940365E+03   -0.16715E-03   -0.66580E-04 27180   0.939E-02    0.543E-02
DAV:  23    -0.741723084690E+03   -0.14432E-03   -0.91235E-04 26265   0.101E-01    0.473E-02
DAV:  24    -0.741723201429E+03   -0.11674E-03   -0.53592E-04 25380   0.856E-02    0.351E-02
DAV:  25    -0.741723272248E+03   -0.70819E-04   -0.60430E-04 22200   0.918E-02    0.230E-02
DAV:  26    -0.741723333975E+03   -0.61726E-04   -0.48105E-04 24360   0.851E-02    0.158E-02
DAV:  27    -0.741723344243E+03   -0.10268E-04   -0.20791E-04 18660   0.744E-02    0.106E-02
DAV:  28    -0.741723361297E+03   -0.17055E-04   -0.81895E-05 17175   0.732E-02    0.711E-03
DAV:  29    -0.741723363226E+03   -0.19285E-05   -0.53958E-05 16275   0.626E-02
   1 F= -.74172336E+03 E0= -.74172336E+03  d E =-.868819E-17  mag=    16.0000
```

Transport needs the bands' slopes within a few kT of each edge, which a uniform mesh smooths over where a valley is narrow. So the levels were found on a 6×6×6 mesh. No band bends sharply enough near an edge to need a finer spacing there. The mesh has 112 distinct k-points. 31 valence and 24 conduction levels come within 1.2 eV of the edges, and BoltzTraP2 fitted each by a Fourier series that reaches 99 Å in real space. The density, the levels and the fit took 9461 s on 60 CPUs (AMD EPYC).

These are the levels in eV that VASP returned at those k-points, beginning with the nearest to either edge. V1 is the highest valence level and C1 the lowest conduction level.

| k | V3 | V2 | V1 | C1 | C2 | C3 |
| --- | --- | --- | --- | --- | --- | --- |
| (0, 0.5, 0.5) | 7.4525 | 7.5258 | 7.5858 | 8.3136 | 8.3669 | 8.4040 |
| (0.5, 0, 0) | 7.4281 | 7.5121 | 7.5957 | 8.3751 | 8.3784 | 8.4120 |
| (0.5, 0.167, −0.167) | 7.4302 | 7.5100 | 7.5933 | 8.3670 | 8.3691 | 8.4176 |
| (0.333, 0, 0) | 7.4280 | 7.5147 | 7.5931 | 8.3658 | 8.3787 | 8.4027 |
| (0, 0.333, 0.5) | 7.4369 | 7.5307 | 7.5674 | 8.3166 | 8.3652 | 8.3948 |
| (0, 0.5, 0.333) | 7.4355 | 7.5292 | 7.5701 | 8.3166 | 8.3720 | 8.3932 |
| (0.333, −0.167, 0.167) | 7.4269 | 7.5150 | 7.5920 | 8.3583 | 8.3664 | 8.4117 |
| (0, 0.333, 0.333) | 7.4288 | 7.5243 | 7.5384 | 8.3179 | 8.3705 | 8.3802 |
| (0.5, 0.333, −0.333) | 7.4348 | 7.5066 | 7.5907 | 8.3510 | 8.3526 | 8.4288 |
| (0.5, 0.5, 0.5) | 7.4368 | 7.5056 | 7.5906 | 8.3431 | 8.3452 | 8.4341 |
| (0.167, 0.5, 0.5) | 7.4473 | 7.5200 | 7.5869 | 8.3191 | 8.3609 | 8.4106 |
| (0.167, 0, 0) | 7.4293 | 7.5230 | 7.5896 | 8.3498 | 8.3792 | 8.3847 |
| (0.333, −0.333, 0.333) | 7.4336 | 7.5129 | 7.5895 | 8.3423 | 8.3529 | 8.4232 |
| (0.333, 0.167, −0.167) | 7.4355 | 7.5106 | 7.5894 | 8.3575 | 8.3751 | 8.4054 |
| (0.333, 0.5, 0.5) | 7.4395 | 7.5100 | 7.5893 | 8.3339 | 8.3502 | 8.4256 |
| (0, 0, 0) | 7.4324 | 7.5286 | 7.5888 | 8.3430 | 8.3765 | 8.3797 |
| (0.167, −0.167, 0.167) | 7.4308 | 7.5225 | 7.5887 | 8.3430 | 8.3701 | 8.3927 |
| (0.333, 0.333, −0.333) | 7.4409 | 7.5079 | 7.5879 | 8.3412 | 8.3604 | 8.4173 |
| (0, 0.333, −0.333) | 7.4486 | 7.5258 | 7.5844 | 8.3215 | 8.3700 | 8.3973 |
| (0.167, 0.333, 0.5) | 7.4343 | 7.5253 | 7.5690 | 8.3218 | 8.3630 | 8.3997 |
| (0.167, 0.5, −0.333) | 7.4320 | 7.5222 | 7.5690 | 8.3220 | 8.3667 | 8.3996 |
| (0.167, 0.5, 0.333) | 7.4287 | 7.5258 | 7.5723 | 8.3221 | 8.3658 | 8.3988 |
| (0.167, −0.333, 0.333) | 7.4406 | 7.5216 | 7.5868 | 8.3274 | 8.3616 | 8.4059 |
| (0.167, −0.333, 0.5) | 7.4311 | 7.5252 | 7.5690 | 8.3232 | 8.3577 | 8.4021 |
| (0.167, −0.333, −0.333) | 7.4201 | 7.5236 | 7.5333 | 8.3232 | 8.3634 | 8.3852 |
| (0, 0.167, −0.167) | 7.4372 | 7.5270 | 7.5861 | 8.3370 | 8.3761 | 8.3826 |
| (0.167, 0.167, −0.167) | 7.4388 | 7.5203 | 7.5854 | 8.3428 | 8.3783 | 8.3892 |
| (0.167, 0.333, 0.333) | 7.4244 | 7.5270 | 7.5345 | 8.3250 | 8.3686 | 8.3850 |
| (0.167, 0.333, −0.333) | 7.4477 | 7.5184 | 7.5843 | 8.3268 | 8.3688 | 8.4030 |
| (0, 0.167, 0.5) | 7.4232 | 7.5175 | 7.5395 | 8.3258 | 8.3626 | 8.3772 |
| (0, 0.5, 0.167) | 7.4331 | 7.5254 | 7.5359 | 8.3259 | 8.3716 | 8.3826 |
| (0, 0.333, 0.167) | 7.4323 | 7.4763 | 7.5421 | 8.3273 | 8.3654 | 8.3807 |
| (0, 0.167, 0.333) | 7.4278 | 7.4700 | 7.5437 | 8.3278 | 8.3674 | 8.3687 |
| (0, 0.167, −0.333) | 7.4295 | 7.5319 | 7.5650 | 8.3298 | 8.3670 | 8.3850 |
| (0.167, 0.5, −0.167) | 7.4263 | 7.5220 | 7.5298 | 8.3302 | 8.3776 | 8.3777 |
| (0, 0.333, −0.167) | 7.4282 | 7.5285 | 7.5698 | 8.3307 | 8.3798 | 8.3801 |
| (0.167, −0.333, −0.167) | 7.4292 | 7.4729 | 7.5381 | 8.3309 | 8.3690 | 8.3732 |
| (0.167, 0.167, 0.5) | 7.4173 | 7.5176 | 7.5346 | 8.3310 | 8.3620 | 8.3829 |
| (0.167, 0.5, 0.167) | 7.4265 | 7.5276 | 7.5331 | 8.3316 | 8.3756 | 8.3766 |
| (0.167, −0.167, −0.333) | 7.4237 | 7.4701 | 7.5399 | 8.3331 | 8.3632 | 8.3729 |
| (0.167, −0.167, 0.5) | 7.4157 | 7.5215 | 7.5344 | 8.3332 | 8.3573 | 8.3837 |
| (0.333, 0, 0.167) | 7.4164 | 7.5190 | 7.5759 | 8.3657 | 8.3718 | 8.3990 |
| (0, 0, 0.5) | 7.4238 | 7.4646 | 7.5436 | 8.3335 | 8.3615 | 8.3667 |
| (0.5, 0, 0.167) | 7.4179 | 7.5160 | 7.5755 | 8.3698 | 8.3718 | 8.4038 |
| (0.167, 0.167, −0.333) | 7.4309 | 7.5260 | 7.5641 | 8.3339 | 8.3675 | 8.3897 |
| (0.333, 0.5, 0.333) | 7.4196 | 7.5179 | 7.5733 | 8.3339 | 8.3546 | 8.4128 |
| (0.333, 0.333, 0.5) | 7.4274 | 7.5149 | 7.5729 | 8.3341 | 8.3540 | 8.4112 |
| (0.5, 0.333, 0.5) | 7.4241 | 7.5106 | 7.5749 | 8.3442 | 8.3476 | 8.4202 |
| (0.5, 0.167, −0.333) | 7.4241 | 7.5119 | 7.5748 | 8.3571 | 8.3577 | 8.4121 |
| (0.167, −0.333, 0.167) | 7.4213 | 7.5256 | 7.5714 | 8.3346 | 8.3710 | 8.3871 |
| (0.333, 0.333, 0.333) | 7.4149 | 7.5269 | 7.5291 | 8.3352 | 8.3595 | 8.3950 |
| (0.333, −0.167, 0.333) | 7.4214 | 7.5173 | 7.5741 | 8.3533 | 8.3559 | 8.4096 |
| (0.5, 0.167, 0) | 7.4123 | 7.5167 | 7.5741 | 8.3690 | 8.3756 | 8.4034 |
| (0, 0.5, 0) | 7.4372 | 7.4771 | 7.5393 | 8.3354 | 8.3571 | 8.3880 |
| (0, 0, 0.333) | 7.4215 | 7.5165 | 7.5406 | 8.3357 | 8.3660 | 8.3689 |
| (0, 0.167, 0.167) | 7.4227 | 7.5205 | 7.5406 | 8.3358 | 8.3650 | 8.3767 |
| (0.333, 0.167, 0) | 7.4169 | 7.5168 | 7.5734 | 8.3649 | 8.3814 | 8.3945 |
| (0.167, 0.167, 0.333) | 7.4277 | 7.4726 | 7.5384 | 8.3361 | 8.3671 | 8.3755 |
| (0.333, −0.333, −0.333) | 7.4089 | 7.5250 | 7.5264 | 8.3362 | 8.3554 | 8.3964 |
| (0.167, 0.333, 0.167) | 7.4300 | 7.4780 | 7.5375 | 8.3363 | 8.3701 | 8.3804 |
| (0.333, 0.5, −0.333) | 7.4241 | 7.5130 | 7.5709 | 8.3363 | 8.3561 | 8.4130 |
| (0.5, 0.5, 0.333) | 7.4186 | 7.5120 | 7.5729 | 8.3428 | 8.3502 | 8.4205 |
| (0.167, 0.333, −0.167) | 7.4278 | 7.5209 | 7.5680 | 8.3366 | 8.3804 | 8.3875 |
| (0.333, −0.333, 0.5) | 7.4253 | 7.5154 | 7.5726 | 8.3385 | 8.3492 | 8.4162 |
| (0.167, 0, 0.167) | 7.4185 | 7.5271 | 7.5724 | 8.3497 | 8.3733 | 8.3832 |
| (0, 0.333, 0) | 7.4285 | 7.5231 | 7.5372 | 8.3376 | 8.3609 | 8.3852 |
| (0.333, −0.167, 0) | 7.4124 | 7.5208 | 7.5717 | 8.3576 | 8.3729 | 8.3947 |
| (0.5, 0.333, −0.167) | 7.4136 | 7.5137 | 7.5716 | 8.3553 | 8.3632 | 8.4120 |
| (0.167, −0.167, 0.333) | 7.4237 | 7.5265 | 7.5693 | 8.3378 | 8.3608 | 8.3943 |
| (0.333, −0.333, 0.167) | 7.4164 | 7.5192 | 7.5715 | 8.3459 | 8.3625 | 8.4046 |
| (0.167, 0.167, 0) | 7.4198 | 7.5250 | 7.5713 | 8.3501 | 8.3788 | 8.3837 |
| (0, 0.167, 0) | 7.4235 | 7.5317 | 7.5710 | 8.3413 | 8.3706 | 8.3809 |
| (0.167, −0.167, 0) | 7.4178 | 7.5278 | 7.5707 | 8.3448 | 8.3759 | 8.3775 |
| (0.333, 0, −0.167) | 7.4189 | 7.5191 | 7.5702 | 8.3577 | 8.3731 | 8.3933 |
| (0.167, −0.167, −0.167) | 7.4140 | 7.5172 | 7.5372 | 8.3393 | 8.3687 | 8.3724 |
| (0.167, 0, −0.333) | 7.4144 | 7.5127 | 7.5364 | 8.3396 | 8.3650 | 8.3738 |
| (0.333, 0.333, −0.167) | 7.4208 | 7.5125 | 7.5697 | 8.3499 | 8.3725 | 8.4022 |
| (0.167, 0, 0.5) | 7.4219 | 7.4671 | 7.5387 | 8.3397 | 8.3593 | 8.3734 |
| (0.333, 0.167, −0.333) | 7.4278 | 7.5151 | 7.5694 | 8.3463 | 8.3625 | 8.4016 |
| (0, 0, 0.167) | 7.4248 | 7.5331 | 7.5691 | 8.3404 | 8.3737 | 8.3751 |
| (0.167, −0.333, 0) | 7.4187 | 7.5229 | 7.5341 | 8.3403 | 8.3654 | 8.3768 |
| (0.333, 0.5, 0.167) | 7.4168 | 7.5256 | 7.5277 | 8.3404 | 8.3651 | 8.3888 |
| (0.167, 0.5, 0) | 7.4308 | 7.4754 | 7.5351 | 8.3405 | 8.3614 | 8.3828 |
| (0.333, 0.167, 0.5) | 7.4070 | 7.5231 | 7.5242 | 8.3408 | 8.3562 | 8.3921 |
| (0.5, 0.333, 0.333) | 7.4079 | 7.5226 | 7.5290 | 8.3412 | 8.3534 | 8.4011 |
| (0.333, 0.5, −0.167) | 7.4143 | 7.5215 | 7.5230 | 8.3416 | 8.3667 | 8.3892 |
| (0.333, −0.333, −0.167) | 7.4248 | 7.4712 | 7.5316 | 8.3419 | 8.3653 | 8.3798 |
| (0.167, 0, −0.167) | 7.4210 | 7.5283 | 7.5671 | 8.3446 | 8.3749 | 8.3790 |
| (0.333, −0.167, −0.333) | 7.4212 | 7.4736 | 7.5312 | 8.3440 | 8.3587 | 8.3831 |
| (0.167, 0, 0.333) | 7.4155 | 7.5215 | 7.5346 | 8.3446 | 8.3633 | 8.3773 |
| (0.167, 0.333, 0) | 7.4255 | 7.5208 | 7.5309 | 8.3451 | 8.3677 | 8.3864 |
| (0.333, −0.167, 0.5) | 7.4051 | 7.5246 | 7.5269 | 8.3459 | 8.3521 | 8.3956 |
| (0.167, 0.167, 0.167) | 7.4191 | 7.5221 | 7.5345 | 8.3461 | 8.3723 | 8.3781 |
| (0.5, 0.5, 0.167) | 7.4114 | 7.5230 | 7.5238 | 8.3461 | 8.3602 | 8.3965 |
| (0.333, 0.167, 0.333) | 7.4260 | 7.4754 | 7.5304 | 8.3470 | 8.3620 | 8.3850 |
| (0.333, 0.333, 0.167) | 7.4252 | 7.4760 | 7.5319 | 8.3471 | 8.3718 | 8.3801 |
| (0.5, 0.167, 0.5) | 7.4022 | 7.5196 | 7.5282 | 8.3484 | 8.3516 | 8.3982 |
| (0.333, 0.5, 0) | 7.4257 | 7.4707 | 7.5301 | 8.3485 | 8.3712 | 8.3741 |
| (0.333, 0, 0.5) | 7.4228 | 7.4720 | 7.5286 | 8.3490 | 8.3553 | 8.3838 |
| (0.333, −0.333, 0) | 7.4093 | 7.5200 | 7.5284 | 8.3490 | 8.3687 | 8.3806 |
| (0.5, 0.333, 0.167) | 7.4229 | 7.4724 | 7.5302 | 8.3490 | 8.3642 | 8.3862 |
| (0.333, 0, −0.333) | 7.4038 | 7.5160 | 7.5263 | 8.3495 | 8.3617 | 8.3845 |
| (0.5, 0.167, 0.333) | 7.4236 | 7.4760 | 7.5271 | 8.3497 | 8.3578 | 8.3884 |
| (0.333, −0.167, −0.167) | 7.4062 | 7.5164 | 7.5296 | 8.3508 | 8.3690 | 8.3808 |
| (0.5, 0.5, 0) | 7.4235 | 7.4678 | 7.5293 | 8.3517 | 8.3651 | 8.3824 |
| (0.5, 0, 0.5) | 7.4254 | 7.4742 | 7.5236 | 8.3524 | 8.3534 | 8.3875 |
| (0.333, 0.333, 0) | 7.4139 | 7.5195 | 7.5246 | 8.3562 | 8.3783 | 8.3805 |
| (0.333, 0, 0.333) | 7.4049 | 7.5250 | 7.5257 | 8.3572 | 8.3601 | 8.3898 |
| (0.5, 0.333, 0) | 7.4077 | 7.5189 | 7.5253 | 8.3573 | 8.3690 | 8.3888 |
| (0.5, 0, 0.333) | 7.3999 | 7.5217 | 7.5229 | 8.3583 | 8.3593 | 8.3920 |
| (0.333, 0.167, 0.167) | 7.4082 | 7.5222 | 7.5274 | 8.3604 | 8.3746 | 8.3835 |
| (0.5, 0.167, 0.167) | 7.4035 | 7.5197 | 7.5261 | 8.3613 | 8.3697 | 8.3884 |

BoltzTraP2 returned 7.5957 eV for the valence band's top and 8.3136 eV for the conduction band's bottom. Their difference is a gap of 0.718 eV, against 0.440 eV in the run that relaxed the cell, which had rVV10 and other settings, and no Hubbard term. The gap is left as it is, with no hybrid's correction.

A series can swing between its points, so 40 further k-points beside the edges were calculated and kept out of the fit:

| k | V1 calculated | V1 fitted | C1 calculated | C1 fitted |
| --- | --- | --- | --- | --- |
| (0.005, 0.322, 0.326) | 7.5393 | 7.5393 | 8.3187 | 8.3186 |
| (−0.026, 0.325, 0.352) | 7.5379 | 7.5378 | 8.3176 | 8.3176 |
| (−0.016, 0.365, 0.286) | 7.5385 | 7.5385 | 8.3187 | 8.3185 |
| (−0.068, 0.392, 0.371) | 7.5529 | 7.5552 | 8.3161 | 8.3161 |
| (0.005, 0.322, 0.493) | 7.5633 | 7.5634 | 8.3170 | 8.3170 |
| (−0.026, 0.325, −0.481) | 7.5691 | 7.5693 | 8.3174 | 8.3174 |
| (−0.016, 0.365, 0.453) | 7.5652 | 7.5663 | 8.3153 | 8.3152 |
| (−0.068, 0.392, −0.462) | 7.5823 | 7.5818 | 8.3164 | 8.3164 |
| (0.005, 0.488, 0.326) | 7.5664 | 7.5665 | 8.3168 | 8.3167 |
| (−0.026, 0.491, 0.352) | 7.5716 | 7.5718 | 8.3159 | 8.3159 |
| (−0.016, −0.468, 0.286) | 7.5667 | 7.5677 | 8.3193 | 8.3191 |
| (−0.068, −0.441, 0.371) | 7.5824 | 7.5818 | 8.3173 | 8.3173 |
| (0.005, 0.488, 0.493) | 7.5856 | 7.5856 | 8.3137 | 8.3136 |
| (−0.026, 0.491, −0.481) | 7.5858 | 7.5857 | 8.3138 | 8.3138 |
| (−0.016, −0.468, 0.453) | 7.5856 | 7.5852 | 8.3142 | 8.3142 |
| (−0.068, −0.441, −0.462) | 7.5806 | 7.5813 | 8.3149 | 8.3149 |
| (0.171, 0.488, 0.493) | 7.5869 | 7.5869 | 8.3194 | 8.3194 |
| (0.14, 0.491, −0.481) | 7.5864 | 7.5864 | 8.3176 | 8.3175 |
| (0.15, −0.468, 0.453) | 7.5869 | 7.5864 | 8.3187 | 8.3187 |
| (0.099, −0.441, −0.462) | 7.5801 | 7.5809 | 8.3158 | 8.3158 |
| (0.338, −0.012, −0.007) | 7.5927 | 7.5927 | 8.3657 | 8.3657 |
| (0.307, −0.009, 0.019) | 7.5927 | 7.5926 | 8.3635 | 8.3635 |
| (0.317, 0.032, −0.047) | 7.5917 | 7.5918 | 8.3632 | 8.3632 |
| (0.265, 0.059, 0.038) | 7.5860 | 7.5865 | 8.3609 | 8.3608 |
| (0.338, −0.178, 0.159) | 7.5916 | 7.5916 | 8.3580 | 8.3580 |
| (0.307, −0.175, 0.185) | 7.5913 | 7.5912 | 8.3549 | 8.3549 |
| (0.317, −0.135, 0.12) | 7.5920 | 7.5921 | 8.3594 | 8.3594 |
| (0.265, −0.108, 0.205) | 7.5854 | 7.5862 | 8.3547 | 8.3548 |
| (−0.495, −0.012, −0.007) | 7.5954 | 7.5954 | 8.3751 | 8.3751 |
| (0.474, −0.009, 0.019) | 7.5956 | 7.5956 | 8.3749 | 8.3748 |
| (0.484, 0.032, −0.047) | 7.5953 | 7.5953 | 8.3745 | 8.3744 |
| (0.432, 0.059, 0.038) | 7.5888 | 7.5892 | 8.3735 | 8.3734 |
| (−0.495, 0.155, −0.174) | 7.5933 | 7.5933 | 8.3673 | 8.3673 |
| (0.474, 0.158, −0.148) | 7.5932 | 7.5933 | 8.3678 | 8.3678 |
| (0.484, 0.199, −0.214) | 7.5922 | 7.5919 | 8.3632 | 8.3630 |
| (0.432, 0.226, −0.129) | 7.5851 | 7.5855 | 8.3637 | 8.3638 |
| (−0.495, 0.322, −0.341) | 7.5906 | 7.5907 | 8.3514 | 8.3514 |
| (0.474, 0.325, −0.315) | 7.5904 | 7.5905 | 8.3518 | 8.3517 |
| (0.484, 0.365, −0.38) | 7.5904 | 7.5900 | 8.3478 | 8.3478 |
| (0.432, 0.392, −0.295) | 7.5832 | 7.5840 | 8.3475 | 8.3474 |

Over all the bands, weighted by how near each level is to its edge, the root mean square miss is 0.7 meV. The series doesn't overshoot the calculated edges.

### Valleys and band edges

A valley is a minimum of a band's distance from the gap. Minima with a barrier of under 15 meV between them count as one valley, which is placed at a point of symmetry if it holds one, and its depth is that of its lowest point. These lie within 0.3 eV of their edge. Copies are those that symmetry makes, less any that are joined in that way, and more copies or bands hold more carriers at the same energy. Each band here holds one electron to a cell, since the two spins are counted apart.

| Carriers | k | Depth (eV) | Copies | Bands |
| --- | --- | --- | --- | --- |
| holes | (0.5, 0, 0) | 0.000 | 1 | 1 |
| holes | (0, 0, 0.5) | 0.052 | 1 | 1 |
| holes | (0, 0.5, 0.5) | 0.139 | 1 | 1 |
| holes | (0, 0.5, 0) | 0.162 | 1 | 2 |
| holes | (0, 0, 0) | 0.201 | 1 | 1 |
| holes | (0, 0, 0) | 0.219 | 1 | 1 |
| holes | (0, 0.5, 0.5) | 0.266 | 1 | 1 |
| holes | (0.5, 0, 0.5) | 0.280 | 1 | 1 |
| electrons | (0, 0.5, 0.5) | 0.000 | 1 | 1 |
| electrons | (0.5, 0.5, 0.5) | 0.032 | 1 | 1 |
| electrons | (0, 0.5, 0) | 0.044 | 1 | 1 |
| electrons | (0.5, 0.5, 0) | 0.140 | 1 | 1 |
| electrons | (0.5, 0.5, 0) | 0.214 | 1 | 1 |
| electrons | (0.5, 0.5, 0.5) | 0.215 | 1 | 1 |
| electrons | (0, 0.5, 0.5) | 0.273 | 1 | 1 |

The highest valence band is 0.13 eV wide among the calculated points, and the lowest conduction band 0.06 eV.

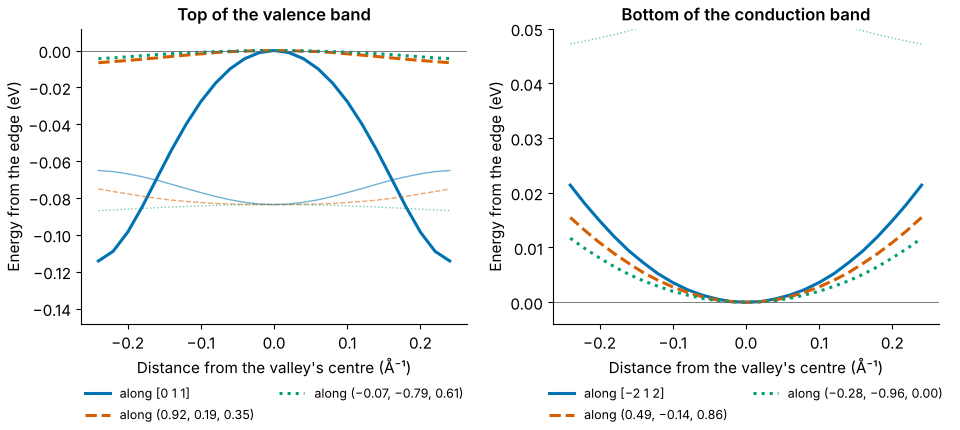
The interpolated bands of CrGaPRu3O9 (F2) near each edge, in r²SCAN+U, along the three principal axes of that side's conductivity. Thick lines are the band at the edge, and thin ones any of the next three that come into view. The two panels have their own scales.

The band at the holes' edge, in eV from that edge, through k = (0.5, 0, 0):

| Distance (Å⁻¹) | Along [0 1 1] | Along (0.92, 0.19, 0.35) | Along (−0.07, −0.79, 0.61) |
| --- | --- | --- | --- |
| −0.24 | −0.1142 | −0.0066 | −0.0044 |
| −0.22 | −0.1090 | −0.0060 | −0.0040 |
| −0.20 | −0.0986 | −0.0054 | −0.0034 |
| −0.18 | −0.0847 | −0.0047 | −0.0028 |
| −0.16 | −0.0692 | −0.0040 | −0.0022 |
| −0.14 | −0.0539 | −0.0032 | −0.0017 |
| −0.12 | −0.0399 | −0.0025 | −0.0012 |
| −0.10 | −0.0277 | −0.0018 | −0.0009 |
| −0.08 | −0.0177 | −0.0011 | −0.0006 |
| −0.06 | −0.0099 | −0.0006 | −0.0004 |
| −0.04 | −0.0044 | −0.0003 | −0.0002 |
| −0.02 | −0.0011 | −0.0001 | 0.0000 |
| 0.00 | 0.0000 | 0.0000 | 0.0000 |
| 0.02 | −0.0011 | −0.0001 | 0.0000 |
| 0.04 | −0.0044 | −0.0003 | −0.0002 |
| 0.06 | −0.0099 | −0.0006 | −0.0004 |
| 0.08 | −0.0177 | −0.0011 | −0.0006 |
| 0.10 | −0.0277 | −0.0018 | −0.0009 |
| 0.12 | −0.0399 | −0.0025 | −0.0012 |
| 0.14 | −0.0539 | −0.0032 | −0.0017 |
| 0.16 | −0.0692 | −0.0040 | −0.0022 |
| 0.18 | −0.0847 | −0.0047 | −0.0028 |
| 0.20 | −0.0986 | −0.0054 | −0.0034 |
| 0.22 | −0.1090 | −0.0060 | −0.0040 |
| 0.24 | −0.1142 | −0.0066 | −0.0044 |

Its rise is its mean move away from the gap at ±0.04 Å⁻¹, and a parabola has m/mₑ = 3.81 eV Å² × k² over that rise. These masses are the fitted series' at this one point, and the next section's average over all the warm carriers. A rise that is smaller than the fit's miss of 0.7 meV gives only a rough one.

| Along | Rise (meV) | Mass (mₑ) |
| --- | --- | --- |
| [0 1 1] | 4.40 | 1.4 |
| (0.92, 0.19, 0.35) | 0.30 | 20 |
| (−0.07, −0.79, 0.61) | 0.20 | flat |

The band at the electrons' edge, in eV from that edge, through k = (0, 0.5, 0.5):

| Distance (Å⁻¹) | Along [−2 1 2] | Along (0.49, −0.14, 0.86) | Along (−0.28, −0.96, 0.00) |
| --- | --- | --- | --- |
| −0.24 | 0.0214 | 0.0155 | 0.0117 |
| −0.22 | 0.0180 | 0.0131 | 0.0098 |
| −0.20 | 0.0149 | 0.0109 | 0.0081 |
| −0.18 | 0.0120 | 0.0089 | 0.0065 |
| −0.16 | 0.0094 | 0.0071 | 0.0051 |
| −0.14 | 0.0072 | 0.0054 | 0.0039 |
| −0.12 | 0.0052 | 0.0040 | 0.0029 |
| −0.10 | 0.0036 | 0.0028 | 0.0020 |
| −0.08 | 0.0023 | 0.0018 | 0.0013 |
| −0.06 | 0.0013 | 0.0010 | 0.0007 |
| −0.04 | 0.0006 | 0.0004 | 0.0003 |
| −0.02 | 0.0001 | 0.0001 | 0.0001 |
| 0.00 | 0.0000 | 0.0000 | 0.0000 |
| 0.02 | 0.0001 | 0.0001 | 0.0001 |
| 0.04 | 0.0006 | 0.0004 | 0.0003 |
| 0.06 | 0.0013 | 0.0010 | 0.0007 |
| 0.08 | 0.0023 | 0.0018 | 0.0013 |
| 0.10 | 0.0036 | 0.0028 | 0.0020 |
| 0.12 | 0.0052 | 0.0040 | 0.0029 |
| 0.14 | 0.0072 | 0.0054 | 0.0039 |
| 0.16 | 0.0094 | 0.0071 | 0.0051 |
| 0.18 | 0.0120 | 0.0089 | 0.0065 |
| 0.20 | 0.0149 | 0.0109 | 0.0081 |
| 0.22 | 0.0180 | 0.0131 | 0.0098 |
| 0.24 | 0.0214 | 0.0155 | 0.0117 |

Its rises and masses are found in the same way. A rise that is smaller than the fit's miss gives only a rough mass.

| Along | Rise (meV) | Mass (mₑ) |
| --- | --- | --- |
| [−2 1 2] | 0.60 | 10 |
| (0.49, −0.14, 0.86) | 0.40 | 15 |
| (−0.28, −0.96, 0.00) | 0.30 | 20 |

### Effective masses

The mass that counts for conduction averages over every valley and band that the carriers occupy. With one time τ between collisions, σ = ne²τ/m, so the calculated σ/τ and n give the tensor 1/m without any knowledge of τ.

For holes at 300 K, BoltzTraP2 returned these densities and conductivities, with σ/τ in 10¹⁶ S/(m s):

| Fermi level into the band (eV) | Holes per cm³ | xx | xy | xz | yy | yz | zz |
| --- | --- | --- | --- | --- | --- | --- | --- |
| −0.280 | 1.09×10¹⁶ | 0.0023 | −0.0033 | −0.0041 | 0.0051 | 0.0062 | 0.0077 |
| −0.260 | 2.37×10¹⁶ | 0.0051 | −0.0072 | −0.0089 | 0.0111 | 0.0134 | 0.0167 |
| −0.240 | 5.14×10¹⁶ | 0.0110 | −0.0157 | −0.0193 | 0.0241 | 0.0291 | 0.0363 |
| −0.220 | 1.11×10¹⁷ | 0.0239 | −0.0340 | −0.0418 | 0.0521 | 0.0631 | 0.0786 |
| −0.200 | 2.42×10¹⁷ | 0.0518 | −0.0736 | −0.0905 | 0.1130 | 0.1369 | 0.1703 |
| −0.180 | 5.23×10¹⁷ | 0.1122 | −0.1596 | −0.1962 | 0.2449 | 0.2966 | 0.3691 |
| −0.160 | 1.13×10¹⁸ | 0.2430 | −0.3457 | −0.4250 | 0.5304 | 0.6425 | 0.7995 |
| −0.140 | 2.46×10¹⁸ | 0.5259 | −0.7483 | −0.9199 | 1.1482 | 1.3907 | 1.7306 |
| −0.120 | 5.31×10¹⁸ | 1.1367 | −1.6173 | −1.9881 | 2.4815 | 3.0056 | 3.7403 |
| −0.100 | 1.15×10¹⁹ | 2.4484 | −3.4834 | −4.2821 | 5.3446 | 6.4737 | 8.0559 |
| −0.080 | 2.46×10¹⁹ | 5.2358 | −7.4483 | −9.1563 | 11.4276 | 13.8420 | 17.2248 |
| −0.060 | 5.21×10¹⁹ | 11.0291 | −15.6859 | −19.2839 | 24.0650 | 29.1509 | 36.2732 |

Between those rows, the 1.0×10¹⁷ holes per cm³ of a net doping of 10¹⁷ have this σ/τ, in the same unit:

```
    0.021432    -0.030495    -0.037487
   -0.030495     0.046790     0.056673
   -0.037487     0.056673     0.070526
```

Dividing by ne²/mₑ = 0.2818, also in that unit, gives 1/m in 1/mₑ:

```
    0.07605    -0.10821    -0.13302
   -0.10821     0.16604     0.20111
   -0.13302     0.20111     0.25026
```

Its principal masses are 2.1 along [0 1 1], over 30 along (0.92, 0.19, 0.35) and over 30 along (0.07, 0.79, −0.61). The conductivity mass of grains side by side is their harmonic mean, 6.09 mₑ. The Fermi level lies 0.223 eV from the edge, inside the gap, where one parabolic band of free electrons would hold 4.54×10¹⁵ per cm³. The density-of-states mass is therefore (1.00×10¹⁷/4.54×10¹⁵)^(2/3) = 7.86 mₑ.

With four different tenths of the k-points left out of the fit, though never the two at the edges, the conductivity mass is 5.901, 5.939, 6.062 and 5.945. Its largest change, 0.19 mₑ, is taken as the error from the sampling.

For electrons at 300 K, BoltzTraP2 returned these densities and conductivities, with σ/τ in 10¹⁶ S/(m s):

| Fermi level into the band (eV) | Electrons per cm³ | xx | xy | xz | yy | yz | zz |
| --- | --- | --- | --- | --- | --- | --- | --- |
| −0.288 | 1.31×10¹⁶ | 0.0010 | −0.0002 | −0.0002 | 0.0005 | 0.0001 | 0.0008 |
| −0.268 | 2.85×10¹⁶ | 0.0022 | −0.0003 | −0.0004 | 0.0011 | 0.0001 | 0.0018 |
| −0.248 | 6.18×10¹⁶ | 0.0048 | −0.0007 | −0.0010 | 0.0024 | 0.0003 | 0.0039 |
| −0.228 | 1.34×10¹⁷ | 0.0104 | −0.0016 | −0.0021 | 0.0053 | 0.0006 | 0.0085 |
| −0.208 | 2.90×10¹⁷ | 0.0226 | −0.0035 | −0.0045 | 0.0114 | 0.0013 | 0.0184 |
| −0.188 | 6.29×10¹⁷ | 0.0489 | −0.0076 | −0.0098 | 0.0247 | 0.0028 | 0.0399 |
| −0.168 | 1.36×10¹⁸ | 0.1060 | −0.0165 | −0.0213 | 0.0535 | 0.0062 | 0.0864 |
| −0.148 | 2.95×10¹⁸ | 0.2295 | −0.0358 | −0.0461 | 0.1157 | 0.0134 | 0.1870 |
| −0.128 | 6.39×10¹⁸ | 0.4962 | −0.0774 | −0.0997 | 0.2502 | 0.0291 | 0.4046 |
| −0.108 | 1.38×10¹⁹ | 1.0696 | −0.1670 | −0.2154 | 0.5394 | 0.0634 | 0.8732 |
| −0.088 | 2.98×10¹⁹ | 2.2906 | −0.3579 | −0.4629 | 1.1555 | 0.1390 | 1.8751 |
| −0.068 | 6.36×10¹⁹ | 4.8390 | −0.7574 | −0.9860 | 2.4430 | 0.3081 | 3.9843 |

Between those rows, the 1.0×10¹⁷ electrons per cm³ of a net doping of 10¹⁷ have this σ/τ, in the same unit:

```
    0.007784    -0.001214    -0.001562
   -0.001214     0.003925     0.000452
   -0.001562     0.000452     0.006340
```

Dividing by ne²/mₑ = 0.2818, also in that unit, gives 1/m in 1/mₑ:

```
    0.02762    -0.00431    -0.00554
   -0.00431     0.01393     0.00160
   -0.00554     0.00160     0.02250
```

Its principal masses are over 30 along [2 −1 −2], over 30 along (0.49, −0.14, 0.86) and over 30 along (0.28, 0.96, 0.00). The conductivity mass of grains side by side is their harmonic mean, 46.8 mₑ, which says only that the band is flat and its carriers are localised. The Fermi level lies 0.235 eV from the edge, inside the gap, where one parabolic band of free electrons would hold 2.78×10¹⁵ per cm³. The density-of-states mass is therefore (1.00×10¹⁷/2.78×10¹⁵)^(2/3) = 10.9 mₑ.

With four different tenths of the k-points left out of the fit, though never the two at the edges, the conductivity mass is 46.88, 46.98, 46.93 and 46.73. Its largest change, 0.14 mₑ, is taken as the error from the sampling. BoltzTraP2's four fits and sums, for both carriers, took 30 s on 4 CPUs (AMD EPYC).

Hotter carriers reach further from the edge, where a band is no longer a parabola and other valleys begin:

| Carriers | T (K) | Lightest | Middle | Heaviest | Conductivity mass | Density-of-states mass |
| --- | --- | --- | --- | --- | --- | --- |
| holes | 300 | 2.06 | over 30 | over 30 | 6.09 | 7.86 |
| holes | 600 | 3.60 | over 30 | over 30 | 10.6 | 6.79 |
| holes | 900 | 5.54 | over 30 | over 30 | 16.1 | 6.29 |
| electrons | 300 | over 30 | over 30 | over 30 | over 30 | 10.9 |
| electrons | 600 | over 30 | over 30 | over 30 | over 30 | 9.20 |
| electrons | 900 | over 30 | over 30 | over 30 | over 30 | 7.85 |

### Polarons

A carrier in a polar crystal polarises the ions round it, and drags that cloud along. The coupling comes from the gap between the electronic permittivity ε∞ and the static one ε₀, which were calculated with the infrared response:

```
    6.574    -0.328    -0.464
   -0.328     6.057     1.078
   -0.464     1.078     6.249
```

```
   15.665    -0.404    -0.129
   -0.404    13.245     0.138
   -0.129     0.138    11.353
```

For long waves along x, y and z the longitudinal modes are the zeros of ε(ω), and each contributes a part of 1/ε∞ − 1/ε₀, here divided by three for the mean over the directions. The strongest are:

| Wave along | Energy (meV) | Frequency (THz) | Part of 1/ε∞ − 1/ε₀ |
| --- | --- | --- | --- |
| x | 88.9 | 21.50 | 0.0040 |
| x | 77.1 | 18.63 | 0.0023 |
| y | 81.4 | 19.67 | 0.0019 |
| y | 128.2 | 31.00 | 0.0017 |
| y | 82.5 | 19.94 | 0.0015 |
| x | 78.4 | 18.97 | 0.0015 |
| x | 78.7 | 19.04 | 0.0015 |
| x | 81.9 | 19.81 | 0.0014 |
| x | 18.4 | 4.46 | 0.0014 |
| y | 130.5 | 31.55 | 0.0014 |
| x | 47.6 | 11.50 | 0.0012 |
| z | 76.3 | 18.44 | 0.0011 |
| z | 72.4 | 17.52 | 0.0011 |
| z | 73.5 | 17.78 | 0.0011 |
| y | 81.5 | 19.70 | 0.0009 |
| x | 126.9 | 30.69 | 0.0009 |
| z | 73.1 | 17.67 | 0.0008 |
| z | 12.3 | 2.99 | 0.0008 |
| y | 141.7 | 34.27 | 0.0008 |
| x | 59.3 | 14.35 | 0.0008 |
| y | 75.7 | 18.31 | 0.0007 |
| y | 70.2 | 16.97 | 0.0007 |
| y | 80.6 | 19.49 | 0.0007 |
| y | 12.2 | 2.96 | 0.0007 |
| z | 150.2 | 36.33 | 0.0007 |
| x | 36.4 | 8.79 | 0.0007 |
| z | 75.8 | 18.33 | 0.0006 |
| z | 80.5 | 19.46 | 0.0006 |
| x | 51.5 | 12.45 | 0.0006 |
| y | 87.5 | 21.15 | 0.0006 |

All of them add up to 0.0833. They are replaced by the one phonon that a slow carrier would absorb as often, which is 47.4 meV at 300 K.

The electrons have a mass over 30, so they are localised already, and the models of a polaron and a hydrogen-like dopant don't apply to them.

For holes, with their conductivity mass at 300 K, Fröhlich's coupling is α = (1/ε∞ − 1/ε₀) √(m Ry/ħω) = 0.0833 × √(6.09 × 13.606/0.0474) = 3.48. Feynman's model ties the carrier by a spring to a second particle that stands for the cloud, and chooses its two frequencies v and w, in units of ω, to make the energy least. At 0 K they are 3.53 and 2.47, which binds the polaron by 174 meV. At 300 K the free energy is least for 5.50 and 3.25. The length √(ħ/mω) is 5.1 Å, so the radius is 5.1 × √(3v/(2(v² − w²))) = 3.3 Å. That is under 5 Å, no more than a few bonds, so the continuum fails: its binding isn't to be believed, and its mass and mobility aren't given. Such a carrier is likely to trap itself on one site and move by hopping.

| Carriers | T (K) | Phonon (meV) | α | v | w | Radius (Å) |
| --- | --- | --- | --- | --- | --- | --- |
| holes | 300 | 47.4 | 3.48 | 5.50 | 3.25 | 3.3 |
| holes | 600 | 51.4 | 3.35 | 8.52 | 5.78 | 2.8 |
| holes | 900 | 52.1 | 3.32 | 11.82 | 8.63 | 2.6 |

The model takes one round, parabolic band, with its mass at 300 K in every row, and one phonon, and leaves out the short-range pull of the lattice, which can trap a carrier even where the radius is large.

### The undoped crystal, and its dopants

A band holds carriers as N = 2(m kT/2πħ²)^(3/2) levels at its edge would, with m the density-of-states mass above. Heat then excites nᵢ = √(N_c N_v) exp(−E_g/2kT) of each kind. The gap is 0.718 eV, as these bands have it, and is kept at its value for atoms at rest.

| T (K) | N_c (per cm³) | N_v (per cm³) | E_g/2kT | nᵢ (per cm³) | Fermi level above the valence top (eV) |
| --- | --- | --- | --- | --- | --- |
| 300 | 9.02×10²⁰ | 5.53×10²⁰ | 13.89 | 6.59×10¹⁴ | 0.353 |
| 600 | 1.98×10²¹ | 1.26×10²¹ | 6.94 | 1.52×10¹⁸ | 0.347 |
| 900 | 2.87×10²¹ | 2.05×10²¹ | 4.63 | 2.37×10¹⁹ | 0.346 |

A singly charged acceptor that kept the band's shape would hold one of its holes as a hydrogen atom does. With the mean static permittivity of 13.42, it is bound by 13.606 eV × 6.09/13.42² = 460 meV, at a radius of 0.529 Å × 13.42/6.09 = 1.2 Å. That is under 5 Å, too small for this picture, so the real level depends on the dopant and is likely to be deep.

### Limits

A mass's error bar is its largest change when a tenth of the k-points is left out of the fit. That covers the sampling alone, and not the functional or the model. Spin–orbit coupling is left out of F2-1, though heavy elements make up much of a band edge in the run that relaxed the cell, so that side's mass is uncertain. Any open shell's filling is the one in which the run settled, and wasn't compared with others. No Boltzmann mobility is given. Moments that heat has disordered would scatter the carriers and change their bands, which this calculation leaves out. Whether the crystal can be doped is a question for its defects.

## The gap against temperature of CrGaPRu3O9 in polymorph F2

Structure: F2-1 (P1), 60 atoms, which stands for 97% of the polymorph's weight at 300 K; these results are for that ordering alone
Spins: collinear, with opposed sublattices (Cr↑, Cr↑, Cr↓, Cr↓, Ru↓, Ru↓), held fully ordered at every temperature; U − J: Cr 2.3 eV, Ru 1.2 eV, from the calculation of the Hubbard U

Atoms move even at 0 K, and that moves the band edges. The shift is found here by freezing the motion. In a supercell every phonon is given its root mean square amplitude at a temperature, with a random sign, and DFT gives the levels of that one arrangement. Each pattern of signs is calculated forward and reversed, which cancels every term that is odd in the displacements, and several patterns show how much is left of the cross terms between modes. The same signs serve at every temperature. Freezing the atoms is sound between levels that lie far more than a phonon's energy apart, and is rough for closer ones.

The levels are from VASP with r²SCAN+rVV10+U at a cutoff of 500 eV. The density is summed at the one wave vector (¼, ¼, ¼) of the supercell, which can split degenerate levels a little, and the wave vectors of the band edges are added with no weight. The weighted point alone sets the Fermi level, so the occupations that VASP prints at the others mean nothing, and the edges are found by counting bands. Only differences from the same supercell at rest are used. A single edge's shift is measured from the cell's mean electrostatic potential, and only the gap's is free of that reference.

### The magnetic state

The crystal's own cell was first run in r²SCAN+rVV10+U with its moment free, at 600 eV and on a 3×3×3 mesh. VASP's last line, and its levels at the edges, were:

```
   1 F= -.72806305E+03 E0= -.72806305E+03  d E =-.542043E-13  mag=    -3.9999
 spin component 1
 k-point     2 :       0.3333    0.0000    0.0000
  band No.  band energies     occupation
    265       7.4341      1.00000
    266       7.5841      1.00000
    267       8.3680      0.00000
    268       8.3951      0.00000
 spin component 1
 k-point    10 :       0.3333    0.3333    0.3333
  band No.  band energies     occupation
    265       7.4012      1.00000
    266       7.5188      1.00000
    267       8.3359      0.00000
    268       8.3948      0.00000
```

The moments within the atoms' spheres, in μB, are +2.37 on Cr, +2.37 on Cr, −2.38 on Cr, −2.38 on Cr, +0.28 on Ru, −0.22 on Ru, −0.15 on Ru, −0.12 on Ru, −0.88 on Ru, −0.26 on Ru, +0.17 on Ru, −0.14 on Ru, −0.25 on Ru, −0.08 on Ru, −0.82 on Ru and −0.30 on Ru, and the gap is 0.752 eV. Every supercell that is shown ends with this cell's net moment, −4 μB for each cell in it, and takes these edges' wave vectors. The supercells' energies can't be compared with this one, as their cutoff and wave vectors differ.

### The supercells and their phonons

A displaced supercell samples only the phonons whose waves fit it, so it should be wide in every direction. Among the multiples of the cell of its size, the roundest was taken. There is no smaller one to check it against.

| Supercell | Atoms | Rows, in the cell's vectors | Lengths (Å) | Volume (Å³) |
| --- | --- | --- | --- | --- |
| Main | 60 | 1 0 0; 0 1 0; 0 0 1 | 8.58, 8.94, 9.12 | 639 |

The phonons come from PET-MAD, a potential learned from r²SCAN, which is the one meant here unless another is named, by displacements of 0.02 Å at DFT's lattice. Its atoms were first relaxed, and moved by at most 0.217 Å. The modes are then laid on DFT's own positions. All of that took 504 s of wall time on 16 virtual x86-64 CPUs (Intel(R) Xeon(R) Processor @ 2.80GHz), loading included. The main supercell has 177 modes besides the translations, all real. Their frequencies in THz are:

```
2.44 2.56 2.87 3.15 3.19 3.25 3.35 3.48 3.51 3.62 3.75 3.82 3.89 4.11 4.17 4.27
4.35 4.42 4.58 4.66 4.72 4.81 4.89 4.92 4.97 5.20 5.22 5.33 5.42 5.45 5.55 5.56
5.75 5.78 5.98 6.05 6.12 6.19 6.25 6.36 6.38 6.48 6.56 6.66 6.80 6.91 6.94 7.00
7.06 7.20 7.33 7.41 7.43 7.62 7.69 7.76 7.81 7.92 7.93 8.11 8.18 8.25 8.27 8.38
8.47 8.56 8.59 8.63 8.79 8.97 9.15 9.25 9.46 9.55 9.65 9.78 9.87 9.93 9.98 10.09
10.18 10.36 10.52 10.68 10.95 11.23 11.35 11.51 11.67 11.70 11.78 12.09 12.14 12.24 12.32 12.42
12.52 12.54 12.69 12.80 12.96 13.04 13.08 13.21 13.32 13.40 13.44 13.58 13.66 13.79 13.82 13.87
13.95 14.08 14.10 14.17 14.27 14.48 14.51 14.68 14.87 15.03 15.09 15.15 15.25 15.37 15.56 15.63
15.69 15.71 15.83 15.98 16.11 16.20 16.32 16.35 16.56 16.66 16.69 16.70 17.09 17.33 17.41 17.62
17.78 17.89 17.99 18.11 18.24 18.41 18.53 18.72 18.96 19.16 19.51 20.69 21.01 21.20 21.42 21.98
23.31 25.50 25.72 27.61 27.67 27.71 28.23 28.45 28.52 28.60 28.66 30.55 30.98 32.00 32.35 35.18
35.53
```

A mode of angular frequency ω has the mean square amplitude σ² = (ħ/2ω) coth(ħω/2kT), in coordinates weighted by the square root of the mass. Summed over the modes, that gives each element's root mean square displacement along one axis, in pm:

| T (K) | O | P | Cr | Ga | Ru |
| --- | --- | --- | --- | --- | --- |
| 0 | 5.2 | 3.7 | 3.7 | 3.7 | 2.9 |
| 75 | 5.4 | 3.8 | 3.8 | 4.1 | 3.0 |
| 150 | 5.8 | 4.2 | 4.4 | 5.0 | 3.6 |
| 300 | 7.1 | 5.2 | 5.6 | 6.7 | 4.7 |
| 600 | 9.4 | 7.0 | 7.8 | 9.3 | 6.5 |

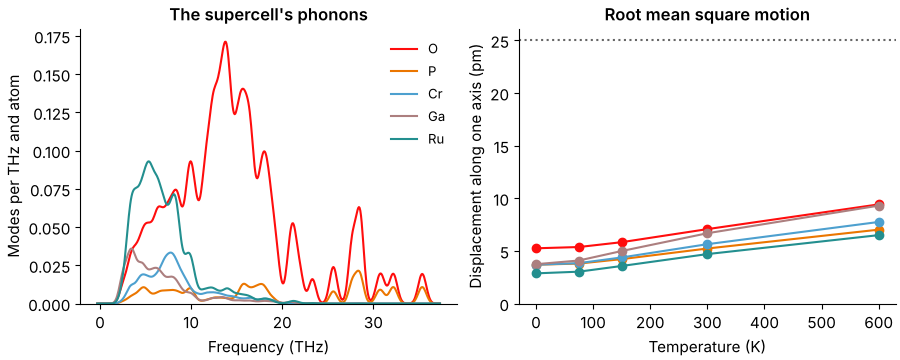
The phonons from which the supercell of 60 atoms is displaced, divided among the elements by their shares of each mode's kinetic energy (left), and each element's harmonic motion (right). Temperatures at which any element passes the dotted line aren't used.

Harmonic motion is taken as a guide only up to 25 pm, and the supercells are displaced as at 0, 300 and 600 K.

### The main supercell, of 60 atoms

At rest its 536 electrons fill 266 and 270 bands in the two spins. VASP's settings, its cycles and its levels round the gap were:

```
ENCUT = 500
EDIFF = 1.8e-05
NBANDS = 324
ISMEAR = 0
SIGMA = 0.02
ISPIN = 2
NUPDOWN = -4
LDAU = True
LDAUL = -1 -1 2 -1 2
LDAUU = 0.0 0.0 2.3 0.0 1.2
METAGGA = R2SCAN
LUSE_VDW = True
BPARAM = 11.95
CPARAM = 0.0093
ISYM = -1
```

```
       N       E                     dE             d eps       ncg     rms          rms(c)
DAV:   1     0.110335446489E+05    0.11034E+05   -0.27031E+05  4215   0.209E+03
DAV:   2     0.113676793898E+04   -0.98968E+04   -0.95591E+04  4110   0.109E+03
DAV:   3    -0.719271027178E+03   -0.18560E+04   -0.17271E+04  6920   0.428E+02
DAV:   4    -0.983562684257E+03   -0.26429E+03   -0.24842E+03  7780   0.242E+02
DAV:   5    -0.102761328994E+04   -0.44051E+02   -0.41073E+02  7800   0.741E+01
DAV:   6    -0.103980041128E+04   -0.12187E+02   -0.11238E+02  7780   0.380E+01    0.733E+01
DAV:   7    -0.724664190472E+03    0.31514E+03   -0.26882E+02  6740   0.826E+01    0.435E+01
DAV:   8    -0.723096030044E+03    0.15682E+01   -0.12125E+02  7340   0.505E+01    0.394E+01
DAV:   9    -0.721813192910E+03    0.12828E+01   -0.42825E+01  7280   0.277E+01    0.247E+01
DAV:  10    -0.724217041443E+03   -0.24038E+01   -0.80436E+00  7340   0.140E+01    0.203E+01
DAV:  11    -0.726115017408E+03   -0.18980E+01   -0.26967E+00  7340   0.104E+01    0.144E+01
DAV:  12    -0.727315657129E+03   -0.12006E+01   -0.26671E+00  7260   0.102E+01    0.675E+00
DAV:  13    -0.727713658156E+03   -0.39800E+00   -0.81475E-01  7310   0.541E+00    0.358E+00
DAV:  14    -0.727893869107E+03   -0.18021E+00   -0.32039E-01  7540   0.415E+00    0.161E+00
DAV:  15    -0.727905764375E+03   -0.11895E-01   -0.65902E-02  7340   0.146E+00    0.117E+00
DAV:  16    -0.727906148731E+03   -0.38436E-03   -0.22113E-02  7620   0.114E+00    0.953E-01
DAV:  17    -0.727907428715E+03   -0.12800E-02   -0.13092E-02  7470   0.989E-01    0.671E-01
DAV:  18    -0.727908507516E+03   -0.10788E-02   -0.86501E-03  7610   0.612E-01    0.325E-01
DAV:  19    -0.727909323042E+03   -0.81553E-03   -0.44003E-03  7400   0.316E-01    0.223E-01
DAV:  20    -0.727909583094E+03   -0.26005E-03   -0.16671E-03  7460   0.162E-01    0.204E-01
DAV:  21    -0.727909723063E+03   -0.13997E-03   -0.90236E-04  6740   0.123E-01    0.172E-01
DAV:  22    -0.727909878398E+03   -0.15534E-03   -0.11244E-03  6730   0.140E-01    0.700E-02
DAV:  23    -0.727910039046E+03   -0.16065E-03   -0.57546E-04  6930   0.988E-02    0.657E-02
DAV:  24    -0.727910055393E+03   -0.16346E-04   -0.28715E-04  5850   0.612E-02    0.407E-02
DAV:  25    -0.727910082015E+03   -0.26622E-04   -0.27345E-04  5680   0.620E-02    0.280E-02
DAV:  26    -0.727910099311E+03   -0.17296E-04   -0.12987E-04  4450   0.448E-02
   1 F= -.72791010E+03 E0= -.72791010E+03  d E =-.541632E-28  mag=    -3.9994
```

```
 spin component 1
 k-point     2 :       0.3333    0.0000    0.0000
  band No.  band energies     occupation
    261       7.0475      1.00000
    262       7.0748      1.00000
    263       7.1910      1.00000
    264       7.3435      1.00000
    265       7.4361      1.00000
    266       7.5855      1.00000
    267       8.3722      0.00000
    268       8.3971      0.00000
    269       8.5395      0.00000
    270       8.6136      0.00000
    271       8.8566      0.00000
    272       8.8848      0.00000
 spin component 1
 k-point     3 :       0.3333    0.3333    0.3333
  band No.  band energies     occupation
    261       7.0356      1.00000
    262       7.1241      1.00000
    263       7.2587      1.00000
    264       7.3411      1.00000
    265       7.4028      1.00000
    266       7.5209      1.00000
    267       8.3398      0.00000
    268       8.3968      0.00000
    269       8.5819      0.00000
    270       8.6190      0.00000
    271       8.8365      0.00000
    272       8.8817      0.00000
```

In the supercell's zone the valence edge lies at (0.333, 0, 0) in spin 1, and the conduction edge at (0.333, 0.333, 0.333) in spin 1 (the other spin's is within 10 meV). The gap at rest is 8.3398 − 7.5855 = 0.7543 eV, the energy is −727.9101 eV, and the root mean square force 0.086 eV/Å.

Vibrations mix levels that are closer than a phonon's energy, which here reaches 147 meV. So each edge is followed as the mean of a group of levels, cut off at the widest spacing that starts within 100 meV of the edge and ends beyond 35 meV. That is one level for the valence edge, at 7.5855 eV, and the mean of 2 levels within 0.057 eV for the conduction edge, at 8.3683 eV. Their separation at rest is 0.7828 eV, and its change is taken as the gap's shift.

#### Main supercell at 0 K

Pattern 1, forward: 27 cycles, energy −725.1067 eV, root mean square force 1.047 eV/Å.

```
 spin component 1
 k-point     2 :       0.3333    0.0000    0.0000
  band No.  band energies     occupation
    261       7.0289      1.00000
    262       7.0740      1.00000
    263       7.1343      1.00000
    264       7.2878      1.00000
    265       7.4713      1.00000
    266       7.6040      1.00000
    267       8.2782      0.00000
    268       8.4140      0.00000
    269       8.5213      0.00000
    270       8.6380      0.00000
    271       8.8147      0.00000
    272       8.8705      0.00000
 spin component 1
 k-point     3 :       0.3333    0.3333    0.3333
  band No.  band energies     occupation
    261       7.0257      1.00000
    262       7.1045      1.00000
    263       7.1936      1.00000
    264       7.2672      1.00000
    265       7.4320      1.00000
    266       7.5535      1.00000
    267       8.2809      0.00000
    268       8.3833      0.00000
    269       8.5476      0.00000
    270       8.6600      0.00000
    271       8.8185      0.00000
    272       8.8608      0.00000
```

Pattern 1, reversed: 28 cycles, energy −725.1019 eV, root mean square force 1.057 eV/Å.

```
 spin component 1
 k-point     2 :       0.3333    0.0000    0.0000
  band No.  band energies     occupation
    261       7.1960      1.00000
    262       7.2257      1.00000
    263       7.2940      1.00000
    264       7.4212      1.00000
    265       7.5305      1.00000
    266       7.6538      0.99991
    267       8.3605      0.00000
    268       8.4793      0.00000
    269       8.5786      0.00000
    270       8.7241      0.00000
    271       8.8464      0.00000
    272       8.9514      0.00000
 spin component 1
 k-point     3 :       0.3333    0.3333    0.3333
  band No.  band energies     occupation
    261       7.2073      1.00000
    262       7.2378      1.00000
    263       7.3187      1.00000
    264       7.4332      1.00000
    265       7.4878      1.00000
    266       7.6140      1.00000
    267       8.3269      0.00000
    268       8.4794      0.00000
    269       8.6118      0.00000
    270       8.7283      0.00000
    271       8.8342      0.00000
    272       8.9339      0.00000
```

Pattern 2, forward: 30 cycles, energy −725.1698 eV, root mean square force 1.066 eV/Å.

```
 spin component 1
 k-point     2 :       0.3333    0.0000    0.0000
  band No.  band energies     occupation
    261       7.0670      1.00000
    262       7.1640      1.00000
    263       7.2339      1.00000
    264       7.3905      1.00000
    265       7.5744      1.00000
    266       7.6700      1.00000
    267       8.2758      0.00000
    268       8.4335      0.00000
    269       8.4708      0.00000
    270       8.6382      0.00000
    271       8.8055      0.00000
    272       8.8771      0.00000
 spin component 1
 k-point     3 :       0.3333    0.3333    0.3333
  band No.  band energies     occupation
    261       7.1001      1.00000
    262       7.2150      1.00000
    263       7.2672      1.00000
    264       7.3615      1.00000
    265       7.5097      1.00000
    266       7.6527      1.00000
    267       8.2620      0.00000
    268       8.4150      0.00000
    269       8.4956      0.00000
    270       8.6541      0.00000
    271       8.7986      0.00000
    272       8.8729      0.00000
```

Pattern 2, reversed: 29 cycles, energy −725.2569 eV, root mean square force 1.116 eV/Å.

```
 spin component 1
 k-point     2 :       0.3333    0.0000    0.0000
  band No.  band energies     occupation
    261       7.1037      1.00000
    262       7.1551      1.00000
    263       7.2328      1.00000
    264       7.2956      1.00000
    265       7.3981      1.00000
    266       7.6392      1.00000
    267       8.2391      0.00000
    268       8.5261      0.00000
    269       8.5660      0.00000
    270       8.7038      0.00000
    271       8.8512      0.00000
    272       8.8708      0.00000
 spin component 1
 k-point     3 :       0.3333    0.3333    0.3333
  band No.  band energies     occupation
    261       7.1197      1.00000
    262       7.1630      1.00000
    263       7.2245      1.00000
    264       7.3425      1.00000
    265       7.4116      1.00000
    266       7.5583      1.00000
    267       8.2262      0.00000
    268       8.5398      0.00000
    269       8.5926      0.00000
    270       8.6839      0.00000
    271       8.8414      0.00000
    272       8.8761      0.00000
```

Pattern 3, forward: 28 cycles, energy −725.3036 eV, root mean square force 0.989 eV/Å.

```
 spin component 1
 k-point     2 :       0.3333    0.0000    0.0000
  band No.  band energies     occupation
    261       7.0763      1.00000
    262       7.1135      1.00000
    263       7.1265      1.00000
    264       7.3524      1.00000
    265       7.4863      1.00000
    266       7.6247      1.00000
    267       8.2986      0.00000
    268       8.3507      0.00000
    269       8.4936      0.00000
    270       8.6307      0.00000
    271       8.8726      0.00000
    272       8.9405      0.00000
 spin component 1
 k-point     3 :       0.3333    0.3333    0.3333
  band No.  band energies     occupation
    261       7.0561      1.00000
    262       7.1300      1.00000
    263       7.2450      1.00000
    264       7.3445      1.00000
    265       7.4538      1.00000
    266       7.5793      1.00000
    267       8.2644      0.00000
    268       8.3450      0.00000
    269       8.5209      0.00000
    270       8.6361      0.00000
    271       8.8721      0.00000
    272       8.9233      0.00000
```

Pattern 3, reversed: 29 cycles, energy −725.2317 eV, root mean square force 1.067 eV/Å.

```
 spin component 1
 k-point     2 :       0.3333    0.0000    0.0000
  band No.  band energies     occupation
    261       7.1540      1.00000
    262       7.2162      1.00000
    263       7.2560      1.00000
    264       7.3277      1.00000
    265       7.5065      1.00000
    266       7.6096      1.00000
    267       8.4152      0.00000
    268       8.4543      0.00000
    269       8.5509      0.00000
    270       8.6482      0.00000
    271       8.7847      0.00000
    272       8.8988      0.00000
 spin component 1
 k-point     3 :       0.3333    0.3333    0.3333
  band No.  band energies     occupation
    261       7.1350      1.00000
    262       7.2124      1.00000
    263       7.2238      1.00000
    264       7.4044      1.00000
    265       7.4871      1.00000
    266       7.5404      1.00000
    267       8.4034      0.00000
    268       8.4446      0.00000
    269       8.5940      0.00000
    270       8.6643      0.00000
    271       8.7679      0.00000
    272       8.8919      0.00000
```

| Pattern | Separation, forward (eV) | Reversed (eV) | Their mean (eV) | Less that at rest (meV) | Valence edge's shift (meV) | Conduction edge's shift (meV) |
| --- | --- | --- | --- | --- | --- | --- |
| 1 | 0.7281 | 0.7493 | 0.7387 | −44.1 | +43.4 | −0.7 |
| 2 | 0.6685 | 0.7438 | 0.7061 | −76.7 | +69.1 | −7.6 |
| 3 | 0.6800 | 0.8144 | 0.7472 | −35.6 | +31.7 | −4.0 |

The mean shift of the gap is −52.1 meV, with a standard error of 12.5 meV over the 3 patterns.

#### Main supercell at 300 K

Pattern 1, forward: 25 cycles, energy −723.9115 eV, root mean square force 1.136 eV/Å.

```
 spin component 1
 k-point     2 :       0.3333    0.0000    0.0000
  band No.  band energies     occupation
    261       7.0298      1.00000
    262       7.0939      1.00000
    263       7.1567      1.00000
    264       7.3058      1.00000
    265       7.4990      1.00000
    266       7.6102      1.00000
    267       8.2663      0.00000
    268       8.4458      0.00000
    269       8.5565      0.00000
    270       8.6491      0.00000
    271       8.8151      0.00000
    272       8.8397      0.00000
 spin component 1
 k-point     3 :       0.3333    0.3333    0.3333
  band No.  band energies     occupation
    261       7.0484      1.00000
    262       7.1082      1.00000
    263       7.2148      1.00000
    264       7.2824      1.00000
    265       7.4443      1.00000
    266       7.5760      1.00000
    267       8.2757      0.00000
    268       8.4065      0.00000
    269       8.5837      0.00000
    270       8.6704      0.00000
    271       8.8255      0.00000
    272       8.8532      0.00000
```

Pattern 1, reversed: 28 cycles, energy −723.9115 eV, root mean square force 1.181 eV/Å.

```
 spin component 1
 k-point     2 :       0.3333    0.0000    0.0000
  band No.  band energies     occupation
    261       7.2352      1.00000
    262       7.2737      1.00000
    263       7.3425      1.00000
    264       7.4543      1.00000
    265       7.5512      1.00000
    266       7.6922      1.00000
    267       8.3697      0.00000
    268       8.4679      0.00000
    269       8.6037      0.00000
    270       8.7669      0.00000
    271       8.8460      0.00000
    272       8.9656      0.00000
 spin component 1
 k-point     3 :       0.3333    0.3333    0.3333
  band No.  band energies     occupation
    261       7.2487      1.00000
    262       7.2777      1.00000
    263       7.3606      1.00000
    264       7.4596      1.00000
    265       7.5063      1.00000
    266       7.6554      1.00000
    267       8.3353      0.00000
    268       8.4731      0.00000
    269       8.6294      0.00000
    270       8.7641      0.00000
    271       8.8352      0.00000
    272       8.9394      0.00000
```

Pattern 2, forward: 47 cycles, energy −724.0282 eV, root mean square force 1.188 eV/Å.

```
 spin component 1
 k-point     2 :       0.3333    0.0000    0.0000
  band No.  band energies     occupation
    261       7.0957      1.00000
    262       7.1953      1.00000
    263       7.2537      1.00000
    264       7.3913      1.00000
    265       7.6191      1.00000
    266       7.7216      1.00000
    267       8.2608      0.00000
    268       8.4113      0.00000
    269       8.4562      0.00000
    270       8.6485      0.00000
    271       8.7638      0.00000
    272       8.8465      0.00000
 spin component 1
 k-point     3 :       0.3333    0.3333    0.3333
  band No.  band energies     occupation
    261       7.1322      1.00000
    262       7.2359      1.00000
    263       7.2820      1.00000
    264       7.3643      1.00000
    265       7.5395      1.00000
    266       7.7225      1.00000
    267       8.2513      0.00000
    268       8.3993      0.00000
    269       8.4705      0.00000
    270       8.6623      0.00000
    271       8.7635      0.00000
    272       8.8342      0.00000
```

Pattern 2, reversed: 31 cycles, energy −724.1377 eV, root mean square force 1.239 eV/Å.

```
 spin component 1
 k-point     2 :       0.3333    0.0000    0.0000
  band No.  band energies     occupation
    261       7.1214      1.00000
    262       7.1980      1.00000
    263       7.2602      1.00000
    264       7.2996      1.00000
    265       7.4031      1.00000
    266       7.6925      1.00000
    267       8.1950      0.00000
    268       8.5282      0.00000
    269       8.5911      0.00000
    270       8.7105      0.00000
    271       8.8563      0.00000
    272       8.8800      0.00000
 spin component 1
 k-point     3 :       0.3333    0.3333    0.3333
  band No.  band energies     occupation
    261       7.1359      1.00000
    262       7.1674      1.00000
    263       7.2465      1.00000
    264       7.3499      1.00000
    265       7.4423      1.00000
    266       7.6124      1.00000
    267       8.1876      0.00000
    268       8.5434      0.00000
    269       8.6193      0.00000
    270       8.6821      0.00000
    271       8.8480      0.00000
    272       8.8903      0.00000
```

Pattern 3, forward: 30 cycles, energy −724.1882 eV, root mean square force 1.091 eV/Å.

```
 spin component 1
 k-point     2 :       0.3333    0.0000    0.0000
  band No.  band energies     occupation
    261       7.1010      1.00000
    262       7.1228      1.00000
    263       7.1613      1.00000
    264       7.3533      1.00000
    265       7.5390      1.00000
    266       7.6590      0.99999
    267       8.2840      0.00000
    268       8.3429      0.00000
    269       8.4855      0.00000
    270       8.6799      0.00000
    271       8.8592      0.00000
    272       8.9299      0.00000
 spin component 1
 k-point     3 :       0.3333    0.3333    0.3333
  band No.  band energies     occupation
    261       7.0725      1.00000
    262       7.1491      1.00000
    263       7.2693      1.00000
    264       7.3451      1.00000
    265       7.5084      1.00000
    266       7.6200      1.00000
    267       8.2515      0.00000
    268       8.3390      0.00000
    269       8.5071      0.00000
    270       8.6834      0.00000
    271       8.8627      0.00000
    272       8.9387      0.00000
```

Pattern 3, reversed: 29 cycles, energy −724.1613 eV, root mean square force 1.165 eV/Å.

```
 spin component 1
 k-point     2 :       0.3333    0.0000    0.0000
  band No.  band energies     occupation
    261       7.1582      1.00000
    262       7.2185      1.00000
    263       7.2683      1.00000
    264       7.3547      1.00000
    265       7.5200      1.00000
    266       7.6319      1.00000
    267       8.3949      0.00000
    268       8.4284      0.00000
    269       8.5484      0.00000
    270       8.6721      0.00000
    271       8.7207      0.00000
    272       8.9077      0.00000
 spin component 1
 k-point     3 :       0.3333    0.3333    0.3333
  band No.  band energies     occupation
    261       7.1538      1.00000
    262       7.1774      1.00000
    263       7.2564      1.00000
    264       7.4043      1.00000
    265       7.5231      1.00000
    266       7.5689      1.00000
    267       8.3874      0.00000
    268       8.4246      0.00000
    269       8.5843      0.00000
    270       8.6718      0.00000
    271       8.7252      0.00000
    272       8.8953      0.00000
```

| Pattern | Separation, forward (eV) | Reversed (eV) | Their mean (eV) | Less that at rest (meV) | Valence edge's shift (meV) | Conduction edge's shift (meV) |
| --- | --- | --- | --- | --- | --- | --- |
| 1 | 0.7309 | 0.7120 | 0.7215 | −61.4 | +65.7 | +4.3 |
| 2 | 0.6037 | 0.6730 | 0.6384 | −144.5 | +121.6 | −22.9 |
| 3 | 0.6362 | 0.7741 | 0.7052 | −77.6 | +60.0 | −17.7 |

The mean shift of the gap is −94.5 meV, with a standard error of 25.4 meV over the 3 patterns.

#### Main supercell at 600 K

Pattern 1, forward: 28 cycles, energy −721.3199 eV, root mean square force 1.380 eV/Å.

```
 spin component 1
 k-point     2 :       0.3333    0.0000    0.0000
  band No.  band energies     occupation
    261       7.0281      1.00000
    262       7.1255      1.00000
    263       7.2113      1.00000
    264       7.3316      1.00000
    265       7.5352      1.00000
    266       7.6363      1.00000
    267       8.2464      0.00000
    268       8.4758      0.00000
    269       8.5880      0.00000
    270       8.6649      0.00000
    271       8.7906      0.00000
    272       8.8044      0.00000
 spin component 1
 k-point     3 :       0.3333    0.3333    0.3333
  band No.  band energies     occupation
    261       7.0632      1.00000
    262       7.1479      1.00000
    263       7.2511      1.00000
    264       7.3031      1.00000
    265       7.4729      1.00000
    266       7.6149      1.00000
    267       8.2617      0.00000
    268       8.4297      0.00000
    269       8.6123      0.00000
    270       8.6827      0.00000
    271       8.8095      0.00000
    272       8.8366      0.00000
```

Pattern 1, reversed: 34 cycles, energy −721.3362 eV, root mean square force 1.491 eV/Å.

```
 spin component 1
 k-point     2 :       0.3333    0.0000    0.0000
  band No.  band energies     occupation
    261       7.2807      1.00000
    262       7.3744      1.00000
    263       7.4130      1.00000
    264       7.5059      1.00000
    265       7.6032      1.00000
    266       7.7517      1.00000
    267       8.3779      0.00000
    268       8.4581      0.00000
    269       8.6436      0.00000
    270       8.8339      0.00000
    271       8.8571      0.00000
    272       8.9741      0.00000
 spin component 1
 k-point     3 :       0.3333    0.3333    0.3333
  band No.  band energies     occupation
    261       7.2895      1.00000
    262       7.3639      1.00000
    263       7.4293      1.00000
    264       7.5113      1.00000
    265       7.5541      1.00000
    266       7.7166      1.00000
    267       8.3452      0.00000
    268       8.4655      0.00000
    269       8.6599      0.00000
    270       8.8251      0.00000
    271       8.8458      0.00000
    272       8.9474      0.00000
```

Pattern 2, forward: 31 cycles, energy −721.5668 eV, root mean square force 1.481 eV/Å.

```
 spin component 1
 k-point     2 :       0.3333    0.0000    0.0000
  band No.  band energies     occupation
    261       7.1329      1.00000
    262       7.2040      1.00000
    263       7.2876      1.00000
    264       7.4649      1.00000
    265       7.6579      1.00000
    266       7.7972      1.00000
    267       8.2431      0.00000
    268       8.3771      0.00000
    269       8.4348      0.00000
    270       8.6494      0.00000
    271       8.7205      0.00000
    272       8.8268      0.00000
 spin component 1
 k-point     3 :       0.3333    0.3333    0.3333
  band No.  band energies     occupation
    261       7.1651      1.00000
    262       7.2531      1.00000
    263       7.2920      1.00000
    264       7.4308      1.00000
    265       7.5884      1.00000
    266       7.8016      1.00000
    267       8.2399      0.00000
    268       8.3650      0.00000
    269       8.4483      0.00000
    270       8.6555      0.00000
    271       8.7215      0.00000
    272       8.8090      0.00000
```

Pattern 2, reversed: 29 cycles, energy −721.8052 eV, root mean square force 1.508 eV/Å.

```
 spin component 1
 k-point     2 :       0.3333    0.0000    0.0000
  band No.  band energies     occupation
    261       7.1334      1.00000
    262       7.1665      1.00000
    263       7.3568      1.00000
    264       7.4570      1.00000
    265       7.5007      1.00000
    266       7.7504      1.00000
    267       8.3414      0.00000
    268       8.4101      0.00000
    269       8.6257      0.00000
    270       8.7115      0.00000
    271       8.8401      0.00000
    272       8.8677      0.00000
 spin component 1
 k-point     3 :       0.3333    0.3333    0.3333
  band No.  band energies     occupation
    261       7.1134      1.00000
    262       7.1834      1.00000
    263       7.2907      1.00000
    264       7.4383      1.00000
    265       7.5417      1.00000
    266       7.7213      1.00000
    267       8.3337      0.00000
    268       8.4197      0.00000
    269       8.6353      0.00000
    270       8.7544      0.00000
    271       8.8028      0.00000
    272       8.8919      0.00000
```

Pattern 3, forward: 30 cycles, energy −721.8131 eV, root mean square force 1.331 eV/Å.

```
 spin component 1
 k-point     2 :       0.3333    0.0000    0.0000
  band No.  band energies     occupation
    261       7.1364      1.00000
    262       7.1551      1.00000
    263       7.2234      1.00000
    264       7.3673      1.00000
    265       7.6042      1.00000
    266       7.6988      1.00000
    267       8.2801      0.00000
    268       8.3367      0.00000
    269       8.4671      0.00000
    270       8.7170      0.00000
    271       8.8499      0.00000
    272       8.8924      0.00000
 spin component 1
 k-point     3 :       0.3333    0.3333    0.3333
  band No.  band energies     occupation
    261       7.1123      1.00000
    262       7.1780      1.00000
    263       7.3200      1.00000
    264       7.3595      1.00000
    265       7.5758      1.00000
    266       7.6635      1.00000
    267       8.2527      0.00000
    268       8.3311      0.00000
    269       8.4831      0.00000
    270       8.7206      0.00000
    271       8.8588      0.00000
    272       8.8963      0.00000
```

Pattern 3, reversed: 29 cycles, energy −721.8135 eV, root mean square force 1.431 eV/Å.

```
 spin component 1
 k-point     2 :       0.3333    0.0000    0.0000
  band No.  band energies     occupation
    261       7.1590      1.00000
    262       7.2301      1.00000
    263       7.3203      1.00000
    264       7.4046      1.00000
    265       7.5404      1.00000
    266       7.6655      1.00000
    267       8.3759      0.00000
    268       8.4044      0.00000
    269       8.5604      0.00000
    270       8.6639      0.00000
    271       8.6963      0.00000
    272       8.8752      0.00000
 spin component 1
 k-point     3 :       0.3333    0.3333    0.3333
  band No.  band energies     occupation
    261       7.1589      1.00000
    262       7.2068      1.00000
    263       7.3197      1.00000
    264       7.4195      1.00000
    265       7.5589      1.00000
    266       7.6152      1.00000
    267       8.3709      0.00000
    268       8.4073      0.00000
    269       8.5917      0.00000
    270       8.6358      0.00000
    271       8.7332      0.00000
    272       8.8632      0.00000
```

| Pattern | Separation, forward (eV) | Reversed (eV) | Their mean (eV) | Less that at rest (meV) | Valence edge's shift (meV) | Conduction edge's shift (meV) |
| --- | --- | --- | --- | --- | --- | --- |
| 1 | 0.7094 | 0.6537 | 0.6815 | −101.3 | +108.5 | +7.2 |
| 2 | 0.5053 | 0.6263 | 0.5658 | −217.0 | +188.3 | −28.7 |
| 3 | 0.5931 | 0.7236 | 0.6583 | −124.5 | +96.7 | −27.8 |

The mean shift of the gap is −147.6 meV, with a standard error of 35.4 meV over the 3 patterns.

### Wider groups of levels

Displacements also make the edge's levels repel those a little further out. That narrows the gap in the real crystal too, but a supercell holds only a few of those levels, and one that happens to lie close can push far too hard. In a flat band the outermost level is also just that of the site which the displacements favour most. The mean of a wider group, cut off at the widest spacing between 0.15 and 0.35 eV from the edge, has none of these effects among its own levels, real or not, though it keeps those with deeper ones, and may take in other bands that move differently. Its difference from the edge's own shift is counted as an error. In the main supercell the wide groups have 3 and 4 of the valence and conduction levels, whose means lie 1.0293 eV apart at rest.

| Supercell | T (K) | Pattern | Separation, forward (eV) | Reversed (eV) | Their mean less that at rest (meV) |
| --- | --- | --- | --- | --- | --- |
| Main | 0 | 1 | 1.0136 | 1.0014 | −21.8 |
| Main | 0 | 2 | 0.9117 | 1.0663 | −40.3 |
| Main | 0 | 3 | 0.9538 | 1.0453 | −29.8 |
| Main | 300 | 1 | 1.0124 | 0.9846 | −30.9 |
| Main | 300 | 2 | 0.8685 | 1.0430 | −73.6 |
| Main | 300 | 3 | 0.9281 | 1.0148 | −57.9 |
| Main | 600 | 1 | 0.9956 | 0.9537 | −54.7 |
| Main | 600 | 2 | 0.7872 | 0.9664 | −152.6 |
| Main | 600 | 3 | 0.8901 | 0.9646 | −102.0 |

### The amplitudes against DFT's forces

The displaced supercells also test the amplitudes. DFT's forces F do the work W = −F·u against the displacements u, which for harmonic motion is twice the energy E above rest. So 2E − W/2 is the quadratic part of DFT's energy, which should equal the potential's harmonic energy, and W/2 − E is the quartic part.

| T (K) | Pattern | Potential's harmonic energy (eV) | E, mean of the pair (eV) | W, mean of the pair (eV) | Quadratic part (eV) | Quartic part (eV) |
| --- | --- | --- | --- | --- | --- | --- |
| 0 | 1 | 2.287 | 2.806 | 5.636 | 2.794 | 0.012 |
| 0 | 2 | 2.287 | 2.697 | 5.405 | 2.691 | 0.006 |
| 0 | 3 | 2.287 | 2.642 | 5.309 | 2.631 | 0.012 |
| 300 | 1 | 3.157 | 3.999 | 8.070 | 3.962 | 0.036 |
| 300 | 2 | 3.157 | 3.827 | 7.671 | 3.819 | 0.008 |
| 300 | 3 | 3.157 | 3.735 | 7.523 | 3.709 | 0.026 |
| 600 | 1 | 5.062 | 6.582 | 13.415 | 6.456 | 0.126 |
| 600 | 2 | 5.062 | 6.224 | 12.270 | 6.313 | −0.089 |
| 600 | 3 | 5.062 | 6.097 | 12.366 | 6.011 | 0.086 |

The mean work over twice the potential's mean harmonic energy is r = 1.191 at 0 K, r = 1.228 at 300 K and r = 1.253 at 600 K. A ratio above 1, from either part, means that DFT's own amplitudes would be smaller. Their squares, and with them the shift, go as 1/√r at 0 K and nearer to 1/r when warm.

### Polar waves longer than the supercell

A periodic supercell holds no wave longer than itself, and so misses the long-range field of those longitudinal optical phonons, which binds a free electron and a free hole. That part is added by Fröhlich's model, to lowest order, over a sphere of wave vectors with the volume of the supercell's zone. Its radius is q = (6π²/639)^(1/3) = 0.4526 Å⁻¹. A phonon of energy ħω and strength s moves an edge of mass m into the gap by s (e²k/π) [(n + 1) arctan(q/k) + (n/2) ln|(q − k)/(q + k)|], where k = √(2mω/ħ), n is its Bose occupation and e² = 14.400 eV Å. The second term, for absorption, works against the first, so this part need not grow on warming. Its singularity at q = k is rounded off over a tenth of k.

The phonons and strengths are the poles of the inverse of the direction-averaged permittivity, from this structure's Born charges, modes at Γ and electronic permittivity, ε∞ = 6.293. Those three are taken from the calculation of the permittivity and Born charges, by perturbation theory and finite displacements. The strengths add up to 0.0822, which is 1/ε∞ less the inverse of the static permittivity. The bands' curvatures are second differences of VASP's r²SCAN levels in the relaxed structure, at each edge and 0.05 Å⁻¹ to either side of it:

| Inverse mass (1/mₑ) | Along x | Along y | Along z |
| --- | --- | --- | --- |
| Holes | 0.126 | 0.042 | 0.042 |
| Electrons | 0.089 | 0.136 | 0.063 |

The masses are the inverses of these, and are capped at 50 electron masses. An inverse mass under 0.1 means that the level moves by under 1 meV over that step, or the wrong way, so it shows little more than that the band is flat there. The formula is averaged over 400 directions d, along each of which the inverse mass is the sum of d²/m over x, y and z. Those masses are from a run without a U that started from parallel spins, and the permittivity has its own calculation's spin order and U, so they need not be of the supercell's electronic state.

| Phonon (meV) | Strength s | Hole at 0 K (meV) | Electron at 0 K (meV) | Hole at 300 K (meV) | Electron at 300 K (meV) | Hole at 600 K (meV) | Electron at 600 K (meV) |
| --- | --- | --- | --- | --- | --- | --- | --- |
| 8.11 | 0.0006 | 0.6 | 0.5 | 1.6 | 1.5 | 2.7 | 2.7 |
| 10.34 | 0.0002 | 0.2 | 0.2 | 0.4 | 0.4 | 0.7 | 0.7 |
| 12.03 | 0.0004 | 0.5 | 0.4 | 0.9 | 0.9 | 1.5 | 1.5 |
| 12.29 | 0.0011 | 1.3 | 1.1 | 2.3 | 2.3 | 3.5 | 3.7 |
| 12.81 | 0.0009 | 1.1 | 1.0 | 1.9 | 1.9 | 2.9 | 3.1 |
| 13.24 | 0.0002 | 0.2 | 0.2 | 0.4 | 0.4 | 0.6 | 0.6 |
| 14.08 | 0.0002 | 0.2 | 0.2 | 0.3 | 0.3 | 0.5 | 0.5 |
| 14.43 | 0.0002 | 0.2 | 0.2 | 0.4 | 0.4 | 0.6 | 0.6 |
| 14.59 | 0.0006 | 0.7 | 0.6 | 1.0 | 1.1 | 1.5 | 1.7 |
| 15.29 | 0.0003 | 0.4 | 0.4 | 0.6 | 0.6 | 0.9 | 1.0 |
| 15.94 | 0.0006 | 0.7 | 0.7 | 1.1 | 1.1 | 1.5 | 1.7 |
| 16.06 | 0.0003 | 0.4 | 0.3 | 0.6 | 0.6 | 0.8 | 0.9 |
| 16.31 | 0.0007 | 0.9 | 0.8 | 1.3 | 1.3 | 1.8 | 2.0 |
| 16.57 | 0.0003 | 0.3 | 0.3 | 0.4 | 0.5 | 0.6 | 0.7 |
| 16.83 | 0.0002 | 0.2 | 0.2 | 0.3 | 0.3 | 0.4 | 0.4 |
| 17.48 | 0.0001 | 0.2 | 0.2 | 0.2 | 0.2 | 0.3 | 0.4 |
| 17.99 | 0.0001 | 0.1 | 0.1 | 0.2 | 0.2 | 0.2 | 0.3 |
| 18.17 | 0.0014 | 1.8 | 1.6 | 2.3 | 2.4 | 3.0 | 3.6 |
| 18.52 | 0.0004 | 0.5 | 0.5 | 0.6 | 0.7 | 0.8 | 1.0 |
| 19.20 | 0.0002 | 0.3 | 0.3 | 0.4 | 0.4 | 0.5 | 0.6 |
| 19.64 | 0.0002 | 0.3 | 0.3 | 0.4 | 0.4 | 0.5 | 0.6 |
| 19.84 | 0.0004 | 0.6 | 0.5 | 0.7 | 0.7 | 0.8 | 1.0 |
| 20.44 | 0.0001 | 0.2 | 0.1 | 0.2 | 0.2 | 0.2 | 0.3 |
| 20.77 | 0.0001 | 0.2 | 0.1 | 0.2 | 0.2 | 0.2 | 0.3 |
| 21.05 | 0.0003 | 0.4 | 0.4 | 0.5 | 0.5 | 0.6 | 0.7 |
| 21.33 | 0.0004 | 0.5 | 0.4 | 0.5 | 0.6 | 0.6 | 0.8 |
| 21.80 | 0.0002 | 0.3 | 0.3 | 0.3 | 0.3 | 0.4 | 0.5 |
| 22.36 | 0.0001 | 0.1 | 0.1 | 0.2 | 0.2 | 0.2 | 0.2 |
| 23.39 | 0.0003 | 0.4 | 0.4 | 0.4 | 0.5 | 0.5 | 0.6 |
| 24.75 | 0.0002 | 0.3 | 0.3 | 0.3 | 0.3 | 0.3 | 0.4 |
| 24.87 | 0.0005 | 0.6 | 0.6 | 0.6 | 0.7 | 0.7 | 0.9 |
| 25.20 | 0.0002 | 0.2 | 0.2 | 0.2 | 0.3 | 0.2 | 0.3 |
| 25.50 | 0.0003 | 0.5 | 0.4 | 0.5 | 0.5 | 0.4 | 0.6 |
| 26.45 | 0.0008 | 1.2 | 1.1 | 1.1 | 1.3 | 1.1 | 1.6 |
| 26.79 | 0.0001 | 0.2 | 0.2 | 0.2 | 0.2 | 0.2 | 0.3 |
| 27.20 | 0.0002 | 0.3 | 0.3 | 0.3 | 0.3 | 0.3 | 0.4 |
| 27.37 | 0.0005 | 0.7 | 0.6 | 0.6 | 0.7 | 0.6 | 0.9 |
| 28.13 | 0.0003 | 0.5 | 0.4 | 0.5 | 0.5 | 0.4 | 0.6 |
| 29.02 | 0.0001 | 0.2 | 0.1 | 0.1 | 0.2 | 0.1 | 0.2 |
| 29.26 | 0.0004 | 0.6 | 0.5 | 0.5 | 0.6 | 0.5 | 0.7 |
| 30.38 | 0.0003 | 0.4 | 0.4 | 0.3 | 0.4 | 0.3 | 0.4 |
| 30.67 | 0.0001 | 0.2 | 0.2 | 0.2 | 0.2 | 0.1 | 0.2 |
| 31.78 | 0.0003 | 0.4 | 0.4 | 0.4 | 0.4 | 0.3 | 0.4 |
| 32.31 | 0.0003 | 0.4 | 0.4 | 0.3 | 0.4 | 0.3 | 0.4 |
| 32.60 | 0.0003 | 0.4 | 0.4 | 0.3 | 0.4 | 0.3 | 0.4 |
| 33.07 | 0.0002 | 0.2 | 0.2 | 0.2 | 0.2 | 0.2 | 0.3 |
| 33.21 | 0.0002 | 0.3 | 0.3 | 0.3 | 0.3 | 0.2 | 0.3 |
| 33.66 | 0.0001 | 0.2 | 0.2 | 0.2 | 0.2 | 0.1 | 0.2 |
| 34.12 | 0.0002 | 0.2 | 0.2 | 0.2 | 0.2 | 0.1 | 0.2 |
| 34.96 | 0.0004 | 0.6 | 0.5 | 0.5 | 0.5 | 0.3 | 0.6 |
| 35.73 | 0.0014 | 2.1 | 1.9 | 1.8 | 2.0 | 1.2 | 2.1 |
| 36.35 | 0.0014 | 2.0 | 1.9 | 1.8 | 1.9 | 1.2 | 2.0 |
| 37.11 | 0.0005 | 0.8 | 0.8 | 0.7 | 0.8 | 0.5 | 0.8 |
| 37.91 | 0.0003 | 0.4 | 0.4 | 0.3 | 0.4 | 0.2 | 0.4 |
| 39.29 | 0.0004 | 0.5 | 0.5 | 0.5 | 0.5 | 0.3 | 0.5 |
| 40.09 | 0.0001 | 0.2 | 0.2 | 0.2 | 0.2 | 0.1 | 0.2 |
| 40.41 | 0.0001 | 0.2 | 0.2 | 0.2 | 0.2 | 0.1 | 0.2 |
| 40.52 | 0.0002 | 0.3 | 0.3 | 0.2 | 0.3 | 0.2 | 0.2 |
| 41.04 | 0.0003 | 0.4 | 0.4 | 0.3 | 0.4 | 0.2 | 0.3 |
| 41.55 | 0.0001 | 0.2 | 0.1 | 0.1 | 0.1 | 0.1 | 0.1 |
| 42.01 | 0.0001 | 0.2 | 0.2 | 0.2 | 0.2 | 0.1 | 0.2 |
| 42.39 | 0.0003 | 0.5 | 0.5 | 0.5 | 0.5 | 0.3 | 0.5 |
| 43.08 | 0.0001 | 0.2 | 0.2 | 0.2 | 0.2 | 0.1 | 0.2 |
| 43.67 | 0.0005 | 0.8 | 0.8 | 0.7 | 0.7 | 0.5 | 0.7 |
| 44.09 | 0.0003 | 0.4 | 0.4 | 0.4 | 0.4 | 0.3 | 0.4 |
| 46.09 | 0.0001 | 0.2 | 0.2 | 0.2 | 0.2 | 0.1 | 0.1 |
| 46.76 | 0.0017 | 2.6 | 2.5 | 2.4 | 2.3 | 1.7 | 2.1 |
| 48.95 | 0.0005 | 0.8 | 0.7 | 0.7 | 0.7 | 0.5 | 0.6 |
| 50.91 | 0.0010 | 1.6 | 1.5 | 1.4 | 1.4 | 1.0 | 1.2 |
| 51.69 | 0.0002 | 0.3 | 0.3 | 0.3 | 0.3 | 0.2 | 0.3 |
| 53.06 | 0.0002 | 0.3 | 0.3 | 0.3 | 0.2 | 0.2 | 0.2 |
| 53.38 | 0.0003 | 0.5 | 0.5 | 0.5 | 0.5 | 0.4 | 0.4 |
| 54.16 | 0.0001 | 0.2 | 0.2 | 0.2 | 0.2 | 0.1 | 0.2 |
| 55.67 | 0.0002 | 0.4 | 0.4 | 0.4 | 0.4 | 0.3 | 0.3 |
| 56.53 | 0.0004 | 0.7 | 0.7 | 0.6 | 0.6 | 0.5 | 0.5 |
| 57.73 | 0.0004 | 0.6 | 0.5 | 0.5 | 0.5 | 0.4 | 0.4 |
| 59.24 | 0.0010 | 1.7 | 1.6 | 1.6 | 1.5 | 1.2 | 1.2 |
| 59.82 | 0.0005 | 0.9 | 0.8 | 0.8 | 0.8 | 0.6 | 0.6 |
| 60.02 | 0.0002 | 0.3 | 0.3 | 0.3 | 0.2 | 0.2 | 0.2 |
| 60.96 | 0.0013 | 2.2 | 2.1 | 2.1 | 2.0 | 1.7 | 1.5 |
| 61.72 | 0.0004 | 0.7 | 0.6 | 0.6 | 0.6 | 0.5 | 0.5 |
| 62.08 | 0.0007 | 1.1 | 1.1 | 1.1 | 1.0 | 0.9 | 0.8 |
| 62.82 | 0.0005 | 0.8 | 0.8 | 0.8 | 0.7 | 0.6 | 0.6 |
| 63.54 | 0.0003 | 0.4 | 0.4 | 0.4 | 0.4 | 0.3 | 0.3 |
| 63.82 | 0.0002 | 0.3 | 0.3 | 0.3 | 0.3 | 0.2 | 0.2 |
| 64.17 | 0.0001 | 0.2 | 0.2 | 0.2 | 0.2 | 0.2 | 0.2 |
| 65.55 | 0.0005 | 0.8 | 0.8 | 0.8 | 0.7 | 0.6 | 0.6 |
| 65.73 | 0.0006 | 1.0 | 1.0 | 1.0 | 0.9 | 0.8 | 0.7 |
| 66.44 | 0.0006 | 1.0 | 0.9 | 0.9 | 0.8 | 0.7 | 0.7 |
| 67.65 | 0.0003 | 0.5 | 0.4 | 0.4 | 0.4 | 0.4 | 0.3 |
| 68.19 | 0.0004 | 0.6 | 0.6 | 0.6 | 0.6 | 0.5 | 0.5 |
| 68.57 | 0.0002 | 0.4 | 0.4 | 0.4 | 0.4 | 0.3 | 0.3 |
| 68.84 | 0.0003 | 0.5 | 0.5 | 0.5 | 0.5 | 0.4 | 0.4 |
| 69.39 | 0.0002 | 0.3 | 0.3 | 0.3 | 0.3 | 0.3 | 0.2 |
| 69.85 | 0.0002 | 0.3 | 0.3 | 0.3 | 0.3 | 0.3 | 0.2 |
| 70.04 | 0.0003 | 0.5 | 0.5 | 0.5 | 0.5 | 0.4 | 0.4 |
| 70.83 | 0.0002 | 0.3 | 0.3 | 0.3 | 0.2 | 0.2 | 0.2 |
| 71.41 | 0.0004 | 0.7 | 0.7 | 0.7 | 0.6 | 0.6 | 0.5 |
| 72.37 | 0.0029 | 4.9 | 4.6 | 4.7 | 4.4 | 4.0 | 3.5 |
| 72.75 | 0.0005 | 0.8 | 0.7 | 0.8 | 0.7 | 0.6 | 0.6 |
| 73.06 | 0.0009 | 1.6 | 1.5 | 1.5 | 1.4 | 1.3 | 1.1 |
| 73.42 | 0.0006 | 1.0 | 0.9 | 0.9 | 0.9 | 0.8 | 0.7 |
| 74.11 | 0.0002 | 0.3 | 0.3 | 0.3 | 0.3 | 0.2 | 0.2 |
| 75.23 | 0.0017 | 3.0 | 2.8 | 2.9 | 2.7 | 2.5 | 2.2 |
| 75.54 | 0.0005 | 0.9 | 0.9 | 0.9 | 0.8 | 0.8 | 0.7 |
| 75.88 | 0.0017 | 2.9 | 2.8 | 2.8 | 2.7 | 2.4 | 2.2 |
| 76.31 | 0.0033 | 5.7 | 5.4 | 5.5 | 5.1 | 4.7 | 4.2 |
| 77.49 | 0.0003 | 0.5 | 0.5 | 0.5 | 0.4 | 0.4 | 0.4 |
| 78.23 | 0.0016 | 2.8 | 2.6 | 2.7 | 2.5 | 2.3 | 2.1 |
| 79.14 | 0.0042 | 7.2 | 6.8 | 7.0 | 6.6 | 6.1 | 5.4 |
| 80.15 | 0.0012 | 2.0 | 1.9 | 2.0 | 1.8 | 1.7 | 1.5 |
| 80.51 | 0.0023 | 4.0 | 3.8 | 3.9 | 3.6 | 3.4 | 3.0 |
| 80.91 | 0.0015 | 2.7 | 2.5 | 2.6 | 2.4 | 2.3 | 2.0 |
| 81.64 | 0.0023 | 4.0 | 3.8 | 3.9 | 3.6 | 3.4 | 3.0 |
| 82.28 | 0.0013 | 2.2 | 2.1 | 2.1 | 2.0 | 1.9 | 1.7 |
| 83.32 | 0.0002 | 0.3 | 0.3 | 0.3 | 0.3 | 0.3 | 0.3 |
| 84.35 | 0.0002 | 0.4 | 0.4 | 0.4 | 0.4 | 0.3 | 0.3 |
| 85.66 | 0.0008 | 1.4 | 1.3 | 1.4 | 1.3 | 1.2 | 1.1 |
| 86.36 | 0.0004 | 0.7 | 0.6 | 0.7 | 0.6 | 0.6 | 0.5 |
| 87.89 | 0.0045 | 7.9 | 7.5 | 7.8 | 7.3 | 7.0 | 6.3 |
| 111.74 | 0.0008 | 1.5 | 1.4 | 1.5 | 1.4 | 1.4 | 1.3 |
| 118.60 | 0.0009 | 1.6 | 1.6 | 1.6 | 1.5 | 1.6 | 1.5 |
| 122.85 | 0.0006 | 1.1 | 1.1 | 1.1 | 1.1 | 1.1 | 1.0 |
| 124.88 | 0.0013 | 2.4 | 2.3 | 2.4 | 2.3 | 2.3 | 2.2 |
| 127.26 | 0.0039 | 7.1 | 6.9 | 7.1 | 6.8 | 6.9 | 6.6 |
| 128.61 | 0.0001 | 0.3 | 0.2 | 0.3 | 0.2 | 0.2 | 0.2 |
| 129.96 | 0.0007 | 1.2 | 1.2 | 1.2 | 1.2 | 1.2 | 1.1 |
| 141.44 | 0.0013 | 2.5 | 2.4 | 2.5 | 2.4 | 2.4 | 2.3 |
| 143.71 | 0.0003 | 0.6 | 0.6 | 0.6 | 0.6 | 0.6 | 0.6 |
| 149.85 | 0.0013 | 2.3 | 2.3 | 2.3 | 2.3 | 2.3 | 2.2 |
| 153.62 | 0.0005 | 0.9 | 0.9 | 0.9 | 0.9 | 0.9 | 0.9 |
| Sum | 0.0822 | 134.2 | 126.0 | 135.8 | 132.3 | 128.2 | 131.5 |

Both edges move into the gap, so its shift is minus their sum. A band isn't parabolic over the whole sphere, so the sum is repeated with every mass halved and doubled, and the larger change is its error bar.

| T (K) | Shift of the gap (meV) | With the masses halved | Doubled | Error bar |
| --- | --- | --- | --- | --- |
| 0 | −260.2 | −224.6 | −289.1 | 35.6 |
| 300 | −268.1 | −245.7 | −275.9 | 22.5 |
| 600 | −259.7 | −270.7 | −241.3 | 18.4 |

Fröhlich's coupling constant, the sum of s e²k/2ħω averaged over directions, is 5.34 for holes and 4.42 for electrons with these masses. The carriers' calculation uses its own bands' thermally averaged masses and one effective phonon, so its constants differ.

### Thermal expansion

The supercells keep the static lattice. In the calculation of compression and biaxial strain, VASP's relaxations under pressure changed this polymorph's gap by dE/d ln V = −0.99 eV. The calculation of thermal expansion and heat capacity works to first order in the phonons' Grüneisen tensors, in the structure search's learned potential, which isn't PET-MAD. It gave the volume's expansion coefficient, in 10⁻⁶/K, as 6.7 at 100 K, 13.7 at 200 K, 17.6 at 300 K, 19.7 at 400 K and 21.7 at 600 K. That is joined by straight lines from zero at 0 K and integrated. This leaves out the expansion by zero-point motion, and takes the cell to swell in the shape in which it shrinks under pressure.

| T (K) | ΔV/V | Shift of the gap (meV) |
| --- | --- | --- |
| 300 | 0.00292 | −0.99 eV × 0.00292 = −2.9 |
| 600 | 0.00892 | −0.99 eV × 0.00892 = −8.8 |

### Error bars and the sum

The sampling error is the standard error over the patterns. The error from the choice of levels is the difference from the wide groups' mean shifts, of −30.6 meV at 0 K, −54.1 meV at 300 K and −103.1 meV at 600 K. The error from the amplitudes is the shift times |1/√r − 1| at 0 K, and times |1/r − 1| above.

| T (K) | Sampling (meV) | Choice of levels (meV) | Supercell's size, by the wider groups (meV) | Amplitudes (meV) | In quadrature (meV) | DFT's restoring work over the harmonic one |
| --- | --- | --- | --- | --- | --- | --- |
| 0 | 12.5 | 21.5 | not tested | 4.4 | 25.2 | 1.19 |
| 300 | 25.4 | 40.4 | not tested | 17.6 | 50.8 | 1.23 |
| 600 | 35.4 | 44.5 | not tested | 29.8 | 64.2 | 1.25 |

The parts add up as follows, and their bars in quadrature.

| T (K) | In the supercell (meV) | By longer polar waves (meV) | By expansion (meV) | In all (meV) |
| --- | --- | --- | --- | --- |
| 0 | −52 ± 25 | −260 ± 36 | 0 | −312 ± 44 |
| 300 | −94 ± 51 | −268 ± 22 | −3 | −365 ± 56 |
| 600 | −148 ± 64 | −260 ± 18 | −9 | −417 ± 67 |

Between 300 and 600 K the slope is (−417 − (−365))/300 = −0.173 meV/K. The patterns' own slopes in the supercell are −0.133, −0.242 and −0.156 meV/K, with a standard error of 0.033. The errors from the levels, the size and the amplitudes change between those temperatures by 0.014, 0.000 and 0.041 meV/K, and all four in quadrature give ±0.054 meV/K.

If one phonon of energy E did it all, the supercell's shift would be A coth(E/2kT). A least-squares fit to the three temperatures gives A = −55.3 meV and E = 39.6 meV, and misses by at most 8.7 meV. Fitted one at a time, the patterns give 48.5, 40.1 and 31.6 meV, a standard error of 4.9. Fitted in the same way, the wider groups of levels give 31.4. The supercell's mean phonon has 51.7 meV.

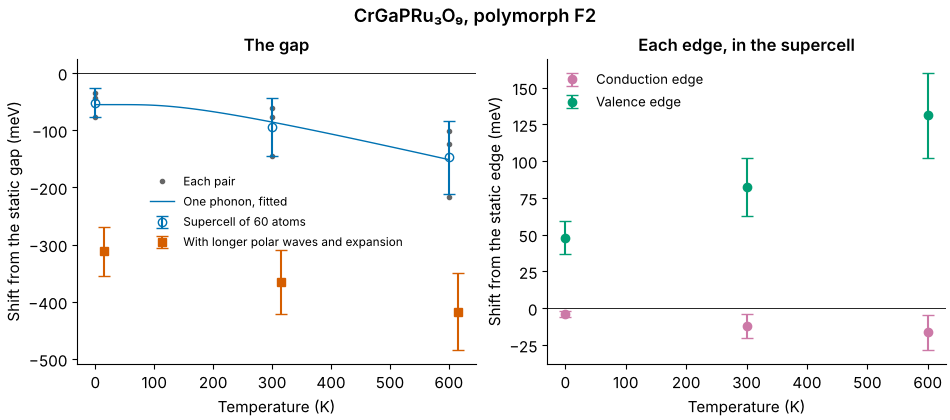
The gap's shift from its value with the atoms at rest, with its error bars (left), and each edge's shift in the main supercell, with its standard error (right). Points of one temperature are set a little apart.

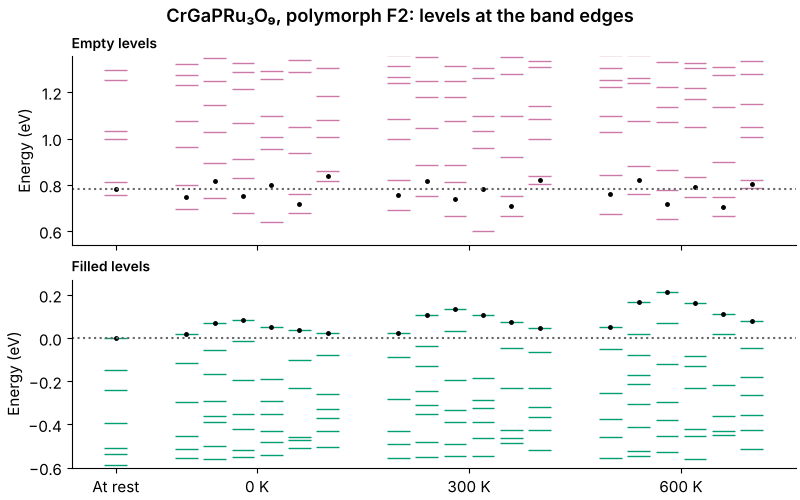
The levels at each band edge's wave vector in the main supercell, at rest and in each displaced arrangement that is used, measured from the highest filled level at rest. Black dots are the means that stand for the edges, and the dotted lines are those at rest.

### Limits

No bar covers the functional's error in the coupling, or the error of the expansion's part. Self-trapping, spin disorder and spin–orbit coupling are left out. Each edge is followed at one wave vector and in one spin, and another may pass it.

The phonons are those of the potential's own structure, whose atoms lie up to 0.22 Å from DFT's.

At 600 K DFT's restoring work is over 1.25 times the harmonic one. The amplitudes' error is then one-sided, towards a smaller shift.

Fröhlich's coupling constant is 5.3 for holes and 4.4 for electrons, from the masses at the very edges and summed over all polar phonons (thermally averaged masses and one effective phonon, as used for mobility, give other values). The longer polar waves are taken only to lowest order, which no bar covers.

The longer polar waves' part is for a free electron and a free hole, and would be smaller for a bound pair. Its bar is from halving and doubling the masses. They come from a run without a U that started from parallel spins, so this state's own may lie outside that range.

The expansion by zero-point motion is left out.

### Wall time and hardware

Phonons by finite displacements in PET-MAD, supercells of 60 atoms: 504 s of wall time on 16 virtual x86-64 CPUs (Intel(R) Xeon(R) Processor @ 2.80GHz), loading included
VASP, r²SCAN+rVV10+U with spin, self-consistent supercell of 60 atoms: 5 min of wall time in one run, on 60 virtual x86-64 CPUs of shared hosts
VASP, r²SCAN+rVV10+U with spin, self-consistent supercell of 60 atoms: a median of 21.5 min of wall time each (20 to 64 over 18 runs, to the nearest minute), on 16 virtual x86-64 CPUs of shared hosts
VASP, r²SCAN+rVV10+U with spin, the cell of 60 atoms on a 3×3×3 mesh: 39 min of wall time on 60 virtual x86-64 CPUs

## Absorption with the atoms in motion, of CrGaPRu3O9 in polymorph F2

Structure: F2-1 (P1), 60 atoms, which stands for 97% of the polymorph's weight at 300 K; these results are for that ordering alone
Spins: collinear, with opposed sublattices (Cr↑, Cr↑, Cr↓, Cr↓, Ru↓, Ru↓), held fully ordered at every temperature; U − J: Cr 2.3 eV, Ru 1.2 eV, from the calculation of the Hubbard U

Displacing a supercell's atoms lets light drive transitions that the static crystal forbids, by momentum or by symmetry, and it shifts and smears the allowed ones. So the independent-particle spectrum of the main supercell of 60 atoms, from the calculation of the gap against temperature, is compared at rest and as displaced for 300 K. Each is VASP's, in r²SCAN+rVV10+U at the held density, on a 3×3×3 mesh of 14 distinct wave vectors, with Gaussians of 0.1 eV. It is used up to 4.75 eV, within which the empty bands cover every transition. The density comes from one wave vector and the mesh need not have the crystal's symmetry, so directions that should be alike can differ a little.

### At rest

The least gap on the mesh is 0.7488 eV. VASP printed these diagonal components:

```
  frequency dependent IMAGINARY DIELECTRIC FUNCTION (independent particle, no local field effects) density-density
     E(ev)      X         Y         Z
    0.000000    0.000000    0.000000    0.000000
    0.100000    0.000000    0.000000    0.000000
    0.200000    0.000000    0.000000    0.000000
    0.300000    0.000000    0.000000    0.000000
    0.400000    0.000000    0.000000    0.000000
    0.500000    0.000024    0.000007    0.000046
    0.600000    0.002848    0.001075    0.004902
    0.700000    0.067353    0.033478    0.102862
    0.800000    0.468578    0.308993    0.680934
    0.900000    1.355013    1.018781    1.872546
    1.000000    1.961058    1.511944    1.933161
    1.100000    2.243319    2.389778    1.911054
    1.200000    2.294514    2.215075    1.956230
    1.300000    2.764127    1.521585    2.032206
    1.400000    2.502750    1.696568    2.408063
    1.500000    2.246933    2.854638    3.385225
    1.600000    2.779807    3.866912    4.298330
    1.700000    3.006227    3.492393    4.823915
    1.800000    3.452351    4.056464    5.177936
    1.900000    4.316632    5.216680    5.306113
    2.000000    5.479127    5.216822    6.681048
    2.100000    5.339834    4.526320    5.736032
    2.200000    5.828762    4.339957    4.641183
    2.300000    6.759278    4.689464    5.519230
    2.400000    7.042310    4.778305    5.863159
    2.500000    7.060762    6.014915    6.308019
    2.600000    6.515143    6.997286    6.547163
    2.700000    6.787492    5.607296    7.051537
    2.800000    7.803584    4.958614    7.060172
    2.900000    8.574559    5.569448    6.707730
    3.000000    8.462205    5.628017    5.749247
    3.100000    7.355352    5.257847    5.054703
    3.200000    7.031949    4.600998    4.928302
    3.300000    7.565893    4.149373    5.087309
    3.400000    8.019168    3.995908    5.384906
    3.500000    7.697327    4.197412    5.626075
    3.600000    7.721577    4.696653    5.328443
    3.700000    7.640486    5.119376    5.266313
    3.800000    7.306493    5.075039    5.399410
    3.900000    7.098917    4.918478    5.325176
    4.000000    6.919062    4.854588    5.328237
    4.100000    6.962810    4.614626    5.499369
    4.200000    7.216423    4.459168    5.764889
    4.300000    7.384858    4.546463    5.445072
    4.400000    7.577608    4.723397    5.055744
    4.500000    7.189461    4.703028    5.006598
    4.600000    6.244657    4.589865    4.659738
    4.700000    5.514335    4.686005    4.326509
```

### At 300 K, pattern 1, forward

The least gap on the mesh is 0.6384 eV. VASP printed these diagonal components:

```
  frequency dependent IMAGINARY DIELECTRIC FUNCTION (independent particle, no local field effects) density-density
     E(ev)      X         Y         Z
    0.000000    0.000000    0.000000    0.000000
    0.100000    0.000009    0.000020    0.000031
    0.200000    0.000004    0.000011    0.000015
    0.300000    0.000001    0.000003    0.000004
    0.400000    0.000057    0.000032    0.000083
    0.500000    0.006098    0.006576    0.013920
    0.600000    0.128236    0.209920    0.376826
    0.700000    0.569141    1.008773    1.671660
    0.800000    0.963966    0.886810    1.729844
    0.900000    1.085940    0.513106    1.835554
    1.000000    1.561200    0.942248    2.528641
    1.100000    1.948703    1.416601    2.501397
    1.200000    2.090055    2.284842    3.397269
    1.300000    2.756040    3.002108    3.922241
    1.400000    2.828170    2.813386    4.425002
    1.500000    2.643636    3.253264    4.821970
    1.600000    2.727311    3.759507    4.748584
    1.700000    3.015740    3.981375    5.036105
    1.800000    3.823786    3.464868    5.182088
    1.900000    4.396214    2.809662    5.107521
    2.000000    5.660693    3.220884    5.301780
    2.100000    6.333371    3.772771    5.377244
    2.200000    5.562119    4.070429    5.049722
    2.300000    5.971291    4.089234    5.863558
    2.400000    5.945729    4.211783    5.573010
    2.500000    6.050453    4.600845    5.838850
    2.600000    7.487399    5.194113    6.298321
    2.700000    8.368288    5.858751    6.031392
    2.800000    8.225909    5.673952    5.835090
    2.900000    8.166027    5.187411    6.005720
    3.000000    7.620625    4.859948    6.246836
    3.100000    7.175519    5.272643    6.282684
    3.200000    6.955742    5.511697    5.753869
    3.300000    6.761797    5.195428    5.612700
    3.400000    7.165149    5.383187    5.740854
    3.500000    7.574859    5.614999    5.960660
    3.600000    7.559380    5.320941    6.349364
    3.700000    7.931858    5.302387    6.487493
    3.800000    7.767121    5.188976    6.285549
    3.900000    7.399641    4.860217    5.957698
    4.000000    7.145295    4.799248    5.643330
    4.100000    7.011879    4.797056    5.257333
    4.200000    7.058913    4.954703    5.216861
    4.300000    7.128356    4.889243    5.201923
    4.400000    6.885440    4.587751    4.979705
    4.500000    6.180571    4.368551    4.808449
    4.600000    5.653045    4.220589    4.433760
    4.700000    5.352331    4.180450    4.166148
```

### At 300 K, pattern 1, reversed

The least gap on the mesh is 0.6277 eV. VASP printed these diagonal components:

```
  frequency dependent IMAGINARY DIELECTRIC FUNCTION (independent particle, no local field effects) density-density
     E(ev)      X         Y         Z
    0.000000    0.000000    0.000000    0.000000
    0.100000    0.000006    0.000008    0.000014
    0.200000    0.000006    0.000009    0.000016
    0.300000    0.000003    0.000004    0.000007
    0.400000    0.000123    0.000113    0.000198
    0.500000    0.007163    0.006950    0.011988
    0.600000    0.074775    0.071047    0.114824
    0.700000    0.285935    0.204419    0.265126
    0.800000    0.984575    0.747603    0.885889
    0.900000    1.843285    1.571242    1.959767
    1.000000    2.523115    1.626342    2.037806
    1.100000    3.240887    2.314540    2.462861
    1.200000    3.236489    2.675836    2.590644
    1.300000    3.102979    2.852641    2.975936
    1.400000    2.595637    2.801270    3.087457
    1.500000    2.692678    3.007281    3.377735
    1.600000    2.665530    4.083741    3.235055
    1.700000    3.132123    5.481254    3.479747
    1.800000    4.666218    5.392818    4.496168
    1.900000    5.904731    5.385538    5.780675
    2.000000    6.461065    6.683732    6.820618
    2.100000    7.067217    6.497370    6.423185
    2.200000    7.111540    5.694359    4.882159
    2.300000    7.449075    6.027304    4.859096
    2.400000    6.924134    6.168492    5.889917
    2.500000    6.788472    6.104779    6.312198
    2.600000    7.687401    5.759220    7.228031
    2.700000    7.849797    5.725683    8.244548
    2.800000    7.920797    5.379030    7.490409
    2.900000    7.421902    4.889338    5.758198
    3.000000    6.986912    4.572434    5.261494
    3.100000    7.190167    4.404348    5.673793
    3.200000    7.298642    4.606287    5.498552
    3.300000    7.962019    4.765593    5.047967
    3.400000    8.435706    4.517952    4.663310
    3.500000    8.054511    4.288314    4.791231
    3.600000    7.830556    4.296030    5.237657
    3.700000    7.871739    4.451322    5.085065
    3.800000    7.831678    4.849482    5.104327
    3.900000    7.502630    4.910047    5.149559
    4.000000    6.926390    4.780897    4.948255
    4.100000    6.965473    4.736694    5.161435
    4.200000    7.070614    4.468024    5.713255
    4.300000    6.753152    4.351517    5.919920
    4.400000    6.382943    4.677278    5.661850
    4.500000    6.240300    4.947339    5.361720
    4.600000    5.931032    5.057744    5.144592
    4.700000    5.498100    4.697238    4.719401
```

### At 300 K, pattern 2, forward

The least gap on the mesh is 0.4969 eV. VASP printed these diagonal components:

```
  frequency dependent IMAGINARY DIELECTRIC FUNCTION (independent particle, no local field effects) density-density
     E(ev)      X         Y         Z
    0.000000   -0.000000   -0.000000   -0.000000
    0.100000    0.000500    0.000816    0.001139
    0.200000    0.000507    0.000802    0.001203
    0.300000    0.001420    0.001393    0.003478
    0.400000    0.038256    0.033514    0.098793
    0.500000    0.180668    0.155824    0.474279
    0.600000    0.363047    0.358510    0.895118
    0.700000    0.924883    0.840945    2.143260
    0.800000    2.000676    1.051723    2.151219
    0.900000    2.477261    1.358629    1.599200
    1.000000    1.573354    1.784475    1.808071
    1.100000    1.584925    2.311020    2.574531
    1.200000    2.317464    2.686624    2.701897
    1.300000    2.715067    2.890596    2.884719
    1.400000    2.928801    3.457247    3.537420
    1.500000    3.103288    3.683595    4.561006
    1.600000    3.312286    3.737547    4.850443
    1.700000    3.420158    3.448571    4.991100
    1.800000    3.668927    3.388222    4.635868
    1.900000    4.350495    3.875883    4.683438
    2.000000    4.658032    4.486709    4.849567
    2.100000    5.221639    4.237990    5.240439
    2.200000    5.694921    4.190877    5.926032
    2.300000    6.574155    3.636671    5.408739
    2.400000    7.077433    3.381578    5.480580
    2.500000    7.593096    4.073851    6.106608
    2.600000    7.885632    5.050605    6.567534
    2.700000    8.078861    5.679380    7.024852
    2.800000    7.824020    5.763440    7.208068
    2.900000    7.182179    5.720425    7.136075
    3.000000    7.285295    5.398214    6.504637
    3.100000    7.240762    5.065963    5.911410
    3.200000    7.322175    4.772851    5.568634
    3.300000    7.718977    4.473024    5.764843
    3.400000    7.235590    4.212879    5.795740
    3.500000    7.060038    4.236096    5.514020
    3.600000    7.253887    4.116892    5.587803
    3.700000    7.422490    4.325351    5.614848
    3.800000    7.661640    5.057531    5.578213
    3.900000    7.672196    5.397366    5.701794
    4.000000    7.201005    5.193735    5.442856
    4.100000    6.901523    5.029812    5.276579
    4.200000    6.843717    5.026577    5.223633
    4.300000    6.695144    5.138347    5.107803
    4.400000    6.749714    4.923504    5.085290
    4.500000    6.997092    4.852178    5.157305
    4.600000    6.688388    4.933911    4.875407
    4.700000    6.085330    4.892042    4.548262
```

### At 300 K, pattern 2, reversed

The least gap on the mesh is 0.4590 eV. VASP printed these diagonal components:

```
  frequency dependent IMAGINARY DIELECTRIC FUNCTION (independent particle, no local field effects) density-density
     E(ev)      X         Y         Z
    0.000000    0.000000    0.000000    0.000000
    0.100000    0.000131    0.000163    0.000199
    0.200000    0.000421    0.000639    0.000722
    0.300000    0.009359    0.019019    0.029956
    0.400000    0.162076    0.331193    0.528276
    0.500000    0.412830    0.828006    1.317592
    0.600000    0.211086    0.342427    0.532858
    0.700000    0.301305    0.227390    0.392630
    0.800000    0.551593    0.379106    0.802857
    0.900000    0.937119    1.047572    1.131345
    1.000000    1.463027    1.539729    1.511565
    1.100000    2.065282    2.079782    2.229707
    1.200000    2.176677    2.660430    2.824291
    1.300000    2.070261    2.736021    2.917487
    1.400000    2.512435    2.961313    3.565506
    1.500000    3.643729    2.767891    4.196614
    1.600000    3.737425    3.171943    4.485031
    1.700000    4.052763    3.914657    4.520437
    1.800000    4.308424    4.142389    4.311596
    1.900000    4.818648    5.924746    5.485909
    2.000000    5.762715    6.965692    6.477160
    2.100000    6.695128    6.791507    6.165953
    2.200000    6.736415    7.097102    5.297311
    2.300000    6.492513    7.722761    4.815135
    2.400000    6.686328    6.954826    5.437642
    2.500000    6.600923    6.379147    5.768184
    2.600000    6.682214    5.879801    6.230335
    2.700000    6.892703    5.753769    6.784612
    2.800000    7.995395    5.679426    6.317497
    2.900000    8.374168    5.559956    6.058915
    3.000000    7.875289    4.950738    5.609880
    3.100000    7.097328    4.285934    5.065729
    3.200000    7.055078    4.149461    5.093545
    3.300000    6.956877    4.171281    5.354863
    3.400000    7.349830    4.398796    5.389667
    3.500000    7.825807    4.606819    5.161736
    3.600000    8.250557    4.956754    4.931954
    3.700000    8.251747    5.020285    5.167603
    3.800000    7.798952    4.704620    5.209676
    3.900000    7.463505    4.561707    5.388570
    4.000000    7.306143    4.621363    5.664489
    4.100000    7.017082    4.617315    5.438309
    4.200000    6.917630    4.676005    5.659465
    4.300000    6.892670    4.794282    5.709977
    4.400000    6.759293    4.624777    5.222809
    4.500000    6.488255    4.383552    4.979802
    4.600000    6.090096    4.215746    4.959748
    4.700000    5.818377    4.318016    4.615637
```

### The onset and the weight

VASP's data file has the same curves more finely. Averaged over the three directions, over steps of 0.02 eV, and over each pair of arrangements, they are:

```
E (eV), at rest, pattern 1, pattern 2
0.02 0.0000 0.0000 0.0001
0.04 0.0000 0.0000 0.0002
0.06 0.0000 0.0000 0.0003
0.08 0.0000 0.0000 0.0004
0.10 0.0000 0.0000 0.0005
0.12 0.0000 0.0000 0.0006
0.14 0.0000 0.0000 0.0006
0.16 0.0000 0.0000 0.0007
0.18 0.0000 0.0000 0.0007
0.20 0.0000 0.0000 0.0007
0.22 0.0000 0.0000 0.0008
0.24 0.0000 0.0000 0.0013
0.26 0.0000 0.0000 0.0024
0.28 0.0000 0.0000 0.0052
0.30 0.0000 0.0000 0.0111
0.32 0.0000 0.0000 0.0228
0.34 0.0000 0.0000 0.0439
0.36 0.0000 0.0000 0.0784
0.38 0.0000 0.0000 0.1299
0.40 0.0000 0.0001 0.1997
0.42 0.0000 0.0003 0.2844
0.44 0.0000 0.0008 0.3758
0.46 0.0000 0.0018 0.4609
0.48 0.0000 0.0042 0.5256
0.50 0.0000 0.0091 0.5593
0.52 0.0001 0.0183 0.5593
0.54 0.0002 0.0346 0.5323
0.56 0.0006 0.0618 0.4934
0.58 0.0013 0.1038 0.4613
0.60 0.0030 0.1638 0.4526
0.62 0.0064 0.2434 0.4770
0.64 0.0126 0.3404 0.5345
0.66 0.0234 0.4492 0.6169
0.68 0.0411 0.5610 0.7112
0.70 0.0688 0.6667 0.8044
0.72 0.1098 0.7594 0.8881
0.74 0.1682 0.8373 0.9604
0.76 0.2482 0.9042 1.0253
0.78 0.3539 0.9671 1.0892
0.80 0.4880 1.0337 1.1564
0.82 0.6505 1.1088 1.2265
0.84 0.8369 1.1932 1.2942
0.86 1.0368 1.2842 1.3524
0.88 1.2348 1.3772 1.3959
0.90 1.4132 1.4678 1.4246
0.92 1.5574 1.5534 1.4443
0.94 1.6603 1.6337 1.4647
0.96 1.7257 1.7110 1.4957
0.98 1.7670 1.7887 1.5448
1.00 1.8028 1.8702 1.6146
1.02 1.8501 1.9574 1.7034
1.04 1.9178 2.0491 1.8062
1.06 2.0042 2.1419 1.9169
1.08 2.0973 2.2313 2.0298
1.10 2.1797 2.3137 2.1405
1.12 2.2355 2.3890 2.2459
1.14 2.2559 2.4610 2.3433
1.16 2.2418 2.5357 2.4300
1.18 2.2034 2.6191 2.5030
1.20 2.1556 2.7130 2.5602
1.22 2.1133 2.8138 2.6011
1.24 2.0866 2.9126 2.6286
1.26 2.0791 2.9986 2.6490
1.28 2.0879 3.0625 2.6708
1.30 2.1060 3.1004 2.7036
1.32 2.1259 3.1145 2.7548
1.34 2.1425 3.1116 2.8286
1.36 2.1564 3.1011 2.9244
1.38 2.1735 3.0923 3.0376
1.40 2.2040 3.0927 3.1605
1.42 2.2594 3.1074 3.2843
1.44 2.3487 3.1383 3.4007
1.46 2.4761 3.1840 3.5036
1.48 2.6394 3.2399 3.5895
1.50 2.8298 3.2992 3.6584
1.52 3.0331 3.3551 3.7128
1.54 3.2320 3.4036 3.7573
1.56 3.4086 3.4460 3.7973
1.58 3.5490 3.4878 3.8381
1.60 3.6457 3.5376 3.8827
1.62 3.7004 3.6030 3.9312
1.64 3.7240 3.6876 3.9795
1.66 3.7331 3.7898 4.0209
1.68 3.7457 3.9035 4.0481
1.70 3.7758 4.0208 4.0568
1.72 3.8304 4.1348 4.0489
1.74 3.9091 4.2409 4.0327
1.76 4.0061 4.3374 4.0223
1.78 4.1146 4.4247 4.0332
1.80 4.2292 4.5039 4.0786
1.82 4.3485 4.5770 4.1664
1.84 4.4747 4.6470 4.2972
1.86 4.6133 4.7191 4.4647
1.88 4.7698 4.8004 4.6564
1.90 4.9477 4.8989 4.8559
1.92 5.1442 5.0210 5.0466
1.94 5.3483 5.1687 5.2145
1.96 5.5402 5.3377 5.3513
1.98 5.6947 5.5169 5.4556
2.00 5.7873 5.6899 5.5320
2.02 5.8008 5.8374 5.5880
2.04 5.7314 5.9418 5.6309
2.06 5.5904 5.9902 5.6664
2.08 5.4029 5.9777 5.6973
2.10 5.2021 5.9092 5.7253
2.12 5.0231 5.7990 5.7511
2.14 4.8952 5.6688 5.7751
2.16 4.8373 5.5441 5.7966
2.18 4.8547 5.4483 5.8136
2.20 4.9398 5.3984 5.8232
2.22 5.0742 5.4009 5.8232
2.24 5.2344 5.4505 5.8141
2.26 5.3962 5.5319 5.7994
2.28 5.5399 5.6246 5.7847
2.30 5.6539 5.7084 5.7756
2.32 5.7351 5.7692 5.7749
2.34 5.7884 5.8014 5.7825
2.36 5.8240 5.8083 5.7964
2.38 5.8551 5.7993 5.8144
2.40 5.8960 5.7860 5.8368
2.42 5.9588 5.7793 5.8660
2.44 6.0513 5.7878 5.9055
2.46 6.1733 5.8174 5.9569
2.48 6.3154 5.8713 6.0190
2.50 6.4600 5.9508 6.0869
2.52 6.5861 6.0550 6.1548
2.54 6.6755 6.1801 6.2179
2.56 6.7190 6.3198 6.2750
2.58 6.7185 6.4657 6.3285
2.60 6.6855 6.6083 6.3830
2.62 6.6356 6.7383 6.4422
2.64 6.5835 6.8480 6.5072
2.66 6.5386 6.9319 6.5756
2.68 6.5049 6.9867 6.6423
2.70 6.4828 7.0112 6.7016
2.72 6.4729 7.0062 6.7486
2.74 6.4773 6.9740 6.7810
2.76 6.4997 6.9181 6.7986
2.78 6.5434 6.8430 6.8032
2.80 6.6085 6.7536 6.7975
2.82 6.6898 6.6547 6.7841
2.84 6.7773 6.5505 6.7649
2.86 6.8577 6.4445 6.7405
2.88 6.9181 6.3394 6.7101
2.90 6.9483 6.2386 6.6712
2.92 6.9434 6.1454 6.6208
2.94 6.9031 6.0640 6.5557
2.96 6.8310 5.9985 6.4746
2.98 6.7322 5.9520 6.3782
3.00 6.6121 5.9259 6.2703
3.02 6.4761 5.9196 6.1570
3.04 6.3294 5.9297 6.0453
3.06 6.1781 5.9510 5.9420
3.08 6.0293 5.9766 5.8522
3.10 5.8904 5.9992 5.7790
3.12 5.7683 6.0123 5.7234
3.14 5.6687 6.0116 5.6853
3.16 5.5944 5.9963 5.6636
3.18 5.5462 5.9696 5.6564
3.20 5.5216 5.9376 5.6608
3.22 5.5167 5.9078 5.6737
3.24 5.5261 5.8865 5.6913
3.26 5.5451 5.8772 5.7101
3.28 5.5705 5.8797 5.7269
3.30 5.6012 5.8913 5.7396
3.32 5.6370 5.9082 5.7471
3.34 5.6776 5.9274 5.7489
3.36 5.7211 5.9470 5.7457
3.38 5.7633 5.9660 5.7389
3.40 5.7993 5.9843 5.7305
3.42 5.8251 6.0012 5.7226
3.44 5.8392 6.0162 5.7177
3.46 5.8433 6.0288 5.7175
3.48 5.8421 6.0389 5.7230
3.50 5.8405 6.0474 5.7344
3.52 5.8430 6.0553 5.7512
3.54 5.8517 6.0638 5.7723
3.56 5.8675 6.0737 5.7965
3.58 5.8894 6.0854 5.8226
3.60 5.9157 6.0991 5.8497
3.62 5.9438 6.1151 5.8767
3.64 5.9703 6.1331 5.9030
3.66 5.9916 6.1523 5.9276
3.68 6.0047 6.1713 5.9492
3.70 6.0082 6.1880 5.9667
3.72 6.0023 6.1999 5.9796
3.74 5.9893 6.2050 5.9879
3.76 5.9714 6.2020 5.9932
3.78 5.9504 6.1905 5.9972
3.80 5.9268 6.1707 6.0019
3.82 5.9004 6.1431 6.0081
3.84 5.8712 6.1080 6.0158
3.86 5.8401 6.0659 6.0236
3.88 5.8093 6.0171 6.0293
3.90 5.7811 5.9631 6.0304
3.92 5.7573 5.9059 6.0242
3.94 5.7383 5.8486 6.0087
3.96 5.7234 5.7946 5.9829
3.98 5.7113 5.7469 5.9475
4.00 5.7007 5.7079 5.9047
4.02 5.6916 5.6785 5.8583
4.04 5.6847 5.6591 5.8125
4.06 5.6814 5.6492 5.7714
4.08 5.6837 5.6482 5.7380
4.10 5.6927 5.6554 5.7141
4.12 5.7092 5.6698 5.7001
4.14 5.7323 5.6894 5.6956
4.16 5.7599 5.7112 5.6996
4.18 5.7883 5.7314 5.7102
4.20 5.8130 5.7466 5.7245
4.22 5.8296 5.7541 5.7390
4.24 5.8349 5.7532 5.7493
4.26 5.8284 5.7443 5.7514
4.28 5.8125 5.7285 5.7426
4.30 5.7923 5.7070 5.7224
4.32 5.7741 5.6804 5.6928
4.34 5.7636 5.6487 5.6575
4.36 5.7637 5.6123 5.6213
4.38 5.7729 5.5720 5.5884
4.40 5.7852 5.5291 5.5613
4.42 5.7920 5.4854 5.5406
4.44 5.7844 5.4423 5.5246
4.46 5.7558 5.4002 5.5105
4.48 5.7043 5.3590 5.4952
4.50 5.6321 5.3178 5.4760
4.52 5.5449 5.2752 5.4512
4.54 5.4493 5.2304 5.4202
4.56 5.3515 5.1822 5.3830
4.58 5.2558 5.1299 5.3404
4.60 5.1652 5.0732 5.2937
4.62 5.0815 5.0124 5.2444
4.64 5.0065 4.9489 5.1942
4.66 4.9414 4.8853 5.1442
4.68 4.8871 4.8247 5.0951
4.70 4.8428 4.7693 5.0462
4.72 4.8067 4.7205 4.9964
```

Each is summed from zero, a row standing for 0.01 eV on either side, and the table gives the photon energy by which the area reaches each value. Areas are used since the mesh leaves spikes in the curve itself.

| Area under ε₂ from zero (eV) | Reached at rest by (eV) | At 300 K, pattern 1 (eV) | At 300 K, pattern 2 (eV) | Shift (meV) |
| --- | --- | --- | --- | --- |
| 0.01 | 0.755 | 0.618 | 0.410 | −241 ± 104 |
| 0.03 | 0.809 | 0.672 | 0.465 | −240 ± 104 |
| 0.1 | 0.885 | 0.766 | 0.601 | −202 ± 83 |
| 0.3 | 1.008 | 0.928 | 0.835 | −126 ± 47 |
| 1 | 1.340 | 1.241 | 1.215 | −112 ± 13 |
| 3 | 1.914 | 1.811 | 1.790 | −113 ± 10 |

The area in each window, in eV, shows how the motion changes the absorption there.

| Window (eV) | At rest | At 300 K |
| --- | --- | --- |
| 0.0 to 0.5 | 0.0000 | 0.0244 ± 0.0241 |
| 0.5 to 1.0 | 0.2862 | 0.4569 ± 0.0329 |
| 1.0 to 1.5 | 1.0891 | 1.3512 ± 0.0301 |
| 1.5 to 2.0 | 2.0965 | 2.1440 ± 0.0029 |
| 2.0 to 2.5 | 2.7779 | 2.8810 ± 0.0155 |
| 2.5 to 3.0 | 3.3374 | 3.2700 ± 0.0107 |
| 3.0 to 3.5 | 2.8987 | 2.9325 ± 0.0465 |
| 3.5 to 4.0 | 2.9406 | 3.0004 ± 0.0311 |
| 4.0 to 4.5 | 2.8779 | 2.8278 ± 0.0124 |

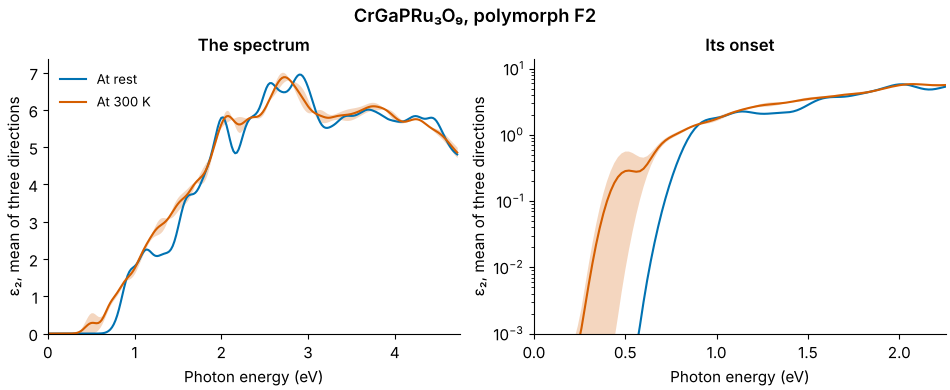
The imaginary part of the permittivity in a supercell of 60 atoms, at rest and displaced as at 300 K, on a linear and a logarithmic scale. The shading spans the two pairs of arrangements. Both curves have the same Gaussian smearing of 0.1 eV.

### Limits

The mesh's least gap at rest is 0.75 eV, against 0.75 eV at the wave vectors where the gap's shift is followed. A mesh this coarse can leave false peaks in either curve, and no finer one was tried.

The smallest areas can follow the smearing's tail and each arrangement's outermost levels, whose least gaps on the mesh are 0.64, 0.63, 0.50 and 0.46 eV. Those depend on the supercell's size, so these shifts aren't the gap's.

Electrons and holes don't interact, the gap is that of r²SCAN+rVV10+U, and spin–orbit coupling, thermal expansion and polar waves longer than the supercell are left out.

The bars are half the difference between two pairs of arrangements, and at least one in the last digit. They cover sampling alone, and two pairs can agree by chance.

The displacements are those of PET-MAD's harmonic phonons, and DFT's restoring work on them is 1.23 times the harmonic one.

### Wall time and hardware

VASP, r²SCAN+rVV10+U with spin, self-consistent density and optical spectrum of a supercell of 60 atoms: 20 min of wall time in one run, on 60 virtual x86-64 CPUs of shared hosts, with one rank on each or on every other one
VASP, r²SCAN+rVV10+U with spin, self-consistent density and optical spectrum of a supercell of 60 atoms: a median of 65 min of wall time each (36 to 71 over 4 runs, to the nearest minute), on 16 virtual x86-64 CPUs of shared hosts

## Molecular dynamics of CrGaPRu3O9, polymorph F2

Classical molecular dynamics in a learned interatomic potential, by velocity Verlet with stochastic rescaling of the velocities and of the cell, which sample the constant-temperature, constant-pressure ensemble. It asks whether the structure survives heat, where it melts, and how its atoms move. The nuclei are classical, which overstates the heat capacity and the expansion of light or stiffly bound atoms near room temperature, and understates their motion. The potential has no explicit electrons or spins. The runs last tens of picoseconds in small boxes, so surviving them shows that nothing happens quickly, and says nothing of slow decomposition.

Polymorph F2 has several orderings. Only F2-1 was run, and it stands for orderings that have 97% of the weight at 300 K. No run is long enough for the orderings to come to equilibrium, so each keeps the one that it began with unless atoms are seen to move.

### The box

Relaxed again in the learned potential, the cell has 60 atoms, with a = 8.570, b = 8.947 and c = 9.098 Å, α = 93.0°, β = 100.1° and γ = 110.8°. Its volume is 10.620 Å³ per atom, 0.2% less than in r²SCAN+rVV10. This is the smallest cell with its shortest edges, and all directions below refer to it.

| Atom | Element | x | y | z |
| --- | --- | --- | --- | --- |
| 1 | O | 0.8267 | 0.4949 | 0.9307 |
| 2 | O | 0.8335 | 0.2350 | 0.6898 |
| 3 | O | 0.7564 | 0.7946 | 0.8706 |
| 4 | O | 0.3162 | 0.0376 | 0.6207 |
| 5 | O | 0.2888 | 0.7695 | 0.6806 |
| 6 | O | 0.3027 | 0.2877 | 0.8699 |
| 7 | O | 0.0707 | 0.4972 | 0.4986 |
| 8 | O | 0.9359 | 0.5042 | 0.2368 |
| 9 | O | 0.9762 | 0.2841 | 0.9754 |
| 10 | O | 0.6006 | 0.2780 | 0.0264 |
| 11 | O | 0.7798 | 0.5213 | 0.6295 |
| 12 | O | 0.5721 | 0.0094 | 0.7704 |
| 13 | O | 0.4361 | 0.2700 | 0.4565 |
| 14 | O | 0.4235 | 0.5247 | 0.6921 |
| 15 | O | 0.3182 | 0.9897 | 0.8854 |
| 16 | O | 0.1415 | 0.9882 | 0.3322 |
| 17 | O | 0.1363 | 0.2178 | 0.5973 |
| 18 | O | 0.0227 | 0.2691 | 0.2971 |
| 19 | O | 0.8252 | 0.9845 | 0.4379 |
| 20 | O | 0.8339 | 0.7387 | 0.1959 |
| 21 | O | 0.7716 | 0.2920 | 0.3793 |
| 22 | O | 0.3132 | 0.5361 | 0.1153 |
| 23 | O | 0.2940 | 0.2653 | 0.1696 |
| 24 | O | 0.2999 | 0.7806 | 0.3726 |
| 25 | O | 0.0450 | 0.9968 | 0.0108 |
| 26 | O | 0.9411 | 0.0096 | 0.7412 |
| 27 | O | 0.9825 | 0.7718 | 0.4921 |
| 28 | O | 0.5824 | 0.7703 | 0.5253 |
| 29 | O | 0.7523 | 0.0185 | 0.1244 |
| 30 | O | 0.5734 | 0.5072 | 0.2664 |
| 31 | O | 0.4343 | 0.7738 | 0.9581 |
| 32 | O | 0.4244 | 0.0249 | 0.1966 |
| 33 | O | 0.3224 | 0.4805 | 0.3776 |
| 34 | O | 0.1295 | 0.4999 | 0.8138 |
| 35 | O | 0.1365 | 0.7214 | 0.1017 |
| 36 | O | 0.0197 | 0.7748 | 0.8128 |
| 37 | P | 0.3756 | 0.9454 | 0.7500 |
| 38 | P | 0.9520 | 0.3887 | 0.3544 |
| 39 | P | 0.3765 | 0.4409 | 0.2400 |
| 40 | P | 0.9433 | 0.8919 | 0.8599 |
| 41 | Cr | 0.0627 | 0.2585 | 0.7800 |
| 42 | Cr | 0.0619 | 0.7543 | 0.2895 |
| 43 | Cr | 0.0216 | 0.6364 | 0.6472 |
| 44 | Cr | 0.3493 | 0.6462 | 0.5256 |
| 45 | Ga | 0.0563 | 0.0054 | 0.5070 |
| 46 | Ga | 0.9754 | 0.1412 | 0.1164 |
| 47 | Ga | 0.3746 | 0.1621 | 0.0307 |
| 48 | Ga | 0.0559 | 0.5187 | 0.9957 |
| 49 | Ru | 0.6530 | 0.2848 | 0.5653 |
| 50 | Ru | 0.3958 | 0.0322 | 0.4178 |
| 51 | Ru | 0.6903 | 0.5123 | 0.0874 |
| 52 | Ru | 0.6938 | 0.2617 | 0.8437 |
| 53 | Ru | 0.6530 | 0.5425 | 0.7923 |
| 54 | Ru | 0.3929 | 0.2857 | 0.6681 |
| 55 | Ru | 0.6481 | 0.7781 | 0.0655 |
| 56 | Ru | 0.3938 | 0.5370 | 0.9128 |
| 57 | Ru | 0.6813 | 0.0060 | 0.5860 |
| 58 | Ru | 0.6882 | 0.7544 | 0.3484 |
| 59 | Ru | 0.6503 | 0.0359 | 0.3059 |
| 60 | Ru | 0.3907 | 0.7848 | 0.1694 |

It was repeated 2×2×2 times, which gives 480 atoms and a box 15.7 Å wide at its narrowest. The time step was 2 fs, set by the lightest atom.

### Heating until it flows

Three independent runs began at 100 K and were heated at 20 K/ps at zero pressure, with the cell free to change size and shape. The first run's table has every element. Each row is a mean over 2 ps. An element's order is the projection of its 20 strongest Bragg amplitudes on those of the crystal at rest, Re Σ F(hkl) F₀(hkl)* / Σ |F₀(hkl)|². Vibration lowers it gently, and melting takes it to 0. Its move is the mean squared shift, in Å², of its atoms' mean positions since two rows before. The order counts as lost from where its mean over the atoms stays under 0.25, which sliding layers or turning groups can bring about too. The box flows from where every element's move stays over 1.5 Å².

| T (K) | Enthalpy (meV/atom) | V (Å³/atom) | O order | P order | Cr order | Ga order | Ru order | Mean order | O move | P move | Cr move | Ga move | Ru move |
| --- | --- | --- | --- | --- | --- | --- | --- | --- | --- | --- | --- | --- | --- |
| 120 | 0.0 | 10.644 | 0.99 | 1.00 | 1.00 | 1.00 | 1.00 | 0.99 | 0.00 | 0.00 | 0.00 | 0.00 | 0.00 |
| 160 | 10.3 | 10.651 | 0.99 | 1.00 | 1.00 | 0.99 | 0.99 | 0.99 | 0.00 | 0.00 | 0.00 | 0.00 | 0.00 |
| 200 | 19.4 | 10.666 | 0.99 | 1.00 | 1.00 | 0.99 | 0.99 | 0.99 | 0.00 | 0.00 | 0.00 | 0.00 | 0.00 |
| 240 | 32.0 | 10.682 | 0.98 | 1.00 | 1.00 | 0.99 | 0.99 | 0.99 | 0.00 | 0.00 | 0.00 | 0.00 | 0.00 |
| 280 | 42.0 | 10.692 | 0.98 | 0.99 | 0.99 | 0.99 | 0.99 | 0.99 | 0.00 | 0.00 | 0.00 | 0.00 | 0.00 |
| 320 | 53.0 | 10.689 | 0.98 | 0.99 | 0.99 | 0.99 | 0.99 | 0.98 | 0.00 | 0.00 | 0.00 | 0.00 | 0.00 |
| 360 | 64.9 | 10.729 | 0.97 | 0.99 | 0.99 | 0.99 | 0.99 | 0.98 | 0.00 | 0.00 | 0.00 | 0.00 | 0.00 |
| 400 | 71.1 | 10.724 | 0.97 | 0.99 | 0.99 | 0.98 | 0.99 | 0.98 | 0.00 | 0.00 | 0.00 | 0.00 | 0.00 |
| 440 | 81.7 | 10.711 | 0.97 | 0.99 | 0.99 | 0.98 | 0.99 | 0.98 | 0.00 | 0.00 | 0.00 | 0.00 | 0.00 |
| 480 | 91.9 | 10.724 | 0.97 | 0.99 | 0.99 | 0.98 | 0.98 | 0.97 | 0.00 | 0.00 | 0.00 | 0.00 | 0.00 |
| 520 | 106.1 | 10.761 | 0.96 | 0.99 | 0.99 | 0.98 | 0.98 | 0.97 | 0.00 | 0.00 | 0.00 | 0.00 | 0.00 |
| 560 | 120.0 | 10.798 | 0.96 | 0.99 | 0.99 | 0.97 | 0.98 | 0.97 | 0.00 | 0.00 | 0.00 | 0.00 | 0.00 |
| 600 | 126.8 | 10.794 | 0.95 | 0.99 | 0.99 | 0.97 | 0.98 | 0.96 | 0.00 | 0.00 | 0.00 | 0.00 | 0.00 |
| 640 | 134.7 | 10.800 | 0.95 | 0.99 | 0.99 | 0.97 | 0.98 | 0.97 | 0.00 | 0.00 | 0.00 | 0.00 | 0.00 |
| 680 | 145.7 | 10.821 | 0.95 | 0.99 | 0.98 | 0.97 | 0.98 | 0.96 | 0.00 | 0.00 | 0.00 | 0.00 | 0.00 |
| 720 | 161.1 | 10.838 | 0.95 | 0.99 | 0.98 | 0.97 | 0.98 | 0.96 | 0.00 | 0.00 | 0.00 | 0.00 | 0.00 |
| 760 | 177.5 | 10.848 | 0.94 | 0.98 | 0.98 | 0.96 | 0.97 | 0.95 | 0.00 | 0.00 | 0.00 | 0.00 | 0.00 |
| 800 | 174.9 | 10.875 | 0.94 | 0.98 | 0.98 | 0.97 | 0.97 | 0.95 | 0.00 | 0.00 | 0.00 | 0.00 | 0.00 |
| 840 | 196.4 | 10.861 | 0.93 | 0.98 | 0.98 | 0.96 | 0.97 | 0.95 | 0.00 | 0.00 | 0.00 | 0.00 | 0.00 |
| 880 | 209.9 | 10.879 | 0.93 | 0.98 | 0.98 | 0.96 | 0.97 | 0.95 | 0.00 | 0.00 | 0.00 | 0.00 | 0.00 |
| 920 | 223.7 | 10.891 | 0.93 | 0.98 | 0.98 | 0.95 | 0.97 | 0.94 | 0.00 | 0.00 | 0.00 | 0.00 | 0.00 |
| 960 | 225.7 | 10.845 | 0.92 | 0.98 | 0.98 | 0.96 | 0.96 | 0.94 | 0.00 | 0.00 | 0.00 | 0.00 | 0.00 |
| 1000 | 234.6 | 10.875 | 0.93 | 0.98 | 0.98 | 0.95 | 0.97 | 0.94 | 0.00 | 0.00 | 0.00 | 0.00 | 0.00 |
| 1040 | 245.2 | 10.906 | 0.92 | 0.98 | 0.97 | 0.94 | 0.96 | 0.94 | 0.00 | 0.00 | 0.00 | 0.01 | 0.00 |
| 1080 | 261.9 | 10.935 | 0.91 | 0.98 | 0.97 | 0.95 | 0.96 | 0.93 | 0.00 | 0.00 | 0.00 | 0.00 | 0.00 |
| 1120 | 269.9 | 10.986 | 0.91 | 0.98 | 0.97 | 0.95 | 0.95 | 0.93 | 0.00 | 0.00 | 0.00 | 0.00 | 0.00 |
| 1160 | 276.7 | 10.981 | 0.90 | 0.97 | 0.96 | 0.93 | 0.95 | 0.92 | 0.00 | 0.00 | 0.00 | 0.01 | 0.00 |
| 1200 | 292.1 | 10.953 | 0.90 | 0.97 | 0.97 | 0.94 | 0.95 | 0.92 | 0.00 | 0.00 | 0.00 | 0.00 | 0.00 |
| 1240 | 302.6 | 11.028 | 0.90 | 0.97 | 0.97 | 0.94 | 0.95 | 0.92 | 0.00 | 0.00 | 0.00 | 0.01 | 0.00 |
| 1280 | 325.5 | 11.032 | 0.90 | 0.97 | 0.97 | 0.92 | 0.94 | 0.92 | 0.00 | 0.00 | 0.00 | 0.01 | 0.00 |
| 1320 | 327.1 | 11.075 | 0.89 | 0.97 | 0.96 | 0.92 | 0.94 | 0.91 | 0.00 | 0.00 | 0.00 | 0.01 | 0.00 |
| 1360 | 340.6 | 11.043 | 0.89 | 0.97 | 0.96 | 0.93 | 0.94 | 0.91 | 0.00 | 0.00 | 0.00 | 0.01 | 0.00 |
| 1400 | 356.6 | 11.081 | 0.88 | 0.96 | 0.96 | 0.91 | 0.93 | 0.90 | 0.00 | 0.00 | 0.00 | 0.01 | 0.00 |
| 1440 | 361.7 | 11.107 | 0.88 | 0.97 | 0.96 | 0.90 | 0.93 | 0.90 | 0.00 | 0.00 | 0.00 | 0.02 | 0.00 |
| 1480 | 371.4 | 11.095 | 0.87 | 0.96 | 0.95 | 0.90 | 0.93 | 0.90 | 0.00 | 0.00 | 0.00 | 0.01 | 0.00 |
| 1520 | 390.9 | 11.141 | 0.86 | 0.96 | 0.95 | 0.91 | 0.92 | 0.89 | 0.00 | 0.00 | 0.00 | 0.01 | 0.00 |
| 1560 | 399.8 | 11.197 | 0.87 | 0.96 | 0.95 | 0.91 | 0.93 | 0.89 | 0.00 | 0.00 | 0.00 | 0.01 | 0.00 |
| 1600 | 414.7 | 11.159 | 0.85 | 0.96 | 0.95 | 0.89 | 0.92 | 0.88 | 0.00 | 0.00 | 0.00 | 0.02 | 0.00 |
| 1640 | 422.0 | 11.163 | 0.85 | 0.96 | 0.95 | 0.89 | 0.92 | 0.88 | 0.00 | 0.00 | 0.00 | 0.02 | 0.00 |
| 1680 | 440.7 | 11.190 | 0.85 | 0.96 | 0.95 | 0.90 | 0.91 | 0.88 | 0.00 | 0.00 | 0.00 | 0.01 | 0.00 |
| 1720 | 446.9 | 11.247 | 0.85 | 0.95 | 0.94 | 0.87 | 0.91 | 0.88 | 0.00 | 0.01 | 0.00 | 0.04 | 0.00 |
| 1760 | 458.1 | 11.252 | 0.84 | 0.94 | 0.94 | 0.86 | 0.90 | 0.87 | 0.01 | 0.03 | 0.00 | 0.02 | 0.00 |
| 1800 | 470.2 | 11.283 | 0.83 | 0.94 | 0.94 | 0.85 | 0.90 | 0.86 | 0.00 | 0.01 | 0.00 | 0.02 | 0.00 |
| 1840 | 509.8 | 11.373 | 0.81 | 0.93 | 0.92 | 0.84 | 0.89 | 0.84 | 0.01 | 0.06 | 0.00 | 0.04 | 0.01 |
| 1880 | 509.4 | 11.342 | 0.81 | 0.93 | 0.93 | 0.86 | 0.90 | 0.85 | 0.01 | 0.06 | 0.01 | 0.08 | 0.01 |
| 1920 | 531.1 | 11.379 | 0.81 | 0.95 | 0.93 | 0.84 | 0.88 | 0.84 | 0.01 | 0.02 | 0.00 | 0.03 | 0.01 |
| 1960 | 538.3 | 11.396 | 0.79 | 0.94 | 0.93 | 0.80 | 0.86 | 0.83 | 0.01 | 0.03 | 0.01 | 0.06 | 0.01 |
| 2000 | 552.4 | 11.487 | 0.78 | 0.94 | 0.92 | 0.83 | 0.86 | 0.82 | 0.01 | 0.00 | 0.01 | 0.05 | 0.01 |
| 2040 | 582.2 | 11.537 | 0.77 | 0.94 | 0.92 | 0.81 | 0.85 | 0.81 | 0.01 | 0.01 | 0.01 | 0.08 | 0.01 |
| 2080 | 588.4 | 11.548 | 0.77 | 0.94 | 0.91 | 0.79 | 0.85 | 0.81 | 0.01 | 0.01 | 0.01 | 0.07 | 0.01 |
| 2120 | 595.2 | 11.525 | 0.76 | 0.94 | 0.91 | 0.79 | 0.84 | 0.80 | 0.01 | 0.01 | 0.01 | 0.08 | 0.01 |
| 2160 | 596.8 | 11.502 | 0.76 | 0.92 | 0.91 | 0.83 | 0.85 | 0.80 | 0.04 | 0.03 | 0.01 | 0.09 | 0.01 |
| 2200 | 622.1 | 11.450 | 0.76 | 0.92 | 0.90 | 0.83 | 0.84 | 0.80 | 0.08 | 0.04 | 0.01 | 0.05 | 0.03 |
| 2240 | 660.5 | 11.663 | 0.73 | 0.91 | 0.90 | 0.79 | 0.81 | 0.77 | 0.03 | 0.01 | 0.01 | 0.07 | 0.02 |
| 2280 | 667.2 | 11.706 | 0.70 | 0.90 | 0.88 | 0.75 | 0.80 | 0.75 | 0.03 | 0.06 | 0.02 | 0.17 | 0.05 |
| 2320 | 675.9 | 11.717 | 0.68 | 0.90 | 0.84 | 0.69 | 0.76 | 0.72 | 0.13 | 0.03 | 0.23 | 0.36 | 0.12 |
| 2360 | 705.8 | 11.833 | 0.66 | 0.89 | 0.81 | 0.68 | 0.74 | 0.71 | 0.20 | 0.07 | 0.15 | 0.15 | 0.11 |
| 2400 | 761.1 | 11.961 | 0.62 | 0.88 | 0.82 | 0.64 | 0.67 | 0.66 | 0.13 | 0.04 | 0.32 | 0.55 | 0.34 |
| 2440 | 809.8 | 12.295 | 0.45 | 0.79 | 0.68 | 0.46 | 0.53 | 0.50 | 0.42 | 0.13 | 0.53 | 1.17 | 0.61 |
| 2480 | 912.2 | 13.288 | 0.08 | 0.42 | 0.28 | 0.13 | 0.16 | 0.14 | 2.93 | 1.24 | 2.48 | 3.75 | 2.95 |
| 2520 | 992.8 | 14.118 | 0.01 | 0.17 | 0.07 | 0.03 | 0.06 | 0.04 | 8.18 | 3.42 | 8.02 | 7.07 | 6.21 |
| 2560 | 1025.1 | 14.567 | 0.00 | 0.06 | 0.04 | 0.04 | 0.02 | 0.01 | 10.84 | 5.33 | 11.88 | 10.29 | 10.19 |
| 2600 | 1004.3 | 14.618 | 0.02 | 0.03 | 0.02 | 0.02 | 0.02 | 0.02 | 13.07 | 6.55 | 12.78 | 12.40 | 15.26 |
| 2640 | 1039.1 | 14.406 | 0.02 | 0.02 | -0.01 | -0.01 | 0.01 | 0.01 | 14.59 | 6.57 | 18.17 | 12.40 | 15.78 |
| 2680 | 1040.3 | 14.186 | 0.01 | -0.01 | 0.00 | -0.01 | -0.01 | 0.00 | 14.89 | 7.59 | 17.69 | 13.13 | 14.41 |

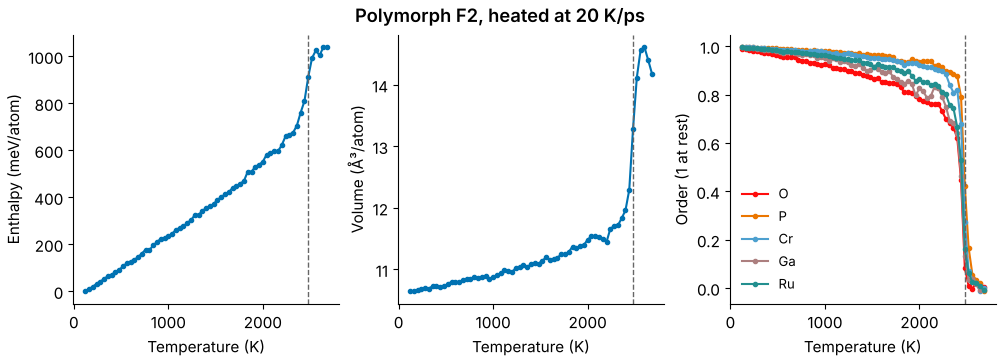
The enthalpy (from the first point), volume and each element's order as polymorph F2 is heated at 20 K/ps in the learned potential. The dashed line, at 2480 K, is where the order's mean over the atoms falls under 0.25 for good.

Heated at 20 K/ps, the crystal lost its order at about 2480 K, and all its atoms flowed from about 2520 K. A perfect crystal with no surface superheats at this rate, so it would melt below where it flowed.



### The crystal beside its own melt

A second copy of the box was melted, and cooled to 1760 K. That melt and the crystal were each followed there for 8 ps at zero pressure. The enthalpy is from the crystal at rest. Errors are from five blocks, and are doubled, since blocks so short are correlated.

|  | Enthalpy (meV/atom) | V (Å³/atom) |
| --- | --- | --- |
| Crystal | 503.4 ± 6.4 | 11.294 ± 0.053 |
| Melt | 688.6 ± 2.3 | 12.876 ± 0.034 |

So the heat of melting at that temperature is 688.6 − 503.4 = 185 ± 7 meV per atom, and the volume changes by 12.876/11.294 − 1 = 14%. A melt that is thick at that temperature may not have had time to settle, which those errors leave out.

A surface takes away the barrier to melting, so such a melt was stacked on a slab of the crystal 33.6 Å thick, cut across the b axis where that leaves the least dipole. That gave 1440 atoms, 54.1 Å long, with two interfaces of 321 Å². Copies settled for 4 ps at each temperature and then ran for 40 ps at zero pressure. Melting takes up heat and freezing gives it out, so the enthalpy shows which side grows. The table has it in meV per atom, from the mean of each run's first three values.

| Time (ps) | 1410 K | 1590 K | 1760 K | 1940 K | 2120 K | 2290 K |
| --- | --- | --- | --- | --- | --- | --- |
| 1 | 0.8 | 4.5 | 2.4 | 0.8 | -7.0 | -7.8 |
| 3 | 0.6 | 2.2 | 0.0 | -5.3 | -3.8 | -0.1 |
| 5 | -1.4 | -6.7 | -2.4 | 4.5 | 10.8 | 7.9 |
| 7 | -5.2 | -4.3 | -9.2 | 6.8 | 21.4 | 42.9 |
| 9 | -6.2 | -4.0 | -5.0 | -11.5 | 18.5 | 60.8 |
| 11 | -11.0 | -9.0 | -4.9 | -8.8 | 26.4 | 62.0 |
| 13 | -11.9 | -12.6 | 0.3 | -17.9 | 42.8 | 65.4 |
| 15 | -11.5 | -9.1 | -1.3 | -13.6 | 46.5 | 51.1 |
| 17 | -16.2 | -9.4 | -9.6 | -4.1 | 74.3 | 53.7 |
| 19 | -19.8 | -11.8 | -8.3 | 6.6 | 89.9 | 50.6 |
| 21 | -19.6 | -17.6 | -11.6 | 0.9 | 77.7 | 49.4 |
| 23 | -24.4 | -18.1 | -8.0 | -6.7 | 68.3 | 49.2 |
| 25 | -20.1 | -15.4 | -10.9 | 7.3 | 91.5 | 52.0 |
| 27 | -21.4 | -4.1 | 2.7 | 8.6 | 80.4 | 45.4 |
| 29 | -19.5 | -11.2 | 0.2 | -1.0 | 79.7 | 42.1 |
| 31 | -22.0 | -8.6 | -9.6 | -4.4 | 76.3 | 31.1 |
| 33 | -25.5 | -15.6 | -0.7 | 1.5 | 88.9 | 39.8 |
| 35 | -29.3 | -15.7 | -2.2 | 0.7 | 87.8 | 57.3 |
| 37 | -22.8 | -15.2 | -6.7 | -5.0 | 83.8 | 46.8 |
| 39 | -15.2 | -18.3 | -9.9 | -1.1 | 68.1 | 45.9 |

The mean of the last three values, over the heat of melting of 185 meV per atom, is the run's rise, which is about the share of the box that melted between those times. It misses what melted sooner, so it can be small in a hot run whose slab has gone. Its error is from the scatter between successive values, taken 1.6 times since they are correlated. The table also gives the share of each element's atoms in the slab that ended within 1.5 Å of where they began, and the share of the melt's atoms within 0.7 Å of the crystal's lattice, carried on beyond its faces, at the start and at the end. A run melts if its rise is over 6% and over twice its error. If instead no element kept 30% of its places, its slab counts as gone, by melting while it settled, provided that a colder run melted. Otherwise it has only left its places, as sliding would do too. It grows if half the melt ends on the lattice, or if the enthalpy fell by 6% and the share on the lattice rose by 10 points, since a cold melt also gives out heat by relaxing.

| T (K) | Rise (%) | O kept (%) | P kept (%) | Cr kept (%) | Ga kept (%) | Ru kept (%) | Melt on the lattice (%) | Verdict |
| --- | --- | --- | --- | --- | --- | --- | --- | --- |
| 1410 | -12 ± 2 | 98 | 100 | 98 | 91 | 96 | 8 to 13 | steady |
| 1590 | -9 ± 2 | 96 | 100 | 95 | 91 | 94 | 9 to 7 | steady |
| 1760 | -3 ± 3 | 92 | 98 | 95 | 94 | 87 | 8 to 10 | steady |
| 1940 | -1 ± 4 | 81 | 92 | 83 | 77 | 75 | 7 to 7 | steady |
| 2120 | 43 ± 6 | 2 | 5 | 0 | 0 | 1 | 6 to 4 | melts |
| 2290 | 27 ± 6 | 0 | 2 | 0 | 2 | 1 | 4 to 5 | melts |

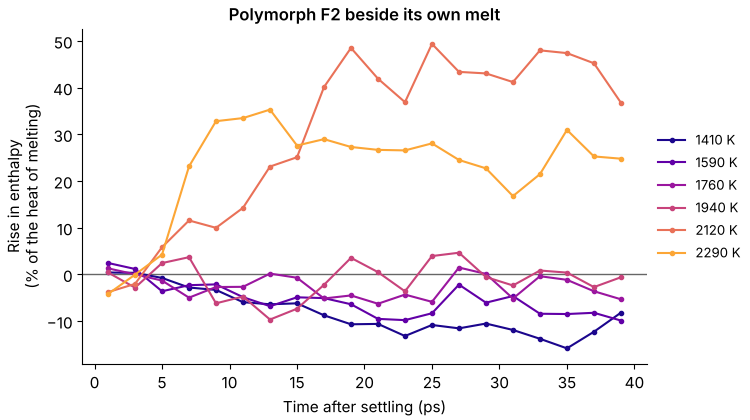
The enthalpy of a box of polymorph F2 and its melt against time, at 6 temperatures, from each run's start and as a share of the heat of melting. A rising line is melting, and a falling one is growth or a relaxing melt. A level line is a slab that neither melts nor grows, or one that has already gone.

Beside its own melt it melted from 2120 K, and at 1940 K did not clearly melt in 40 ps. It was never seen to grow, so the melting point may be well below 2120 K, and below runs in which the slab stood. A complex crystal grows far more slowly than it melts, and a slab this thin can melt a little below the bulk. This is melting to a liquid of the same composition, and a real sample may first split into other compounds, which takes longer than any of these runs.

### Runs at fixed temperatures

Independent runs began from the crystal at rest. Each settled for 10 ps and was measured for 20 ps at zero pressure, and then ran for 20 ps in its mean cell with a weak thermostat, so that the vibrations are undisturbed. The temperatures were chosen from the runs above. The enthalpy is measured from the crystal at rest, and errors are from five blocks.

| T set (K) | T found (K) | Enthalpy (meV/atom) | V (Å³/atom) | a (Å) | b (Å) | c (Å) | α (°) | β (°) | γ (°) |
| --- | --- | --- | --- | --- | --- | --- | --- | --- | --- |
| 300 | 298 | 78.2 ± 0.4 | 10.701 ± 0.005 | 8.591 ± 0.003 | 8.970 ± 0.004 | 9.117 ± 0.003 | 93.20 ± 0.03 | 99.91 ± 0.04 | 110.74 ± 0.04 |
| 700 | 697 | 185.3 ± 1.1 | 10.830 ± 0.005 | 8.627 ± 0.002 | 9.012 ± 0.005 | 9.151 ± 0.002 | 93.65 ± 0.05 | 99.65 ± 0.05 | 110.79 ± 0.03 |
| 1125 | 1119 | 304.4 ± 1.4 | 10.984 ± 0.007 | 8.673 ± 0.005 | 9.027 ± 0.006 | 9.206 ± 0.003 | 94.21 ± 0.07 | 99.60 ± 0.05 | 110.44 ± 0.06 |
| 1550 | 1561 | 437.1 ± 4.0 | 11.152 ± 0.017 | 8.731 ± 0.009 | 9.069 ± 0.008 | 9.243 ± 0.003 | 94.72 ± 0.11 | 99.36 ± 0.10 | 110.38 ± 0.04 |
| 1950 | 1967 | 572.8 ± 5.1 | 11.394 ± 0.030 | 8.790 ± 0.013 | 9.130 ± 0.019 | 9.311 ± 0.014 | 95.88 ± 0.22 | 99.16 ± 0.30 | 109.87 ± 0.15 |

A run that is still changing shows a drift. These are successive tenths of each measured stretch, as the enthalpy in meV per atom and V in Å³ per atom.

| Tenth | 300 K | 700 K | 1125 K | 1550 K | 1950 K |
| --- | --- | --- | --- | --- | --- |
| 1 | 76.4, 10.679 | 182.7, 10.859 | 305.7, 11.006 | 441.8, 11.169 | 582.9, 11.376 |
| 2 | 78.3, 10.703 | 184.5, 10.812 | 305.3, 10.995 | 456.5, 11.217 | 558.1, 11.317 |
| 3 | 77.7, 10.703 | 189.3, 10.819 | 301.1, 10.948 | 440.6, 11.181 | 568.3, 11.317 |
| 4 | 79.7, 10.714 | 186.1, 10.856 | 303.2, 10.978 | 428.6, 11.104 | 582.9, 11.298 |
| 5 | 78.0, 10.717 | 187.3, 10.824 | 300.0, 10.984 | 441.6, 11.169 | 590.6, 11.416 |
| 6 | 77.7, 10.712 | 187.3, 10.822 | 306.4, 11.006 | 445.6, 11.204 | 589.7, 11.467 |
| 7 | 79.9, 10.687 | 186.7, 10.852 | 301.6, 10.941 | 428.1, 11.078 | 572.5, 11.437 |
| 8 | 78.6, 10.691 | 185.2, 10.828 | 317.5, 11.010 | 430.1, 11.130 | 546.3, 11.369 |
| 9 | 78.9, 10.688 | 180.0, 10.819 | 297.9, 10.975 | 428.6, 11.146 | 576.8, 11.455 |
| 10 | 76.3, 10.713 | 184.2, 10.810 | 305.4, 10.994 | 429.4, 11.127 | 559.7, 11.489 |

Straight lines were put through the runs at 300, 700, 1125 and 1550 K. They take the two coldest runs, and further ones for as long as the framework stands, no element diffuses and the relaxed frame stays within 3 meV per atom of the coldest's (below). A line's slope is Σ (T − T̄) y / Σ (T − T̄)², where T is the temperature found and Σ (T − T̄)² = 887089 K². With y = ln V, the volume's expansion is 29.119/887089 = 33 ± 1 × 10⁻⁶/K. The same for a, b and c gives 13 ± 1, 8 ± 1 and 11 ± 1 × 10⁻⁶/K. With y the enthalpy in meV, the heat capacity is 252070/887089 = 0.2842 meV/K per atom, or 3.30 ± 0.06 k. The errors are from the blocks' errors, or from the points' scatter about the line where that is larger. These are means over that range with classical nuclei, and a classical harmonic crystal has exactly 3 k.

### Whether it survives

The last frame of each run was relaxed at 0 K, cell and all. A crystal that only vibrated returns to its starting energy, one that gathered defects ends above it, and an end below it is a lower structure or distortion that this box can hold. The framework counts as standing if the order's mean over the atoms is over 0.2 and some element's is over 0.3.

| T (K) | O order | P order | Cr order | Ga order | Ru order | Mean order | Relaxed energy (meV/atom) | Relaxed V (Å³/atom) | Atoms off their sites |
| --- | --- | --- | --- | --- | --- | --- | --- | --- | --- |
| 300 | 0.98 | 0.99 | 0.99 | 0.99 | 0.99 | 0.98 | 0.0 | 10.620 | 0 |
| 700 | 0.94 | 0.98 | 0.98 | 0.96 | 0.97 | 0.96 | 0.0 | 10.620 | 0 |
| 1125 | 0.91 | 0.98 | 0.97 | 0.94 | 0.95 | 0.93 | 1.0 | 10.627 | 1 Ga |
| 1550 | 0.86 | 0.97 | 0.95 | 0.91 | 0.92 | 0.89 | 0.0 | 10.621 | 0 |
| 1950 | 0.81 | 0.93 | 0.92 | 0.82 | 0.88 | 0.84 | 5.7 | 10.615 | 1 P, 1 Ga, 1 Ru |

The framework stood for 50 ps at 300, 700, 1125, 1550 and 1950 K. Relaxed at 0 K, the last frame from 300, 700 and 1550 K returned to the starting structure. That from 1950 K ended 5.7 meV per atom above the starting structure, with 3 atoms more than 0.7 Å from any starting site of their element, and 1125 K gave a higher state too. No element's own diffusion was resolved while the framework stood.

### Thermal motion

The atoms' paths were followed over the last 40 ps of each run.

The mean squared displacement of O, in Å²:

| Time (ps) | 300 K | 700 K | 1125 K | 1550 K | 1950 K |
| --- | --- | --- | --- | --- | --- |
| 0.05 | 0.025 | 0.062 | 0.105 | 0.154 | 0.215 |
| 0.10 | 0.032 | 0.081 | 0.137 | 0.202 | 0.290 |
| 0.15 | 0.030 | 0.077 | 0.128 | 0.194 | 0.296 |
| 0.25 | 0.029 | 0.078 | 0.131 | 0.201 | 0.307 |
| 0.45 | 0.026 | 0.069 | 0.118 | 0.182 | 0.289 |
| 0.75 | 0.027 | 0.070 | 0.120 | 0.180 | 0.279 |
| 1.35 | 0.026 | 0.070 | 0.121 | 0.185 | 0.286 |
| 2.30 | 0.027 | 0.068 | 0.118 | 0.183 | 0.288 |
| 4.00 | 0.026 | 0.070 | 0.117 | 0.184 | 0.288 |
| 6.00 | 0.027 | 0.067 | 0.119 | 0.182 | 0.293 |
| 8.00 | 0.026 | 0.071 | 0.120 | 0.188 | 0.287 |
| 10.00 | 0.027 | 0.071 | 0.117 | 0.187 | 0.296 |
| 12.00 | 0.026 | 0.069 | 0.120 | 0.178 | 0.286 |
| 14.00 | 0.026 | 0.070 | 0.119 | 0.181 | 0.292 |
| 16.00 | 0.025 | 0.069 | 0.117 | 0.186 | 0.285 |

The mean squared displacement of P, in Å²:

| Time (ps) | 300 K | 700 K | 1125 K | 1550 K | 1950 K |
| --- | --- | --- | --- | --- | --- |
| 0.05 | 0.014 | 0.034 | 0.055 | 0.078 | 0.101 |
| 0.10 | 0.020 | 0.050 | 0.084 | 0.123 | 0.172 |
| 0.15 | 0.020 | 0.051 | 0.083 | 0.124 | 0.179 |
| 0.25 | 0.018 | 0.049 | 0.080 | 0.119 | 0.178 |
| 0.45 | 0.016 | 0.042 | 0.070 | 0.107 | 0.167 |
| 0.75 | 0.017 | 0.043 | 0.074 | 0.108 | 0.160 |
| 1.35 | 0.016 | 0.043 | 0.075 | 0.114 | 0.168 |
| 2.30 | 0.016 | 0.042 | 0.072 | 0.116 | 0.173 |
| 4.00 | 0.016 | 0.043 | 0.074 | 0.124 | 0.178 |
| 6.00 | 0.016 | 0.039 | 0.079 | 0.128 | 0.177 |
| 8.00 | 0.015 | 0.044 | 0.079 | 0.136 | 0.187 |
| 10.00 | 0.016 | 0.042 | 0.080 | 0.136 | 0.191 |
| 12.00 | 0.015 | 0.041 | 0.090 | 0.138 | 0.193 |
| 14.00 | 0.016 | 0.042 | 0.083 | 0.137 | 0.199 |
| 16.00 | 0.015 | 0.042 | 0.080 | 0.138 | 0.191 |

The mean squared displacement of Cr, in Å²:

| Time (ps) | 300 K | 700 K | 1125 K | 1550 K | 1950 K |
| --- | --- | --- | --- | --- | --- |
| 0.05 | 0.018 | 0.045 | 0.073 | 0.104 | 0.139 |
| 0.10 | 0.021 | 0.054 | 0.095 | 0.144 | 0.212 |
| 0.15 | 0.019 | 0.051 | 0.090 | 0.137 | 0.211 |
| 0.25 | 0.019 | 0.055 | 0.095 | 0.145 | 0.227 |
| 0.45 | 0.016 | 0.047 | 0.084 | 0.130 | 0.212 |
| 0.75 | 0.018 | 0.047 | 0.083 | 0.125 | 0.202 |
| 1.35 | 0.018 | 0.047 | 0.086 | 0.132 | 0.208 |
| 2.30 | 0.018 | 0.047 | 0.082 | 0.129 | 0.210 |
| 4.00 | 0.018 | 0.049 | 0.080 | 0.130 | 0.209 |
| 6.00 | 0.019 | 0.045 | 0.084 | 0.127 | 0.220 |
| 8.00 | 0.018 | 0.049 | 0.079 | 0.134 | 0.207 |
| 10.00 | 0.018 | 0.050 | 0.085 | 0.136 | 0.209 |
| 12.00 | 0.018 | 0.048 | 0.083 | 0.124 | 0.214 |
| 14.00 | 0.017 | 0.046 | 0.089 | 0.128 | 0.224 |
| 16.00 | 0.018 | 0.052 | 0.079 | 0.135 | 0.210 |

The mean squared displacement of Ga, in Å²:

| Time (ps) | 300 K | 700 K | 1125 K | 1550 K | 1950 K |
| --- | --- | --- | --- | --- | --- |
| 0.05 | 0.018 | 0.044 | 0.070 | 0.097 | 0.128 |
| 0.10 | 0.037 | 0.093 | 0.152 | 0.219 | 0.299 |
| 0.15 | 0.039 | 0.106 | 0.178 | 0.269 | 0.384 |
| 0.25 | 0.031 | 0.098 | 0.175 | 0.287 | 0.447 |
| 0.45 | 0.028 | 0.082 | 0.155 | 0.254 | 0.426 |
| 0.75 | 0.031 | 0.082 | 0.155 | 0.250 | 0.434 |
| 1.35 | 0.028 | 0.081 | 0.160 | 0.264 | 0.442 |
| 2.30 | 0.028 | 0.081 | 0.158 | 0.262 | 0.455 |
| 4.00 | 0.028 | 0.083 | 0.158 | 0.259 | 0.441 |
| 6.00 | 0.028 | 0.079 | 0.163 | 0.250 | 0.455 |
| 8.00 | 0.027 | 0.083 | 0.161 | 0.264 | 0.448 |
| 10.00 | 0.028 | 0.084 | 0.169 | 0.275 | 0.465 |
| 12.00 | 0.028 | 0.086 | 0.157 | 0.244 | 0.427 |
| 14.00 | 0.029 | 0.082 | 0.169 | 0.266 | 0.464 |
| 16.00 | 0.026 | 0.088 | 0.157 | 0.280 | 0.478 |

The mean squared displacement of Ru, in Å²:

| Time (ps) | 300 K | 700 K | 1125 K | 1550 K | 1950 K |
| --- | --- | --- | --- | --- | --- |
| 0.05 | 0.012 | 0.029 | 0.048 | 0.068 | 0.092 |
| 0.10 | 0.021 | 0.054 | 0.095 | 0.146 | 0.216 |
| 0.15 | 0.020 | 0.056 | 0.100 | 0.161 | 0.262 |
| 0.25 | 0.017 | 0.050 | 0.088 | 0.147 | 0.255 |
| 0.45 | 0.015 | 0.043 | 0.079 | 0.132 | 0.234 |
| 0.75 | 0.017 | 0.044 | 0.081 | 0.130 | 0.224 |
| 1.35 | 0.016 | 0.045 | 0.082 | 0.134 | 0.235 |
| 2.30 | 0.016 | 0.043 | 0.079 | 0.132 | 0.240 |
| 4.00 | 0.016 | 0.045 | 0.077 | 0.130 | 0.239 |
| 6.00 | 0.016 | 0.043 | 0.077 | 0.134 | 0.245 |
| 8.00 | 0.016 | 0.045 | 0.082 | 0.135 | 0.239 |
| 10.00 | 0.016 | 0.044 | 0.078 | 0.131 | 0.238 |
| 12.00 | 0.016 | 0.046 | 0.081 | 0.135 | 0.244 |
| 14.00 | 0.016 | 0.045 | 0.081 | 0.132 | 0.254 |
| 16.00 | 0.015 | 0.045 | 0.082 | 0.135 | 0.240 |

U is the variance of an atom's position along one direction, for the atoms that kept to one site, with their mean position over each picosecond within 1 Å of it, and B = 8π²U is the thermal factor that diffraction would measure. Their errors are from the scatter among copies of one site, and from how far the run was off its temperature, and are doubled, since the copies don't move independently. The counts and the furthest move compare an atom's mean position in the last picosecond with that in the first, so they leave out vibration and fast turning. D is a sixth of the slope of the mean squared displacement, between a tenth and four tenths of the run. It is resolved if it's over three times its error, from resampling the atoms, and ten atoms went beyond 2 Å, or if it's over twice its error and five went beyond 6 Å. The element then diffuses if two went beyond 6 Å, and otherwise D is an upper limit. Short of that, it changes place if any atom went beyond 2 Å, and strays if over a quarter of its atoms didn't keep to one site. Otherwise it vibrates, off its site if half its atoms ended over 0.5 Å from any.

| T (K) | Element | Atoms | Kept one site | Median from a site (Å) | U (Å²) | B (Å²) | Over 2 Å | Over 6 Å | Furthest (Å) | D (cm²/s) | Verdict |
| --- | --- | --- | --- | --- | --- | --- | --- | --- | --- | --- | --- |
| 300 | O | 288 | 288 | 0.01 | 0.0044 ± 0.0001 | 0.34 ± 0.01 | 0 | 0 | 0.1 | not resolved | vibrates |
| 300 | P | 32 | 32 | 0.01 | 0.0027 ± 0.0001 | 0.21 ± 0.01 | 0 | 0 | 0.0 | not resolved | vibrates |
| 300 | Cr | 32 | 32 | 0.01 | 0.0029 ± 0.0001 | 0.23 ± 0.01 | 0 | 0 | 0.0 | not resolved | vibrates |
| 300 | Ga | 32 | 32 | 0.01 | 0.0048 ± 0.0001 | 0.38 ± 0.01 | 0 | 0 | 0.0 | not resolved | vibrates |
| 300 | Ru | 96 | 96 | 0.01 | 0.0026 ± 0.0001 | 0.21 ± 0.01 | 0 | 0 | 0.0 | not resolved | vibrates |
| 700 | O | 288 | 288 | 0.02 | 0.0116 ± 0.0001 | 0.91 ± 0.01 | 0 | 0 | 0.1 | not resolved | vibrates |
| 700 | P | 32 | 32 | 0.02 | 0.0072 ± 0.0001 | 0.57 ± 0.01 | 0 | 0 | 0.1 | not resolved | vibrates |
| 700 | Cr | 32 | 32 | 0.02 | 0.0079 ± 0.0002 | 0.62 ± 0.01 | 0 | 0 | 0.0 | not resolved | vibrates |
| 700 | Ga | 32 | 32 | 0.02 | 0.0138 ± 0.0005 | 1.09 ± 0.04 | 0 | 0 | 0.1 | not resolved | vibrates |
| 700 | Ru | 96 | 96 | 0.02 | 0.0073 ± 0.0001 | 0.58 ± 0.01 | 0 | 0 | 0.1 | not resolved | vibrates |
| 1125 | O | 288 | 288 | 0.04 | 0.0198 ± 0.0002 | 1.57 ± 0.02 | 0 | 0 | 0.2 | not resolved | vibrates |
| 1125 | P | 32 | 32 | 0.03 | 0.0130 ± 0.0023 | 1.03 ± 0.18 | 0 | 0 | 0.1 | not resolved | vibrates |
| 1125 | Cr | 32 | 32 | 0.03 | 0.0139 ± 0.0003 | 1.10 ± 0.02 | 0 | 0 | 0.1 | not resolved | vibrates |
| 1125 | Ga | 32 | 31 | 0.05 | 0.0264 ± 0.0013 | 2.08 ± 0.11 | 0 | 0 | 0.3 | not resolved | vibrates |
| 1125 | Ru | 96 | 96 | 0.03 | 0.0132 ± 0.0002 | 1.04 ± 0.02 | 0 | 0 | 0.1 | not resolved | vibrates |
| 1550 | O | 288 | 288 | 0.06 | 0.0307 ± 0.0005 | 2.42 ± 0.04 | 0 | 0 | 0.3 | not resolved | vibrates |
| 1550 | P | 32 | 32 | 0.04 | 0.0211 ± 0.0036 | 1.66 ± 0.28 | 0 | 0 | 0.1 | not resolved | vibrates |
| 1550 | Cr | 32 | 32 | 0.04 | 0.0217 ± 0.0005 | 1.71 ± 0.04 | 0 | 0 | 0.3 | not resolved | vibrates |
| 1550 | Ga | 32 | 31 | 0.07 | 0.0435 ± 0.0021 | 3.43 ± 0.16 | 0 | 0 | 0.9 | not resolved | vibrates |
| 1550 | Ru | 96 | 95 | 0.06 | 0.0219 ± 0.0004 | 1.73 ± 0.03 | 0 | 0 | 0.3 | not resolved | vibrates |
| 1950 | O | 288 | 288 | 0.09 | 0.0480 ± 0.0009 | 3.79 ± 0.07 | 0 | 0 | 0.5 | not resolved | vibrates |
| 1950 | P | 32 | 32 | 0.07 | 0.0312 ± 0.0042 | 2.46 ± 0.33 | 0 | 0 | 1.0 | not resolved | vibrates |
| 1950 | Cr | 32 | 32 | 0.06 | 0.0347 ± 0.0010 | 2.74 ± 0.08 | 0 | 0 | 0.2 | not resolved | vibrates |
| 1950 | Ga | 32 | 32 | 0.14 | 0.0750 ± 0.0044 | 5.92 ± 0.34 | 0 | 0 | 1.1 | not resolved | vibrates |
| 1950 | Ru | 96 | 91 | 0.08 | 0.0379 ± 0.0010 | 2.99 ± 0.08 | 0 | 0 | 0.7 | not resolved | vibrates |

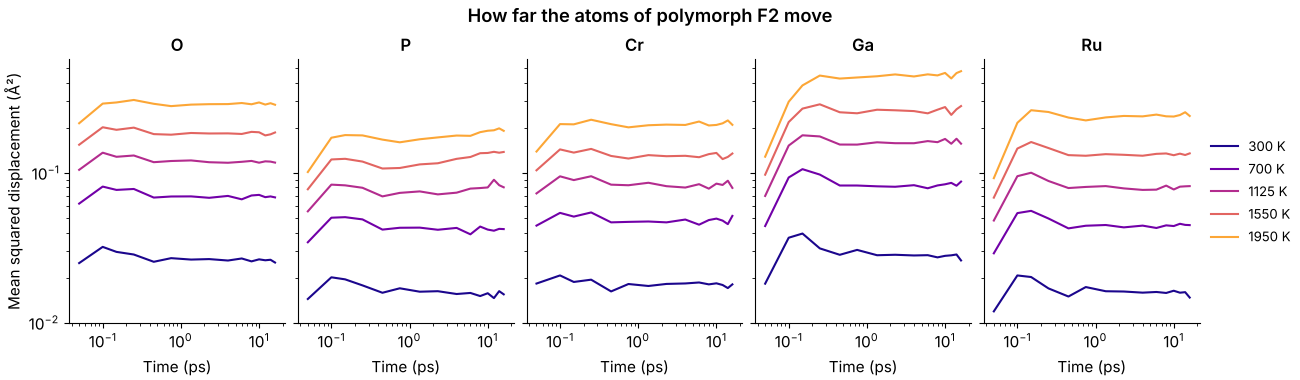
Each element's mean squared displacement against time in polymorph F2, with no defects put in. A level line is bounded motion, such as vibration or a group's turning, and one that keeps rising is hopping, diffusion or the sliding of layers or chains.

### Radial distributions

g(r) is the density of one element's atoms at a distance r from another's, over their mean density. It was gathered in the mean cell in steps of 0.05 Å, and is printed in steps of 0.1 Å from the first that isn't empty.

At 300 K:

| r (Å) | O–O | O–P | O–Cr | O–Ga | O–Ru | P–P | P–Cr | P–Ga | P–Ru | Cr–Cr | Cr–Ga | Cr–Ru | Ga–Ga | Ga–Ru | Ru–Ru |
| --- | --- | --- | --- | --- | --- | --- | --- | --- | --- | --- | --- | --- | --- | --- | --- |
| 1.45 | 0 | 4.39 | 0 | 0 | 0 | 0 | 0 | 0 | 0 | 0 | 0 | 0 | 0 | 0 | 0 |
| 1.55 | 0 | 18.13 | 0 | 0 | 0 | 0 | 0 | 0 | 0 | 0 | 0 | 0 | 0 | 0 | 0 |
| 1.65 | 0 | 1.48 | 0 | 0 | 0 | 0 | 0 | 0 | 0 | 0 | 0 | 0 | 0 | 0 | 0 |
| 1.75 | 0 | 0 | 0.02 | 0.86 | 0 | 0 | 0 | 0 | 0 | 0 | 0 | 0 | 0 | 0 | 0 |
| 1.85 | 0 | 0 | 2.72 | 9.01 | 0.40 | 0 | 0 | 0 | 0 | 0 | 0 | 0 | 0 | 0 | 0 |
| 1.95 | 0 | 0 | 8.96 | 5.01 | 4.06 | 0 | 0 | 0 | 0 | 0 | 0 | 0 | 0 | 0 | 0 |
| 2.05 | 0 | 0 | 5.81 | 1.34 | 7.04 | 0 | 0 | 0 | 0 | 0 | 0 | 0 | 0 | 0 | 0 |
| 2.15 | 0 | 0 | 2.19 | 0.97 | 2.83 | 0 | 0 | 0 | 0 | 0 | 0 | 0 | 0 | 0 | 0 |
| 2.25 | 0 | 0 | 0.84 | 0.74 | 0.49 | 0 | 0 | 0 | 0 | 0 | 0 | 0 | 0 | 0 | 0 |
| 2.35 | 0.16 | 0 | 0.37 | 0.51 | 0.22 | 0 | 0 | 0 | 0 | 0 | 0 | 0 | 0 | 0 | 0.01 |
| 2.45 | 1.62 | 0.02 | 0.12 | 0.52 | 0.22 | 0 | 0 | 0 | 0 | 0 | 0 | 0 | 0 | 0 | 0.91 |
| 2.55 | 2.64 | 0.29 | 0.03 | 0.59 | 0.16 | 0 | 0 | 0 | 0 | 0 | 0 | 0 | 0 | 0 | 8.10 |
| 2.65 | 2.03 | 0.51 | 0 | 0.47 | 0.07 | 0 | 0 | 0 | 0 | 0 | 0 | 0 | 0 | 0 | 6.16 |
| 2.75 | 2.26 | 0.21 | 0 | 0.30 | 0.02 | 0 | 0 | 0 | 0 | 0 | 0.03 | 0 | 0 | 0 | 2.50 |
| 2.85 | 2.55 | 0.19 | 0.01 | 0.27 | 0.01 | 0 | 0 | 0 | 0 | 0 | 1.07 | 0.02 | 0 | 0 | 1.71 |
| 2.95 | 2.26 | 0.51 | 0.07 | 0.27 | 0.10 | 0 | 0 | 1.12 | 0.11 | 0.02 | 4.19 | 0.58 | 0 | 0.24 | 1.30 |
| 3.05 | 2.03 | 0.62 | 0.16 | 0.25 | 0.42 | 0 | 0.36 | 7.00 | 2.29 | 0.71 | 1.96 | 2.08 | 0 | 1.98 | 3.68 |
| 3.15 | 1.68 | 0.33 | 0.25 | 0.20 | 0.70 | 0 | 8.12 | 4.92 | 5.74 | 3.27 | 0.93 | 1.69 | 0 | 3.41 | 3.83 |
| 3.25 | 1.01 | 0.31 | 0.26 | 0.34 | 1.05 | 0 | 11.85 | 0.61 | 2.76 | 2.14 | 3.25 | 1.36 | 0.06 | 1.84 | 0.83 |
| 3.35 | 0.54 | 0.56 | 0.53 | 0.84 | 1.44 | 0 | 2.56 | 1.45 | 1.43 | 2.04 | 4.11 | 2.85 | 0.69 | 2.55 | 0.05 |
| 3.45 | 0.36 | 2.09 | 1.04 | 1.18 | 1.30 | 0 | 1.14 | 3.73 | 1.01 | 5.05 | 3.49 | 2.51 | 3.74 | 2.35 | 0 |
| 3.55 | 0.34 | 2.93 | 1.41 | 1.35 | 1.11 | 0 | 0.31 | 4.35 | 0.76 | 3.23 | 3.14 | 2.20 | 3.49 | 1.59 | 0 |
| 3.65 | 0.27 | 1.51 | 2.16 | 1.81 | 1.21 | 0.09 | 0.02 | 3.46 | 0.44 | 1.30 | 1.32 | 1.79 | 1.91 | 1.89 | 0 |
| 3.75 | 0.25 | 0.89 | 2.35 | 2.20 | 1.18 | 1.74 | 0 | 1.72 | 0.71 | 1.89 | 0.23 | 1.13 | 1.66 | 1.82 | 0 |
| 3.85 | 0.42 | 1.31 | 1.66 | 1.97 | 0.98 | 4.35 | 0 | 0.53 | 0.50 | 1.33 | 0.04 | 1.00 | 1.65 | 0.70 | 0 |
| 3.95 | 0.67 | 2.26 | 1.07 | 1.21 | 0.71 | 2.21 | 0.03 | 0.97 | 0.32 | 0.38 | 0.15 | 0.48 | 1.06 | 0.08 | 0.02 |
| 4.05 | 1.15 | 2.27 | 0.72 | 0.75 | 0.54 | 0.19 | 0.40 | 1.38 | 1.33 | 0.01 | 0.56 | 0.53 | 0.26 | 0.01 | 0.26 |
| 4.15 | 1.19 | 1.47 | 0.79 | 0.81 | 0.65 | 0 | 1.32 | 1.00 | 1.81 | 0 | 0.72 | 0.46 | 0.05 | 0.04 | 1.06 |
| 4.25 | 0.81 | 0.97 | 1.14 | 1.10 | 1.17 | 0 | 1.39 | 0.23 | 1.09 | 0.01 | 0.37 | 0.46 | 0 | 0.23 | 1.48 |
| 4.35 | 0.67 | 0.87 | 1.42 | 1.52 | 1.96 | 0 | 1.23 | 0.02 | 0.42 | 0.27 | 0.06 | 0.46 | 0 | 0.53 | 0.37 |
| 4.45 | 0.65 | 0.77 | 1.47 | 1.22 | 2.10 | 0 | 2.22 | 0 | 0.23 | 1.18 | 0.02 | 0.16 | 0 | 0.49 | 0.10 |
| 4.55 | 0.73 | 0.42 | 1.26 | 1.46 | 1.50 | 0 | 2.19 | 0.02 | 0.67 | 1.25 | 0.22 | 0.05 | 0 | 0.60 | 0.32 |
| 4.65 | 0.85 | 0.27 | 1.17 | 1.47 | 1.36 | 0 | 1.04 | 0.21 | 1.00 | 0.42 | 0.74 | 0.31 | 0.07 | 0.98 | 0.55 |
| 4.75 | 1.05 | 0.20 | 1.18 | 0.92 | 1.55 | 0.01 | 0.08 | 0.67 | 1.35 | 0.01 | 1.32 | 0.93 | 0.67 | 1.35 | 0.61 |
| 4.85 | 1.34 | 0.34 | 1.15 | 0.58 | 1.70 | 0.32 | 0.02 | 1.07 | 1.41 | 0 | 1.10 | 0.79 | 1.95 | 1.12 | 0.56 |
| 4.95 | 1.45 | 0.67 | 0.95 | 0.52 | 1.02 | 1.33 | 0.17 | 1.17 | 1.62 | 0 | 0.56 | 0.99 | 2.07 | 0.99 | 0.92 |
| 5.05 | 1.57 | 1.20 | 0.54 | 0.46 | 0.42 | 2.23 | 0.40 | 0.74 | 1.39 | 0 | 0.23 | 1.30 | 1.14 | 0.73 | 1.47 |
| 5.15 | 1.72 | 1.23 | 0.25 | 0.57 | 0.32 | 1.02 | 0.48 | 0.41 | 0.55 | 0 | 0.22 | 1.47 | 0.92 | 0.69 | 1.63 |
| 5.25 | 1.70 | 0.95 | 0.34 | 0.58 | 0.29 | 0.12 | 0.18 | 0.72 | 1.06 | 0 | 1.57 | 2.17 | 0.89 | 1.45 | 0.69 |
| 5.35 | 1.38 | 0.73 | 0.56 | 0.60 | 0.38 | 0.01 | 0.20 | 1.48 | 2.45 | 0.09 | 2.40 | 1.79 | 1.23 | 2.31 | 0.35 |
| 5.45 | 1.08 | 0.60 | 0.86 | 0.56 | 0.67 | 0.38 | 1.13 | 0.76 | 2.09 | 0.77 | 1.16 | 1.61 | 1.64 | 2.08 | 0.54 |
| 5.55 | 0.86 | 0.65 | 1.04 | 0.68 | 0.95 | 1.82 | 1.64 | 0.13 | 1.36 | 1.14 | 0.22 | 2.14 | 1.47 | 2.04 | 0.63 |
| 5.65 | 0.72 | 0.85 | 0.91 | 0.87 | 0.96 | 1.58 | 1.54 | 0.46 | 1.35 | 1.08 | 0.09 | 2.81 | 1.37 | 2.74 | 0.32 |
| 5.75 | 0.62 | 0.94 | 0.67 | 0.84 | 0.88 | 0.31 | 1.80 | 1.50 | 1.35 | 1.33 | 0.60 | 2.56 | 1.24 | 2.14 | 0.04 |
| 5.85 | 0.54 | 1.09 | 0.66 | 0.92 | 1.01 | 0 | 1.78 | 1.37 | 1.21 | 1.17 | 1.07 | 1.26 | 1.51 | 1.31 | 0 |
| 5.95 | 0.54 | 1.27 | 0.93 | 1.10 | 1.04 | 0.04 | 1.25 | 0.43 | 1.26 | 0.34 | 1.02 | 0.53 | 1.10 | 0.79 | 0.01 |

At 700 K:

| r (Å) | O–O | O–P | O–Cr | O–Ga | O–Ru | P–P | P–Cr | P–Ga | P–Ru | Cr–Cr | Cr–Ga | Cr–Ru | Ga–Ga | Ga–Ru | Ru–Ru |
| --- | --- | --- | --- | --- | --- | --- | --- | --- | --- | --- | --- | --- | --- | --- | --- |
| 1.45 | 0 | 5.31 | 0 | 0 | 0 | 0 | 0 | 0 | 0 | 0 | 0 | 0 | 0 | 0 | 0 |
| 1.55 | 0 | 15.88 | 0 | 0 | 0 | 0 | 0 | 0 | 0 | 0 | 0 | 0 | 0 | 0 | 0 |
| 1.65 | 0 | 2.94 | 0 | 0.03 | 0 | 0 | 0 | 0 | 0 | 0 | 0 | 0 | 0 | 0 | 0 |
| 1.75 | 0 | 0.05 | 0.26 | 2.08 | 0.02 | 0 | 0 | 0 | 0 | 0 | 0 | 0 | 0 | 0 | 0 |
| 1.85 | 0 | 0 | 3.47 | 7.29 | 0.72 | 0 | 0 | 0 | 0 | 0 | 0 | 0 | 0 | 0 | 0 |
| 1.95 | 0 | 0 | 7.64 | 4.95 | 4.07 | 0 | 0 | 0 | 0 | 0 | 0 | 0 | 0 | 0 | 0 |
| 2.05 | 0 | 0 | 5.49 | 1.75 | 5.89 | 0 | 0 | 0 | 0 | 0 | 0 | 0 | 0 | 0 | 0 |
| 2.15 | 0 | 0 | 2.43 | 0.97 | 3.14 | 0 | 0 | 0 | 0 | 0 | 0 | 0 | 0 | 0 | 0 |
| 2.25 | 0.03 | 0 | 1.06 | 0.74 | 0.95 | 0 | 0 | 0 | 0 | 0 | 0 | 0 | 0 | 0 | 0 |
| 2.35 | 0.37 | 0 | 0.42 | 0.67 | 0.33 | 0 | 0 | 0 | 0 | 0 | 0 | 0 | 0 | 0 | 0.10 |
| 2.45 | 1.55 | 0.07 | 0.19 | 0.59 | 0.18 | 0 | 0 | 0 | 0 | 0 | 0 | 0 | 0 | 0 | 1.79 |
| 2.55 | 2.34 | 0.19 | 0.11 | 0.43 | 0.13 | 0 | 0 | 0 | 0 | 0 | 0 | 0 | 0 | 0 | 6.25 |
| 2.65 | 2.17 | 0.33 | 0.05 | 0.41 | 0.08 | 0 | 0 | 0 | 0 | 0 | 0.01 | 0 | 0 | 0 | 6.09 |
| 2.75 | 2.21 | 0.35 | 0.04 | 0.34 | 0.05 | 0 | 0 | 0 | 0 | 0 | 0.27 | 0.01 | 0 | 0 | 3.12 |
| 2.85 | 2.37 | 0.31 | 0.04 | 0.31 | 0.06 | 0 | 0.01 | 0.30 | 0.01 | 0.02 | 1.38 | 0.08 | 0 | 0.06 | 1.78 |
| 2.95 | 2.27 | 0.42 | 0.08 | 0.25 | 0.15 | 0 | 0.05 | 2.37 | 0.41 | 0.18 | 2.99 | 0.72 | 0 | 0.51 | 1.86 |
| 3.05 | 2.06 | 0.48 | 0.15 | 0.26 | 0.39 | 0 | 1.50 | 5.40 | 2.34 | 0.69 | 2.36 | 1.68 | 0.02 | 1.80 | 3.44 |
| 3.15 | 1.59 | 0.41 | 0.23 | 0.33 | 0.67 | 0 | 7.18 | 4.36 | 4.27 | 2.39 | 2.05 | 1.79 | 0.03 | 2.63 | 3.25 |
| 3.25 | 1.07 | 0.43 | 0.33 | 0.51 | 1.01 | 0 | 9.54 | 1.74 | 3.39 | 2.55 | 2.87 | 1.74 | 0.32 | 2.61 | 1.30 |
| 3.35 | 0.65 | 0.93 | 0.56 | 0.83 | 1.24 | 0 | 4.01 | 1.71 | 1.81 | 2.94 | 3.41 | 2.38 | 1.20 | 2.37 | 0.22 |
| 3.45 | 0.43 | 1.84 | 0.95 | 1.11 | 1.30 | 0 | 1.36 | 2.84 | 0.99 | 3.73 | 3.25 | 2.50 | 2.86 | 2.24 | 0.02 |
| 3.55 | 0.36 | 2.29 | 1.51 | 1.42 | 1.25 | 0.03 | 0.53 | 3.40 | 0.70 | 3.14 | 2.52 | 2.18 | 2.76 | 1.73 | 0.01 |
| 3.65 | 0.30 | 1.70 | 1.90 | 1.77 | 1.17 | 0.42 | 0.24 | 3.13 | 0.58 | 2.00 | 1.57 | 1.64 | 1.98 | 1.65 | 0 |
| 3.75 | 0.32 | 1.21 | 2.07 | 1.93 | 1.15 | 1.65 | 0.06 | 2.36 | 0.63 | 1.39 | 0.84 | 1.27 | 1.55 | 1.58 | 0 |
| 3.85 | 0.49 | 1.41 | 1.68 | 1.74 | 1.02 | 3.09 | 0.03 | 1.32 | 0.57 | 1.21 | 0.33 | 1.13 | 1.46 | 0.86 | 0.01 |
| 3.95 | 0.71 | 1.88 | 1.16 | 1.29 | 0.77 | 2.24 | 0.14 | 0.94 | 0.55 | 0.70 | 0.18 | 0.64 | 1.01 | 0.34 | 0.08 |
| 4.05 | 0.98 | 2.05 | 0.94 | 0.96 | 0.62 | 0.95 | 0.41 | 1.12 | 0.92 | 0.36 | 0.30 | 0.45 | 0.75 | 0.17 | 0.36 |
| 4.15 | 1.04 | 1.61 | 0.90 | 0.90 | 0.71 | 0.21 | 0.84 | 0.89 | 1.37 | 0.09 | 0.37 | 0.44 | 0.36 | 0.13 | 0.87 |
| 4.25 | 0.87 | 1.12 | 1.01 | 1.10 | 1.15 | 0.02 | 1.29 | 0.48 | 1.26 | 0.17 | 0.45 | 0.43 | 0.16 | 0.18 | 1.13 |
| 4.35 | 0.72 | 0.92 | 1.31 | 1.31 | 1.67 | 0 | 1.57 | 0.23 | 0.78 | 0.36 | 0.38 | 0.43 | 0.05 | 0.38 | 0.65 |
| 4.45 | 0.68 | 0.73 | 1.44 | 1.33 | 1.88 | 0 | 1.81 | 0.09 | 0.50 | 0.80 | 0.23 | 0.29 | 0 | 0.47 | 0.27 |
| 4.55 | 0.71 | 0.53 | 1.35 | 1.37 | 1.68 | 0.02 | 1.91 | 0.13 | 0.64 | 0.87 | 0.33 | 0.19 | 0.06 | 0.69 | 0.27 |
| 4.65 | 0.84 | 0.33 | 1.24 | 1.28 | 1.51 | 0.04 | 1.35 | 0.32 | 0.88 | 0.66 | 0.62 | 0.36 | 0.32 | 0.97 | 0.44 |
| 4.75 | 1.07 | 0.30 | 1.20 | 1.08 | 1.60 | 0.17 | 0.47 | 0.62 | 1.18 | 0.23 | 0.90 | 0.70 | 0.80 | 1.16 | 0.50 |
| 4.85 | 1.30 | 0.41 | 1.09 | 0.74 | 1.52 | 0.57 | 0.14 | 0.82 | 1.40 | 0.07 | 0.96 | 0.88 | 1.36 | 1.19 | 0.67 |
| 4.95 | 1.46 | 0.64 | 0.88 | 0.58 | 1.09 | 1.01 | 0.17 | 0.89 | 1.55 | 0 | 0.67 | 1.02 | 1.56 | 1.04 | 1.03 |
| 5.05 | 1.59 | 0.98 | 0.64 | 0.54 | 0.61 | 1.42 | 0.34 | 0.84 | 1.26 | 0.01 | 0.60 | 1.15 | 1.53 | 0.77 | 1.41 |
| 5.15 | 1.64 | 1.15 | 0.40 | 0.56 | 0.37 | 1.05 | 0.28 | 0.68 | 0.98 | 0.01 | 0.71 | 1.49 | 1.21 | 0.85 | 1.40 |
| 5.25 | 1.59 | 1.04 | 0.37 | 0.55 | 0.33 | 0.58 | 0.31 | 0.78 | 1.26 | 0.08 | 1.32 | 1.83 | 1.14 | 1.37 | 0.80 |
| 5.35 | 1.38 | 0.76 | 0.55 | 0.54 | 0.40 | 0.37 | 0.46 | 1.07 | 2.08 | 0.28 | 1.62 | 1.92 | 1.09 | 1.92 | 0.50 |
| 5.45 | 1.13 | 0.64 | 0.77 | 0.56 | 0.62 | 0.65 | 1.00 | 0.78 | 1.99 | 0.69 | 1.24 | 1.86 | 1.26 | 2.05 | 0.46 |
| 5.55 | 0.90 | 0.71 | 0.88 | 0.67 | 0.81 | 1.16 | 1.45 | 0.45 | 1.47 | 1.03 | 0.63 | 2.12 | 1.34 | 2.25 | 0.52 |
| 5.65 | 0.77 | 0.82 | 0.91 | 0.81 | 0.92 | 1.38 | 1.60 | 0.68 | 1.30 | 0.92 | 0.41 | 2.44 | 1.45 | 2.47 | 0.40 |
| 5.75 | 0.68 | 0.91 | 0.79 | 0.86 | 0.95 | 0.60 | 1.56 | 1.07 | 1.30 | 1.14 | 0.50 | 2.36 | 1.47 | 2.16 | 0.18 |
| 5.85 | 0.61 | 1.08 | 0.75 | 0.93 | 0.98 | 0.19 | 1.59 | 1.08 | 1.25 | 0.96 | 0.83 | 1.53 | 1.29 | 1.45 | 0.05 |
| 5.95 | 0.61 | 1.26 | 0.90 | 1.05 | 1.02 | 0.36 | 1.44 | 0.72 | 1.32 | 0.71 | 0.89 | 0.90 | 1.13 | 0.85 | 0.10 |

At 1125 K:

| r (Å) | O–O | O–P | O–Cr | O–Ga | O–Ru | P–P | P–Cr | P–Ga | P–Ru | Cr–Cr | Cr–Ga | Cr–Ru | Ga–Ga | Ga–Ru | Ru–Ru |
| --- | --- | --- | --- | --- | --- | --- | --- | --- | --- | --- | --- | --- | --- | --- | --- |
| 1.35 | 0 | 0.06 | 0 | 0 | 0 | 0 | 0 | 0 | 0 | 0 | 0 | 0 | 0 | 0 | 0 |
| 1.45 | 0 | 5.90 | 0 | 0 | 0 | 0 | 0 | 0 | 0 | 0 | 0 | 0 | 0 | 0 | 0 |
| 1.55 | 0 | 14.64 | 0 | 0 | 0 | 0 | 0 | 0 | 0 | 0 | 0 | 0 | 0 | 0 | 0 |
| 1.65 | 0 | 3.56 | 0.01 | 0.12 | 0 | 0 | 0 | 0 | 0 | 0 | 0 | 0 | 0 | 0 | 0 |
| 1.75 | 0 | 0.27 | 0.61 | 2.64 | 0.06 | 0 | 0 | 0 | 0 | 0 | 0 | 0 | 0 | 0 | 0 |
| 1.85 | 0 | 0.01 | 3.70 | 6.24 | 1.03 | 0 | 0 | 0 | 0 | 0 | 0 | 0 | 0 | 0 | 0 |
| 1.95 | 0 | 0 | 6.66 | 4.85 | 3.96 | 0 | 0 | 0 | 0 | 0 | 0 | 0 | 0 | 0 | 0 |
| 2.05 | 0 | 0 | 5.06 | 2.12 | 5.05 | 0 | 0 | 0 | 0 | 0 | 0 | 0 | 0 | 0 | 0 |
| 2.15 | 0 | 0 | 2.84 | 1.11 | 3.17 | 0 | 0 | 0 | 0 | 0 | 0 | 0 | 0 | 0 | 0 |
| 2.25 | 0.08 | 0.01 | 1.22 | 0.74 | 1.32 | 0 | 0 | 0 | 0 | 0 | 0 | 0 | 0 | 0 | 0.01 |
| 2.35 | 0.54 | 0.02 | 0.53 | 0.67 | 0.49 | 0 | 0 | 0 | 0 | 0 | 0 | 0 | 0 | 0 | 0.32 |
| 2.45 | 1.50 | 0.05 | 0.32 | 0.53 | 0.22 | 0 | 0 | 0 | 0 | 0 | 0 | 0 | 0 | 0 | 2.02 |
| 2.55 | 2.17 | 0.16 | 0.15 | 0.47 | 0.14 | 0 | 0 | 0 | 0 | 0 | 0 | 0 | 0 | 0 | 5.09 |
| 2.65 | 2.18 | 0.26 | 0.08 | 0.43 | 0.10 | 0 | 0 | 0 | 0 | 0 | 0.15 | 0 | 0 | 0 | 5.33 |
| 2.75 | 2.14 | 0.33 | 0.06 | 0.36 | 0.07 | 0 | 0 | 0.10 | 0.01 | 0 | 0.42 | 0.03 | 0 | 0.01 | 3.68 |
| 2.85 | 2.25 | 0.38 | 0.07 | 0.32 | 0.10 | 0 | 0.03 | 0.65 | 0.08 | 0.02 | 1.88 | 0.20 | 0 | 0.12 | 2.43 |
| 2.95 | 2.23 | 0.40 | 0.09 | 0.27 | 0.18 | 0 | 0.44 | 2.48 | 0.60 | 0.21 | 2.33 | 0.69 | 0.04 | 0.59 | 2.40 |
| 3.05 | 1.97 | 0.42 | 0.15 | 0.31 | 0.36 | 0 | 2.43 | 4.82 | 2.09 | 0.77 | 2.32 | 1.43 | 0.18 | 1.48 | 3.01 |
| 3.15 | 1.62 | 0.47 | 0.22 | 0.39 | 0.63 | 0 | 6.07 | 4.41 | 3.46 | 1.73 | 2.46 | 1.78 | 0.13 | 2.48 | 2.89 |
| 3.25 | 1.13 | 0.60 | 0.34 | 0.56 | 0.93 | 0 | 7.95 | 2.18 | 3.28 | 2.53 | 2.59 | 1.90 | 0.49 | 2.71 | 1.49 |
| 3.35 | 0.76 | 1.05 | 0.63 | 0.80 | 1.13 | 0 | 4.58 | 1.88 | 2.17 | 2.80 | 2.95 | 2.26 | 1.45 | 2.37 | 0.50 |
| 3.45 | 0.51 | 1.72 | 0.98 | 1.11 | 1.27 | 0.01 | 1.64 | 2.37 | 1.29 | 3.43 | 3.31 | 2.36 | 1.91 | 2.18 | 0.14 |
| 3.55 | 0.38 | 2.02 | 1.41 | 1.41 | 1.27 | 0.15 | 0.94 | 3.06 | 0.83 | 3.19 | 2.36 | 2.14 | 2.60 | 1.83 | 0.03 |
| 3.65 | 0.36 | 1.64 | 1.79 | 1.57 | 1.21 | 0.64 | 0.39 | 2.63 | 0.58 | 2.45 | 1.81 | 1.60 | 1.91 | 1.55 | 0.01 |
| 3.75 | 0.38 | 1.38 | 1.85 | 1.75 | 1.14 | 1.41 | 0.16 | 2.24 | 0.62 | 1.79 | 0.97 | 1.38 | 1.85 | 1.29 | 0.01 |
| 3.85 | 0.53 | 1.46 | 1.65 | 1.60 | 1.02 | 2.15 | 0.08 | 1.67 | 0.59 | 0.97 | 0.40 | 1.13 | 1.37 | 0.94 | 0.03 |
| 3.95 | 0.73 | 1.73 | 1.28 | 1.31 | 0.84 | 2.10 | 0.17 | 1.40 | 0.66 | 0.80 | 0.35 | 0.81 | 0.88 | 0.55 | 0.16 |
| 4.05 | 0.88 | 1.80 | 1.07 | 1.15 | 0.71 | 1.32 | 0.29 | 0.98 | 0.85 | 0.44 | 0.31 | 0.50 | 0.61 | 0.33 | 0.43 |
| 4.15 | 0.93 | 1.60 | 1.00 | 1.05 | 0.81 | 0.53 | 0.79 | 0.78 | 1.08 | 0.23 | 0.43 | 0.42 | 0.60 | 0.26 | 0.72 |
| 4.25 | 0.84 | 1.29 | 1.06 | 1.15 | 1.09 | 0.21 | 1.29 | 0.63 | 1.15 | 0.15 | 0.29 | 0.43 | 0.27 | 0.30 | 0.87 |
| 4.35 | 0.76 | 0.95 | 1.22 | 1.30 | 1.49 | 0.08 | 1.52 | 0.36 | 0.94 | 0.20 | 0.32 | 0.39 | 0.20 | 0.34 | 0.71 |
| 4.45 | 0.71 | 0.79 | 1.31 | 1.33 | 1.70 | 0.02 | 1.89 | 0.31 | 0.72 | 0.56 | 0.32 | 0.30 | 0.19 | 0.45 | 0.43 |
| 4.55 | 0.74 | 0.56 | 1.37 | 1.27 | 1.72 | 0.02 | 1.80 | 0.23 | 0.74 | 0.69 | 0.37 | 0.29 | 0.28 | 0.64 | 0.36 |
| 4.65 | 0.85 | 0.43 | 1.29 | 1.17 | 1.62 | 0.10 | 1.27 | 0.24 | 0.90 | 0.71 | 0.53 | 0.40 | 0.56 | 0.80 | 0.36 |
| 4.75 | 1.04 | 0.37 | 1.19 | 1.05 | 1.63 | 0.34 | 0.63 | 0.41 | 1.04 | 0.44 | 0.81 | 0.59 | 0.76 | 1.02 | 0.57 |
| 4.85 | 1.25 | 0.49 | 1.07 | 0.84 | 1.43 | 0.55 | 0.30 | 0.74 | 1.28 | 0.29 | 0.78 | 0.85 | 1.15 | 1.09 | 0.71 |
| 4.95 | 1.44 | 0.63 | 0.89 | 0.68 | 1.09 | 0.85 | 0.23 | 0.74 | 1.36 | 0.10 | 0.79 | 1.03 | 1.29 | 1.05 | 1.05 |
| 5.05 | 1.56 | 0.87 | 0.69 | 0.60 | 0.74 | 1.03 | 0.28 | 0.77 | 1.31 | 0.01 | 0.68 | 1.21 | 1.22 | 0.99 | 1.25 |
| 5.15 | 1.59 | 1.00 | 0.52 | 0.58 | 0.48 | 0.99 | 0.30 | 0.81 | 1.20 | 0.06 | 0.88 | 1.44 | 1.01 | 1.08 | 1.22 |
| 5.25 | 1.52 | 0.98 | 0.46 | 0.58 | 0.40 | 0.68 | 0.39 | 1.02 | 1.47 | 0.09 | 1.19 | 1.64 | 1.17 | 1.34 | 0.85 |
| 5.35 | 1.37 | 0.81 | 0.58 | 0.57 | 0.43 | 0.55 | 0.49 | 0.91 | 1.83 | 0.39 | 1.35 | 1.85 | 0.96 | 1.75 | 0.57 |
| 5.45 | 1.18 | 0.73 | 0.72 | 0.58 | 0.58 | 0.77 | 0.98 | 0.86 | 1.91 | 0.67 | 1.17 | 1.97 | 1.27 | 2.05 | 0.47 |
| 5.55 | 0.97 | 0.75 | 0.82 | 0.66 | 0.74 | 1.02 | 1.24 | 0.62 | 1.48 | 0.89 | 0.90 | 2.09 | 1.41 | 2.15 | 0.47 |
| 5.65 | 0.82 | 0.82 | 0.81 | 0.76 | 0.87 | 1.35 | 1.46 | 0.77 | 1.35 | 0.88 | 0.61 | 2.22 | 1.61 | 2.15 | 0.43 |
| 5.75 | 0.72 | 0.94 | 0.80 | 0.81 | 0.93 | 0.68 | 1.58 | 0.91 | 1.32 | 0.88 | 0.65 | 2.08 | 1.40 | 1.99 | 0.30 |
| 5.85 | 0.66 | 1.06 | 0.79 | 0.91 | 0.98 | 0.45 | 1.45 | 0.88 | 1.32 | 0.91 | 0.72 | 1.74 | 1.44 | 1.52 | 0.18 |
| 5.95 | 0.66 | 1.19 | 0.86 | 0.99 | 1.00 | 0.55 | 1.49 | 0.78 | 1.25 | 0.93 | 0.87 | 1.17 | 1.31 | 1.15 | 0.25 |

At 1550 K:

| r (Å) | O–O | O–P | O–Cr | O–Ga | O–Ru | P–P | P–Cr | P–Ga | P–Ru | Cr–Cr | Cr–Ga | Cr–Ru | Ga–Ga | Ga–Ru | Ru–Ru |
| --- | --- | --- | --- | --- | --- | --- | --- | --- | --- | --- | --- | --- | --- | --- | --- |
| 1.35 | 0 | 0.15 | 0 | 0 | 0 | 0 | 0 | 0 | 0 | 0 | 0 | 0 | 0 | 0 | 0 |
| 1.45 | 0 | 6.29 | 0 | 0 | 0 | 0 | 0 | 0 | 0 | 0 | 0 | 0 | 0 | 0 | 0 |
| 1.55 | 0 | 12.98 | 0 | 0 | 0 | 0 | 0 | 0 | 0 | 0 | 0 | 0 | 0 | 0 | 0 |
| 1.65 | 0 | 4.73 | 0.05 | 0.35 | 0 | 0 | 0 | 0 | 0 | 0 | 0 | 0 | 0 | 0 | 0 |
| 1.75 | 0 | 0.51 | 0.89 | 3.06 | 0.14 | 0 | 0 | 0 | 0 | 0 | 0 | 0 | 0 | 0 | 0 |
| 1.85 | 0 | 0.02 | 3.85 | 5.52 | 1.31 | 0 | 0 | 0 | 0 | 0 | 0 | 0 | 0 | 0 | 0 |
| 1.95 | 0 | 0 | 5.86 | 4.65 | 3.73 | 0 | 0 | 0 | 0 | 0 | 0 | 0 | 0 | 0 | 0 |
| 2.05 | 0 | 0 | 4.90 | 2.19 | 4.54 | 0 | 0 | 0 | 0 | 0 | 0 | 0 | 0 | 0 | 0 |
| 2.15 | 0.02 | 0 | 2.89 | 1.10 | 3.07 | 0 | 0 | 0 | 0 | 0 | 0 | 0 | 0 | 0 | 0 |
| 2.25 | 0.14 | 0.01 | 1.42 | 0.83 | 1.51 | 0 | 0 | 0 | 0 | 0 | 0 | 0 | 0 | 0 | 0.04 |
| 2.35 | 0.63 | 0.02 | 0.65 | 0.65 | 0.69 | 0 | 0 | 0 | 0 | 0 | 0 | 0 | 0 | 0 | 0.50 |
| 2.45 | 1.45 | 0.05 | 0.36 | 0.59 | 0.31 | 0 | 0 | 0 | 0 | 0 | 0 | 0 | 0 | 0 | 2.13 |
| 2.55 | 2.05 | 0.12 | 0.21 | 0.48 | 0.18 | 0 | 0 | 0 | 0 | 0 | 0 | 0.01 | 0 | 0 | 4.29 |
| 2.65 | 2.10 | 0.22 | 0.13 | 0.39 | 0.12 | 0 | 0.01 | 0.05 | 0 | 0 | 0.25 | 0.02 | 0 | 0 | 4.85 |
| 2.75 | 2.12 | 0.30 | 0.10 | 0.41 | 0.10 | 0 | 0.01 | 0.24 | 0.02 | 0 | 1.01 | 0.06 | 0 | 0.05 | 3.84 |
| 2.85 | 2.17 | 0.39 | 0.09 | 0.37 | 0.12 | 0 | 0.06 | 1.11 | 0.17 | 0.02 | 1.65 | 0.24 | 0 | 0.20 | 2.78 |
| 2.95 | 2.15 | 0.40 | 0.12 | 0.33 | 0.21 | 0 | 0.64 | 2.63 | 0.68 | 0.50 | 2.10 | 0.67 | 0.08 | 0.60 | 2.75 |
| 3.05 | 1.93 | 0.44 | 0.17 | 0.35 | 0.37 | 0 | 2.65 | 4.31 | 1.78 | 0.85 | 2.17 | 1.20 | 0.12 | 1.47 | 2.85 |
| 3.15 | 1.60 | 0.51 | 0.25 | 0.47 | 0.59 | 0 | 5.65 | 3.81 | 3.06 | 1.40 | 2.28 | 1.76 | 0.38 | 2.15 | 2.58 |
| 3.25 | 1.19 | 0.76 | 0.36 | 0.63 | 0.87 | 0 | 7.16 | 2.71 | 3.07 | 2.22 | 2.97 | 2.03 | 0.79 | 2.59 | 1.58 |
| 3.35 | 0.84 | 1.10 | 0.61 | 0.91 | 1.04 | 0.03 | 4.40 | 1.94 | 2.44 | 2.91 | 2.80 | 2.08 | 1.44 | 2.39 | 0.78 |
| 3.45 | 0.61 | 1.52 | 0.94 | 1.12 | 1.17 | 0.03 | 2.39 | 2.26 | 1.49 | 3.15 | 2.94 | 2.34 | 1.82 | 2.27 | 0.31 |
| 3.55 | 0.44 | 1.76 | 1.30 | 1.28 | 1.25 | 0.26 | 1.04 | 2.25 | 0.94 | 3.08 | 2.06 | 2.05 | 2.07 | 1.92 | 0.12 |
| 3.65 | 0.42 | 1.66 | 1.63 | 1.48 | 1.23 | 0.70 | 0.50 | 2.44 | 0.61 | 2.50 | 1.64 | 1.73 | 1.87 | 1.47 | 0.05 |
| 3.75 | 0.43 | 1.46 | 1.73 | 1.55 | 1.16 | 1.29 | 0.26 | 2.34 | 0.54 | 1.49 | 1.19 | 1.38 | 1.60 | 1.23 | 0.04 |
| 3.85 | 0.55 | 1.47 | 1.61 | 1.47 | 1.03 | 1.65 | 0.18 | 2.02 | 0.64 | 1.01 | 0.62 | 1.15 | 1.29 | 0.91 | 0.08 |
| 3.95 | 0.72 | 1.70 | 1.35 | 1.35 | 0.87 | 1.75 | 0.13 | 1.41 | 0.67 | 1.00 | 0.43 | 0.87 | 0.92 | 0.70 | 0.20 |
| 4.05 | 0.82 | 1.71 | 1.18 | 1.18 | 0.80 | 1.40 | 0.34 | 1.07 | 0.83 | 0.57 | 0.45 | 0.53 | 0.82 | 0.42 | 0.40 |
| 4.15 | 0.85 | 1.55 | 1.02 | 1.14 | 0.88 | 0.99 | 0.57 | 0.93 | 0.93 | 0.43 | 0.33 | 0.48 | 0.53 | 0.36 | 0.60 |
| 4.25 | 0.81 | 1.32 | 1.08 | 1.20 | 1.06 | 0.36 | 1.09 | 0.67 | 1.06 | 0.35 | 0.37 | 0.40 | 0.46 | 0.32 | 0.75 |
| 4.35 | 0.76 | 1.05 | 1.26 | 1.28 | 1.37 | 0.15 | 1.45 | 0.48 | 1.06 | 0.27 | 0.33 | 0.37 | 0.30 | 0.39 | 0.69 |
| 4.45 | 0.74 | 0.82 | 1.34 | 1.30 | 1.59 | 0.05 | 1.65 | 0.43 | 0.85 | 0.45 | 0.38 | 0.36 | 0.26 | 0.46 | 0.54 |
| 4.55 | 0.78 | 0.63 | 1.29 | 1.27 | 1.69 | 0.06 | 1.77 | 0.34 | 0.85 | 0.51 | 0.48 | 0.36 | 0.42 | 0.65 | 0.42 |
| 4.65 | 0.86 | 0.52 | 1.30 | 1.13 | 1.64 | 0.15 | 1.38 | 0.34 | 0.91 | 0.63 | 0.40 | 0.44 | 0.58 | 0.76 | 0.45 |
| 4.75 | 1.03 | 0.48 | 1.18 | 1.03 | 1.60 | 0.23 | 0.95 | 0.37 | 0.99 | 0.65 | 0.68 | 0.58 | 0.69 | 0.97 | 0.51 |
| 4.85 | 1.21 | 0.47 | 1.08 | 0.90 | 1.43 | 0.43 | 0.53 | 0.53 | 1.23 | 0.29 | 0.74 | 0.79 | 1.02 | 0.96 | 0.77 |
| 4.95 | 1.38 | 0.61 | 0.90 | 0.74 | 1.15 | 0.94 | 0.30 | 0.70 | 1.32 | 0.14 | 0.85 | 0.97 | 1.00 | 1.10 | 0.97 |
| 5.05 | 1.50 | 0.80 | 0.72 | 0.66 | 0.83 | 0.85 | 0.24 | 0.86 | 1.31 | 0.13 | 0.90 | 1.15 | 1.09 | 1.00 | 1.10 |
| 5.15 | 1.55 | 0.96 | 0.57 | 0.62 | 0.58 | 0.87 | 0.35 | 0.90 | 1.32 | 0.12 | 0.97 | 1.41 | 1.19 | 1.11 | 1.10 |
| 5.25 | 1.47 | 0.91 | 0.55 | 0.59 | 0.47 | 0.75 | 0.40 | 0.83 | 1.57 | 0.11 | 1.12 | 1.51 | 1.08 | 1.33 | 0.88 |
| 5.35 | 1.37 | 0.88 | 0.58 | 0.59 | 0.48 | 0.80 | 0.51 | 0.90 | 1.70 | 0.44 | 1.26 | 1.82 | 1.17 | 1.66 | 0.64 |
| 5.45 | 1.19 | 0.77 | 0.68 | 0.60 | 0.56 | 0.90 | 1.01 | 0.80 | 1.72 | 0.62 | 1.01 | 1.92 | 1.44 | 1.90 | 0.53 |
| 5.55 | 1.01 | 0.76 | 0.75 | 0.65 | 0.69 | 0.85 | 1.15 | 0.75 | 1.55 | 0.82 | 0.99 | 2.05 | 1.38 | 2.02 | 0.47 |
| 5.65 | 0.88 | 0.82 | 0.79 | 0.74 | 0.80 | 0.95 | 1.37 | 0.86 | 1.29 | 0.74 | 0.69 | 2.18 | 1.33 | 2.10 | 0.43 |
| 5.75 | 0.78 | 0.92 | 0.80 | 0.79 | 0.89 | 0.99 | 1.42 | 0.93 | 1.33 | 0.94 | 0.66 | 2.02 | 1.36 | 1.92 | 0.35 |
| 5.85 | 0.73 | 1.07 | 0.79 | 0.90 | 0.95 | 0.71 | 1.45 | 0.84 | 1.26 | 0.91 | 0.80 | 1.76 | 1.53 | 1.65 | 0.33 |
| 5.95 | 0.70 | 1.15 | 0.87 | 0.95 | 1.00 | 0.84 | 1.28 | 0.71 | 1.28 | 0.85 | 0.91 | 1.39 | 1.33 | 1.23 | 0.43 |

At 1950 K:

| r (Å) | O–O | O–P | O–Cr | O–Ga | O–Ru | P–P | P–Cr | P–Ga | P–Ru | Cr–Cr | Cr–Ga | Cr–Ru | Ga–Ga | Ga–Ru | Ru–Ru |
| --- | --- | --- | --- | --- | --- | --- | --- | --- | --- | --- | --- | --- | --- | --- | --- |
| 1.35 | 0 | 0.28 | 0 | 0 | 0 | 0 | 0 | 0 | 0 | 0 | 0 | 0 | 0 | 0 | 0 |
| 1.45 | 0 | 6.98 | 0 | 0 | 0 | 0 | 0 | 0 | 0 | 0 | 0 | 0 | 0 | 0 | 0 |
| 1.55 | 0 | 12.07 | 0.02 | 0.02 | 0 | 0 | 0 | 0 | 0 | 0 | 0 | 0 | 0 | 0 | 0 |
| 1.65 | 0 | 4.89 | 0.16 | 0.59 | 0.01 | 0 | 0 | 0 | 0 | 0 | 0 | 0 | 0 | 0 | 0 |
| 1.75 | 0 | 0.85 | 1.28 | 3.22 | 0.28 | 0 | 0 | 0 | 0 | 0 | 0 | 0 | 0 | 0 | 0 |
| 1.85 | 0 | 0.09 | 3.87 | 5.24 | 1.64 | 0 | 0 | 0 | 0 | 0 | 0 | 0 | 0 | 0 | 0 |
| 1.95 | 0 | 0.01 | 5.31 | 4.28 | 3.57 | 0 | 0 | 0 | 0 | 0 | 0 | 0 | 0 | 0 | 0 |
| 2.05 | 0.01 | 0 | 4.47 | 2.26 | 3.88 | 0 | 0 | 0 | 0 | 0 | 0 | 0 | 0 | 0 | 0 |
| 2.15 | 0.04 | 0.01 | 2.88 | 1.33 | 2.85 | 0 | 0 | 0 | 0 | 0 | 0 | 0 | 0 | 0 | 0 |
| 2.25 | 0.23 | 0 | 1.48 | 0.84 | 1.64 | 0 | 0 | 0 | 0 | 0 | 0 | 0 | 0 | 0 | 0.13 |
| 2.35 | 0.74 | 0.02 | 0.87 | 0.61 | 0.84 | 0 | 0 | 0 | 0.01 | 0 | 0 | 0.01 | 0 | 0 | 0.68 |
| 2.45 | 1.48 | 0.03 | 0.51 | 0.47 | 0.47 | 0 | 0 | 0 | 0 | 0 | 0 | 0 | 0 | 0 | 2.11 |
| 2.55 | 1.95 | 0.08 | 0.31 | 0.46 | 0.26 | 0 | 0.01 | 0.04 | 0.01 | 0 | 0.03 | 0.02 | 0 | 0.01 | 3.62 |
| 2.65 | 2.03 | 0.15 | 0.17 | 0.41 | 0.18 | 0 | 0.04 | 0.13 | 0.01 | 0.05 | 0.34 | 0.06 | 0.02 | 0.01 | 4.34 |
| 2.75 | 2.04 | 0.23 | 0.11 | 0.39 | 0.15 | 0 | 0.06 | 0.41 | 0.06 | 0.02 | 1.07 | 0.15 | 0 | 0.12 | 3.88 |
| 2.85 | 2.02 | 0.31 | 0.15 | 0.39 | 0.18 | 0 | 0.29 | 1.53 | 0.27 | 0.12 | 1.59 | 0.31 | 0.08 | 0.30 | 3.39 |
| 2.95 | 2.00 | 0.43 | 0.15 | 0.40 | 0.24 | 0 | 1.14 | 2.59 | 0.84 | 0.70 | 2.19 | 0.68 | 0.10 | 0.70 | 2.83 |
| 3.05 | 1.84 | 0.52 | 0.21 | 0.47 | 0.38 | 0 | 3.13 | 4.13 | 1.67 | 0.84 | 2.26 | 1.25 | 0.31 | 1.30 | 2.61 |
| 3.15 | 1.57 | 0.61 | 0.28 | 0.54 | 0.57 | 0 | 5.03 | 3.66 | 2.39 | 1.13 | 2.65 | 1.69 | 0.46 | 1.87 | 2.18 |
| 3.25 | 1.23 | 0.85 | 0.41 | 0.72 | 0.79 | 0 | 5.81 | 2.67 | 2.67 | 2.01 | 2.69 | 1.92 | 0.98 | 2.21 | 1.76 |
| 3.35 | 0.95 | 1.19 | 0.63 | 0.92 | 0.97 | 0.01 | 4.55 | 2.05 | 2.42 | 2.48 | 2.63 | 2.12 | 1.15 | 2.53 | 0.99 |
| 3.45 | 0.73 | 1.46 | 0.96 | 1.11 | 1.11 | 0.01 | 2.48 | 2.08 | 1.73 | 3.30 | 2.51 | 2.01 | 1.33 | 2.24 | 0.58 |
| 3.55 | 0.57 | 1.52 | 1.26 | 1.29 | 1.22 | 0.19 | 1.37 | 2.06 | 1.05 | 2.72 | 2.26 | 1.91 | 1.60 | 1.91 | 0.32 |
| 3.65 | 0.49 | 1.54 | 1.49 | 1.40 | 1.19 | 0.59 | 0.67 | 2.23 | 0.83 | 2.39 | 1.46 | 1.63 | 1.34 | 1.53 | 0.16 |
| 3.75 | 0.52 | 1.55 | 1.55 | 1.37 | 1.17 | 0.98 | 0.36 | 1.88 | 0.67 | 1.76 | 1.02 | 1.50 | 1.47 | 1.24 | 0.15 |
| 3.85 | 0.58 | 1.52 | 1.48 | 1.36 | 1.07 | 1.44 | 0.27 | 1.66 | 0.63 | 1.43 | 0.71 | 1.15 | 1.17 | 0.95 | 0.19 |
| 3.95 | 0.70 | 1.57 | 1.33 | 1.28 | 0.95 | 1.82 | 0.34 | 1.36 | 0.68 | 0.94 | 0.49 | 0.93 | 1.00 | 0.69 | 0.28 |
| 4.05 | 0.76 | 1.58 | 1.20 | 1.18 | 0.88 | 1.42 | 0.39 | 1.34 | 0.74 | 0.69 | 0.42 | 0.67 | 0.78 | 0.52 | 0.41 |
| 4.15 | 0.79 | 1.50 | 1.15 | 1.22 | 0.92 | 1.16 | 0.60 | 0.99 | 0.78 | 0.52 | 0.42 | 0.53 | 0.71 | 0.45 | 0.55 |
| 4.25 | 0.77 | 1.34 | 1.12 | 1.25 | 1.07 | 0.56 | 0.85 | 0.96 | 0.96 | 0.33 | 0.31 | 0.47 | 0.71 | 0.38 | 0.59 |
| 4.35 | 0.74 | 1.07 | 1.22 | 1.25 | 1.27 | 0.28 | 1.04 | 0.77 | 0.98 | 0.44 | 0.41 | 0.36 | 0.63 | 0.47 | 0.59 |
| 4.45 | 0.77 | 0.87 | 1.31 | 1.26 | 1.47 | 0.22 | 1.51 | 0.62 | 0.98 | 0.31 | 0.43 | 0.37 | 0.43 | 0.51 | 0.55 |
| 4.55 | 0.80 | 0.74 | 1.28 | 1.22 | 1.56 | 0.16 | 1.65 | 0.47 | 0.99 | 0.38 | 0.53 | 0.38 | 0.78 | 0.62 | 0.50 |
| 4.65 | 0.89 | 0.62 | 1.30 | 1.13 | 1.61 | 0.14 | 1.46 | 0.45 | 0.99 | 0.50 | 0.60 | 0.50 | 0.76 | 0.72 | 0.50 |
| 4.75 | 1.03 | 0.57 | 1.14 | 1.03 | 1.57 | 0.26 | 1.11 | 0.46 | 1.06 | 0.42 | 0.62 | 0.65 | 0.78 | 0.88 | 0.62 |
| 4.85 | 1.20 | 0.61 | 1.08 | 0.91 | 1.41 | 0.50 | 0.75 | 0.47 | 1.07 | 0.53 | 0.78 | 0.75 | 0.98 | 0.97 | 0.75 |
| 4.95 | 1.35 | 0.64 | 0.95 | 0.83 | 1.18 | 0.69 | 0.46 | 0.53 | 1.27 | 0.34 | 0.82 | 0.97 | 0.96 | 0.99 | 0.91 |
| 5.05 | 1.38 | 0.69 | 0.81 | 0.71 | 0.93 | 0.86 | 0.35 | 0.75 | 1.39 | 0.21 | 0.86 | 1.11 | 1.12 | 1.06 | 0.94 |
| 5.15 | 1.47 | 0.86 | 0.68 | 0.68 | 0.73 | 0.88 | 0.35 | 0.80 | 1.48 | 0.33 | 1.02 | 1.31 | 1.04 | 1.23 | 0.91 |
| 5.25 | 1.41 | 0.85 | 0.60 | 0.64 | 0.60 | 0.83 | 0.47 | 1.01 | 1.57 | 0.33 | 1.21 | 1.58 | 1.09 | 1.38 | 0.83 |
| 5.35 | 1.32 | 0.84 | 0.61 | 0.66 | 0.56 | 0.69 | 0.61 | 0.81 | 1.71 | 0.38 | 1.01 | 1.71 | 1.07 | 1.60 | 0.68 |
| 5.45 | 1.21 | 0.82 | 0.66 | 0.64 | 0.58 | 0.99 | 0.81 | 0.91 | 1.59 | 0.52 | 1.03 | 1.84 | 1.23 | 1.72 | 0.56 |
| 5.55 | 1.08 | 0.84 | 0.70 | 0.66 | 0.65 | 0.99 | 1.19 | 0.84 | 1.44 | 0.62 | 0.89 | 1.99 | 1.12 | 1.92 | 0.53 |
| 5.65 | 0.97 | 0.85 | 0.77 | 0.73 | 0.76 | 1.05 | 1.24 | 0.74 | 1.31 | 0.71 | 0.86 | 1.98 | 1.53 | 1.89 | 0.47 |
| 5.75 | 0.86 | 0.95 | 0.78 | 0.77 | 0.83 | 0.90 | 1.33 | 0.89 | 1.26 | 0.75 | 0.82 | 1.93 | 1.47 | 1.81 | 0.49 |
| 5.85 | 0.80 | 1.00 | 0.82 | 0.85 | 0.91 | 0.89 | 1.34 | 0.78 | 1.25 | 0.93 | 0.80 | 1.67 | 1.46 | 1.55 | 0.52 |
| 5.95 | 0.77 | 1.13 | 0.85 | 0.92 | 0.98 | 1.09 | 1.20 | 0.82 | 1.20 | 1.10 | 0.95 | 1.48 | 1.34 | 1.30 | 0.57 |

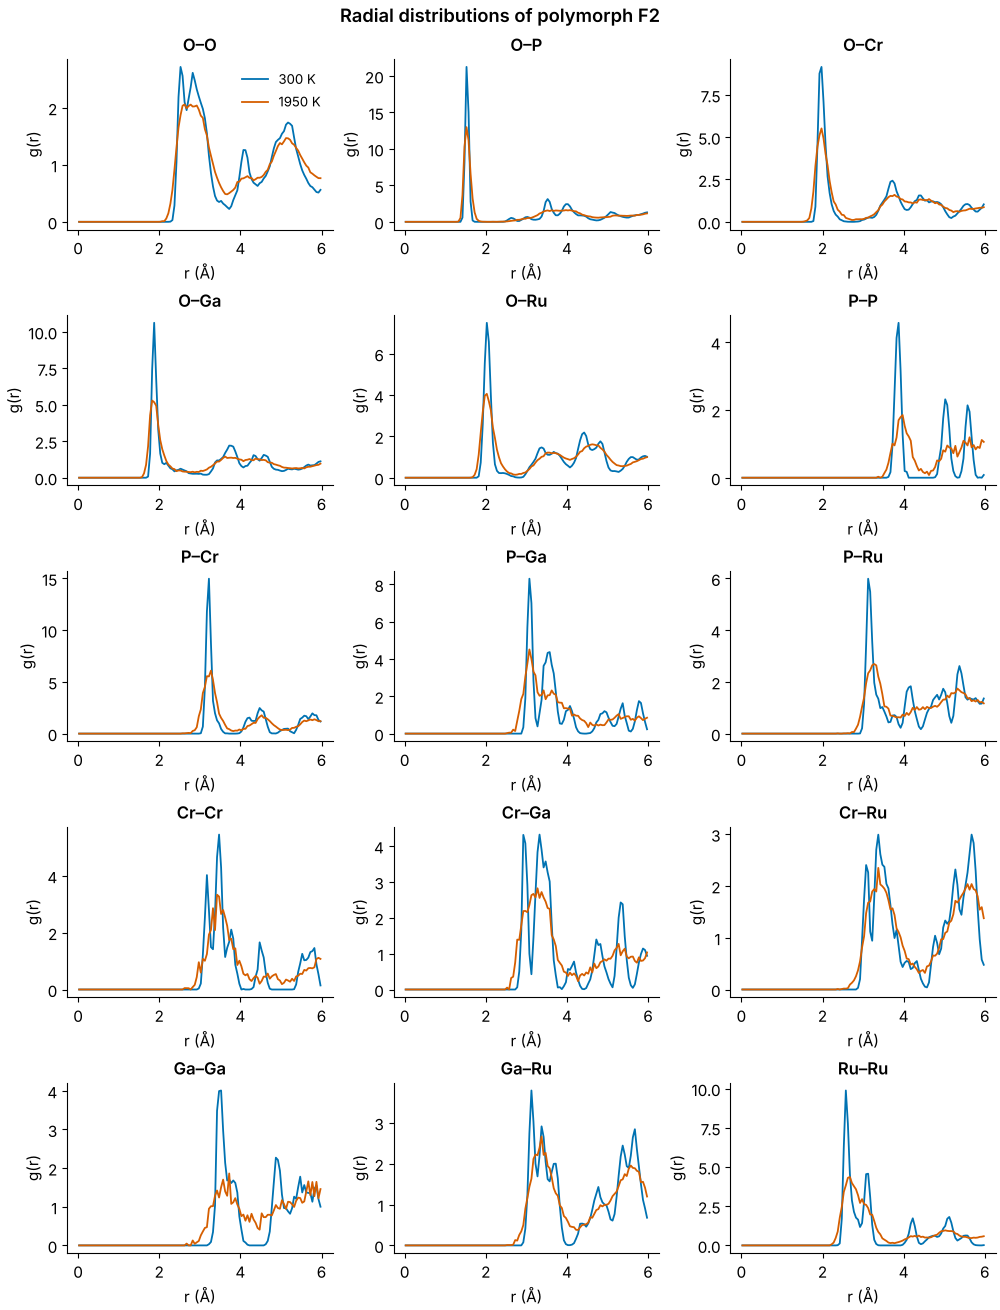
The radial distribution of each pair of elements in polymorph F2, at 300 and 1950 K.

The number of neighbours is the integral of 4πr²ρ g(r) out to the minimum after the first peak, on the finer steps. A peak under 0.8 doesn't count, and a pair is left out unless g(r), smoothed, then falls to under 1 and under 0.6 of the peak within the range gathered.

| T (K) | Pair | Peak (Å) | Height | Minimum (Å) | Of the second round the first | Of the first round the second |
| --- | --- | --- | --- | --- | --- | --- |
| 300 | O–O | 2.83 | 2.6 | 3.70 | 11.56 | 11.56 |
| 700 | O–O | 2.88 | 2.4 | 3.70 | 11.48 | 11.48 |
| 1125 | O–O | 2.88 | 2.3 | 3.65 | 11.24 | 11.24 |
| 1550 | O–O | 2.93 | 2.2 | 3.70 | 11.34 | 11.34 |
| 1950 | O–O | 2.78 | 2.1 | 3.70 | 11.20 | 11.20 |
| 300 | O–P | 1.53 | 21.2 | 1.90 | 0.44 | 4.00 |
| 700 | O–P | 1.53 | 17.9 | 1.95 | 0.44 | 4.00 |
| 1125 | O–P | 1.53 | 16.0 | 2.05 | 0.44 | 4.00 |
| 1550 | O–P | 1.53 | 14.1 | 2.05 | 0.44 | 4.00 |
| 1950 | O–P | 1.53 | 13.0 | 2.10 | 0.44 | 4.00 |
| 300 | O–Cr | 1.98 | 9.2 | 2.75 | 0.67 | 6.00 |
| 700 | O–Cr | 1.98 | 8.2 | 2.80 | 0.67 | 6.00 |
| 1125 | O–Cr | 1.98 | 6.8 | 2.80 | 0.67 | 5.99 |
| 1550 | O–Cr | 1.98 | 6.2 | 2.85 | 0.67 | 6.00 |
| 1950 | O–Cr | 1.98 | 5.5 | 2.80 | 0.66 | 5.91 |
| 300 | O–Ga | 1.88 | 10.6 | 3.15 | 0.70 | 6.31 |
| 700 | O–Ga | 1.88 | 7.7 | 3.00 | 0.66 | 5.98 |
| 1125 | O–Ga | 1.88 | 6.6 | 3.00 | 0.66 | 5.95 |
| 1550 | O–Ga | 1.88 | 5.8 | 3.00 | 0.66 | 5.91 |
| 1950 | O–Ga | 1.83 | 5.3 | 2.90 | 0.62 | 5.55 |
| 300 | O–Ru | 2.02 | 7.5 | 2.85 | 1.56 | 4.67 |
| 700 | O–Ru | 2.02 | 6.2 | 2.80 | 1.55 | 4.65 |
| 1125 | O–Ru | 2.02 | 5.3 | 2.80 | 1.55 | 4.64 |
| 1550 | O–Ru | 2.02 | 4.8 | 2.80 | 1.54 | 4.62 |
| 1950 | O–Ru | 2.02 | 4.1 | 2.75 | 1.52 | 4.56 |
| 300 | P–P | 3.88 | 4.6 | 4.25 | 1.00 | 1.00 |
| 700 | P–P | 3.83 | 3.1 | 4.45 | 1.00 | 1.00 |
| 1125 | P–P | 3.93 | 2.3 | 4.50 | 1.00 | 1.00 |
| 1550 | P–P | 3.88 | 1.9 | 4.55 | 1.01 | 1.01 |
| 1950 | P–P | 3.98 | 1.9 | 4.60 | 1.03 | 1.03 |
| 300 | P–Cr | 3.23 | 15.0 | 3.85 | 2.00 | 2.00 |
| 700 | P–Cr | 3.23 | 10.4 | 3.85 | 2.00 | 2.00 |
| 1125 | P–Cr | 3.23 | 8.6 | 3.90 | 2.00 | 2.00 |
| 1550 | P–Cr | 3.28 | 7.2 | 3.95 | 2.01 | 2.01 |
| 1950 | P–Cr | 3.28 | 6.1 | 3.85 | 1.96 | 1.96 |
| 1550 | P–Ga | 3.08 | 4.5 | 4.65 | 3.07 | 3.07 |
| 1950 | P–Ga | 3.08 | 4.5 | 4.80 | 3.17 | 3.17 |
| 300 | P–Ru | 3.12 | 6.0 | 3.95 | 4.01 | 1.34 |
| 700 | P–Ru | 3.18 | 4.4 | 3.90 | 3.93 | 1.31 |
| 1125 | P–Ru | 3.18 | 3.8 | 3.75 | 3.57 | 1.19 |
| 1550 | P–Ru | 3.18 | 3.4 | 3.80 | 3.60 | 1.20 |
| 1950 | P–Ru | 3.28 | 2.7 | 3.85 | 3.61 | 1.20 |
| 300 | Cr–Cr | 3.48 | 5.4 | 4.20 | 2.00 | 2.00 |
| 700 | Cr–Cr | 3.48 | 3.9 | 4.20 | 2.00 | 2.00 |
| 1125 | Cr–Cr | 3.48 | 3.5 | 4.30 | 2.01 | 2.01 |
| 1550 | Cr–Cr | 3.53 | 3.5 | 4.35 | 2.02 | 2.02 |
| 1950 | Cr–Cr | 3.43 | 3.3 | 5.05 | 2.45 | 2.45 |
| 1125 | Cr–Ga | 3.43 | 3.4 | 4.45 | 2.22 | 2.22 |
| 1550 | Cr–Ga | 3.28 | 3.0 | 4.30 | 2.12 | 2.12 |
| 1950 | Cr–Ga | 3.28 | 2.8 | 4.30 | 2.04 | 2.04 |
| 300 | Cr–Ru | 3.38 | 3.0 | 4.55 | 5.75 | 1.92 |
| 700 | Cr–Ru | 3.38 | 2.6 | 4.55 | 5.74 | 1.91 |
| 1125 | Cr–Ru | 3.43 | 2.4 | 4.55 | 5.69 | 1.90 |
| 1550 | Cr–Ru | 3.43 | 2.4 | 4.50 | 5.57 | 1.86 |
| 1950 | Cr–Ru | 3.38 | 2.3 | 4.45 | 5.38 | 1.79 |
| 300 | Ga–Ga | 3.53 | 4.0 | 4.35 | 1.50 | 1.50 |
| 700 | Ga–Ga | 3.53 | 3.0 | 4.45 | 1.50 | 1.50 |
| 1125 | Ga–Ga | 3.53 | 2.7 | 4.45 | 1.50 | 1.50 |
| 1550 | Ga–Ga | 3.58 | 2.1 | 4.45 | 1.49 | 1.49 |
| 1950 | Ga–Ga | 3.73 | 1.9 | 4.45 | 1.43 | 1.43 |
| 700 | Ga–Ru | 3.23 | 2.8 | 4.15 | 5.02 | 1.67 |
| 1125 | Ga–Ru | 3.23 | 2.7 | 4.20 | 5.03 | 1.68 |
| 1550 | Ga–Ru | 3.28 | 2.7 | 4.25 | 5.06 | 1.69 |
| 1950 | Ga–Ru | 3.38 | 2.7 | 4.25 | 4.97 | 1.66 |
| 1125 | Ru–Ru | 2.58 | 5.7 | 3.70 | 5.33 | 5.33 |
| 1550 | Ru–Ru | 2.62 | 5.0 | 3.75 | 5.34 | 5.34 |
| 1950 | Ru–Ru | 2.68 | 4.4 | 3.75 | 5.35 | 5.35 |

### Vibrational spectra

Each element's spectrum is the power of the Fourier transform of its velocities, in overlapping windows of 4 ps, with the frequencies corrected for the time step. For comparison the 1440 harmonic modes of the same box were found at 0 K by finite displacements, up to 37.5 THz, and none is imaginary beyond 0.3i THz. The difference between the two is from expansion and anharmonic motion.

The spectrum of O in 1/THz, smoothed by a Gaussian of σ = 0.45 THz, up to 42.4 THz and without the empty rows:

| THz | Harmonic | 300 K | 700 K | 1125 K | 1550 K | 1950 K |
| --- | --- | --- | --- | --- | --- | --- |
| 0.38 | 0.001 | 0.000 | 0.000 | 0.000 | 0.000 | 0.001 |
| 1.12 | 0.001 | 0.001 | 0.003 | 0.002 | 0.003 | 0.005 |
| 1.88 | 0.005 | 0.005 | 0.007 | 0.007 | 0.008 | 0.011 |
| 2.62 | 0.010 | 0.010 | 0.011 | 0.013 | 0.014 | 0.016 |
| 3.38 | 0.014 | 0.015 | 0.016 | 0.018 | 0.019 | 0.023 |
| 4.12 | 0.018 | 0.019 | 0.020 | 0.023 | 0.026 | 0.030 |
| 4.88 | 0.026 | 0.026 | 0.028 | 0.032 | 0.032 | 0.037 |
| 5.62 | 0.031 | 0.030 | 0.032 | 0.035 | 0.037 | 0.040 |
| 6.38 | 0.031 | 0.032 | 0.033 | 0.035 | 0.039 | 0.041 |
| 7.12 | 0.031 | 0.033 | 0.033 | 0.036 | 0.037 | 0.040 |
| 7.88 | 0.032 | 0.033 | 0.035 | 0.037 | 0.036 | 0.041 |
| 8.62 | 0.036 | 0.034 | 0.037 | 0.037 | 0.039 | 0.043 |
| 9.38 | 0.037 | 0.036 | 0.039 | 0.039 | 0.040 | 0.041 |
| 10.12 | 0.038 | 0.037 | 0.037 | 0.038 | 0.037 | 0.043 |
| 10.88 | 0.034 | 0.032 | 0.032 | 0.035 | 0.038 | 0.048 |
| 11.62 | 0.026 | 0.030 | 0.033 | 0.041 | 0.050 | 0.059 |
| 12.38 | 0.035 | 0.040 | 0.048 | 0.058 | 0.068 | 0.072 |
| 13.12 | 0.055 | 0.060 | 0.070 | 0.077 | 0.083 | 0.080 |
| 13.88 | 0.073 | 0.077 | 0.084 | 0.091 | 0.089 | 0.079 |
| 14.62 | 0.088 | 0.093 | 0.094 | 0.091 | 0.082 | 0.069 |
| 15.38 | 0.096 | 0.100 | 0.094 | 0.079 | 0.069 | 0.059 |
| 16.12 | 0.095 | 0.089 | 0.079 | 0.065 | 0.058 | 0.054 |
| 16.88 | 0.079 | 0.074 | 0.061 | 0.055 | 0.052 | 0.051 |
| 17.62 | 0.056 | 0.051 | 0.052 | 0.051 | 0.049 | 0.046 |
| 18.38 | 0.054 | 0.054 | 0.051 | 0.048 | 0.044 | 0.040 |
| 19.12 | 0.056 | 0.053 | 0.041 | 0.039 | 0.038 | 0.033 |
| 19.88 | 0.036 | 0.032 | 0.029 | 0.032 | 0.030 | 0.024 |
| 20.62 | 0.019 | 0.024 | 0.027 | 0.026 | 0.021 | 0.017 |
| 21.38 | 0.028 | 0.020 | 0.025 | 0.019 | 0.015 | 0.013 |
| 22.12 | 0.013 | 0.022 | 0.019 | 0.011 | 0.010 | 0.010 |
| 22.88 | 0.029 | 0.018 | 0.008 | 0.007 | 0.008 | 0.008 |
| 23.62 | 0.011 | 0.004 | 0.004 | 0.005 | 0.007 | 0.008 |
| 24.38 | 0.000 | 0.002 | 0.003 | 0.005 | 0.006 | 0.008 |
| 25.12 | 0.000 | 0.001 | 0.004 | 0.006 | 0.007 | 0.009 |
| 25.88 | 0.000 | 0.003 | 0.006 | 0.007 | 0.009 | 0.010 |
| 26.62 | 0.005 | 0.008 | 0.009 | 0.009 | 0.012 | 0.012 |
| 27.38 | 0.011 | 0.009 | 0.010 | 0.012 | 0.016 | 0.015 |
| 28.12 | 0.008 | 0.010 | 0.016 | 0.019 | 0.020 | 0.017 |
| 28.88 | 0.021 | 0.025 | 0.026 | 0.022 | 0.019 | 0.015 |
| 29.62 | 0.035 | 0.028 | 0.018 | 0.013 | 0.012 | 0.012 |
| 30.38 | 0.012 | 0.008 | 0.008 | 0.009 | 0.010 | 0.009 |
| 31.12 | 0.004 | 0.007 | 0.009 | 0.008 | 0.007 | 0.007 |
| 31.88 | 0.010 | 0.009 | 0.006 | 0.006 | 0.006 | 0.007 |
| 32.62 | 0.004 | 0.005 | 0.005 | 0.005 | 0.006 | 0.006 |
| 33.38 | 0.005 | 0.005 | 0.005 | 0.005 | 0.005 | 0.005 |
| 34.12 | 0.004 | 0.005 | 0.005 | 0.004 | 0.005 | 0.005 |
| 34.88 | 0.005 | 0.004 | 0.004 | 0.005 | 0.005 | 0.004 |
| 35.62 | 0.002 | 0.004 | 0.005 | 0.005 | 0.004 | 0.002 |
| 36.38 | 0.006 | 0.005 | 0.005 | 0.004 | 0.002 | 0.001 |
| 37.12 | 0.006 | 0.005 | 0.003 | 0.001 | 0.001 | 0.001 |
| 37.88 | 0.003 | 0.002 | 0.001 | 0.001 | 0.001 | 0.001 |
| 38.62 | 0.000 | 0.000 | 0.000 | 0.000 | 0.001 | 0.001 |

The spectrum of P in 1/THz, smoothed by a Gaussian of σ = 0.45 THz, up to 42.4 THz and without the empty rows:

| THz | Harmonic | 300 K | 700 K | 1125 K | 1550 K | 1950 K |
| --- | --- | --- | --- | --- | --- | --- |
| 0.38 | 0.001 | 0.000 | 0.000 | 0.000 | 0.001 | 0.001 |
| 1.12 | 0.002 | 0.002 | 0.004 | 0.004 | 0.004 | 0.006 |
| 1.88 | 0.008 | 0.008 | 0.011 | 0.011 | 0.012 | 0.014 |
| 2.62 | 0.014 | 0.013 | 0.015 | 0.017 | 0.019 | 0.021 |
| 3.38 | 0.021 | 0.023 | 0.023 | 0.025 | 0.028 | 0.031 |
| 4.12 | 0.029 | 0.032 | 0.032 | 0.037 | 0.040 | 0.041 |
| 4.88 | 0.045 | 0.045 | 0.046 | 0.048 | 0.047 | 0.047 |
| 5.62 | 0.046 | 0.043 | 0.044 | 0.046 | 0.046 | 0.048 |
| 6.38 | 0.037 | 0.038 | 0.040 | 0.043 | 0.046 | 0.046 |
| 7.12 | 0.040 | 0.042 | 0.042 | 0.043 | 0.040 | 0.038 |
| 7.88 | 0.041 | 0.038 | 0.038 | 0.037 | 0.033 | 0.034 |
| 8.62 | 0.036 | 0.032 | 0.034 | 0.034 | 0.033 | 0.033 |
| 9.38 | 0.034 | 0.034 | 0.037 | 0.036 | 0.033 | 0.025 |
| 10.12 | 0.040 | 0.040 | 0.038 | 0.030 | 0.024 | 0.019 |
| 10.88 | 0.035 | 0.030 | 0.023 | 0.017 | 0.016 | 0.016 |
| 11.62 | 0.012 | 0.012 | 0.013 | 0.014 | 0.015 | 0.017 |
| 12.38 | 0.012 | 0.013 | 0.016 | 0.017 | 0.019 | 0.019 |
| 13.12 | 0.018 | 0.018 | 0.020 | 0.021 | 0.020 | 0.020 |
| 13.88 | 0.021 | 0.021 | 0.021 | 0.021 | 0.020 | 0.022 |
| 14.62 | 0.022 | 0.021 | 0.021 | 0.023 | 0.023 | 0.026 |
| 15.38 | 0.024 | 0.026 | 0.030 | 0.030 | 0.033 | 0.039 |
| 16.12 | 0.045 | 0.048 | 0.050 | 0.049 | 0.050 | 0.056 |
| 16.88 | 0.053 | 0.055 | 0.052 | 0.057 | 0.058 | 0.062 |
| 17.62 | 0.036 | 0.045 | 0.056 | 0.059 | 0.057 | 0.054 |
| 18.38 | 0.062 | 0.062 | 0.056 | 0.051 | 0.044 | 0.039 |
| 19.12 | 0.058 | 0.052 | 0.035 | 0.032 | 0.028 | 0.024 |
| 19.88 | 0.027 | 0.022 | 0.016 | 0.017 | 0.015 | 0.014 |
| 20.62 | 0.005 | 0.006 | 0.008 | 0.009 | 0.009 | 0.010 |
| 21.38 | 0.003 | 0.003 | 0.005 | 0.006 | 0.007 | 0.009 |
| 22.12 | 0.001 | 0.002 | 0.003 | 0.005 | 0.007 | 0.009 |
| 22.88 | 0.001 | 0.002 | 0.003 | 0.005 | 0.007 | 0.010 |
| 23.62 | 0.000 | 0.001 | 0.003 | 0.006 | 0.009 | 0.013 |
| 24.38 | 0.000 | 0.001 | 0.004 | 0.008 | 0.011 | 0.016 |
| 25.12 | 0.000 | 0.002 | 0.007 | 0.011 | 0.016 | 0.022 |
| 25.88 | 0.001 | 0.007 | 0.014 | 0.018 | 0.025 | 0.029 |
| 26.62 | 0.015 | 0.025 | 0.026 | 0.027 | 0.034 | 0.037 |
| 27.38 | 0.035 | 0.028 | 0.028 | 0.037 | 0.046 | 0.044 |
| 28.12 | 0.024 | 0.030 | 0.048 | 0.059 | 0.058 | 0.046 |
| 28.88 | 0.060 | 0.074 | 0.079 | 0.064 | 0.052 | 0.042 |
| 29.62 | 0.105 | 0.086 | 0.054 | 0.039 | 0.038 | 0.036 |
| 30.38 | 0.039 | 0.026 | 0.026 | 0.030 | 0.033 | 0.031 |
| 31.12 | 0.016 | 0.029 | 0.034 | 0.031 | 0.027 | 0.027 |
| 31.88 | 0.041 | 0.036 | 0.022 | 0.024 | 0.023 | 0.024 |
| 32.62 | 0.017 | 0.020 | 0.020 | 0.022 | 0.022 | 0.021 |
| 33.38 | 0.025 | 0.023 | 0.021 | 0.020 | 0.021 | 0.020 |
| 34.12 | 0.020 | 0.023 | 0.023 | 0.018 | 0.020 | 0.019 |
| 34.88 | 0.025 | 0.018 | 0.019 | 0.021 | 0.019 | 0.015 |
| 35.62 | 0.011 | 0.019 | 0.024 | 0.020 | 0.015 | 0.009 |
| 36.38 | 0.028 | 0.025 | 0.024 | 0.015 | 0.008 | 0.005 |
| 37.12 | 0.027 | 0.023 | 0.014 | 0.006 | 0.004 | 0.003 |
| 37.88 | 0.015 | 0.007 | 0.003 | 0.002 | 0.002 | 0.002 |
| 38.62 | 0.001 | 0.001 | 0.001 | 0.001 | 0.001 | 0.001 |
| 39.38 | 0.000 | 0.000 | 0.001 | 0.001 | 0.001 | 0.001 |
| 40.12 | 0.000 | 0.000 | 0.001 | 0.001 | 0.001 | 0.001 |
| 40.88 | 0.000 | 0.000 | 0.000 | 0.001 | 0.001 | 0.001 |
| 41.62 | 0.000 | 0.000 | 0.000 | 0.000 | 0.001 | 0.001 |
| 42.38 | 0.000 | 0.000 | 0.000 | 0.000 | 0.001 | 0.001 |

The spectrum of Cr in 1/THz, smoothed by a Gaussian of σ = 0.45 THz, up to 42.4 THz and without the empty rows:

| THz | Harmonic | 300 K | 700 K | 1125 K | 1550 K | 1950 K |
| --- | --- | --- | --- | --- | --- | --- |
| 0.38 | 0.002 | 0.000 | 0.001 | 0.001 | 0.001 | 0.002 |
| 1.12 | 0.003 | 0.003 | 0.007 | 0.007 | 0.008 | 0.012 |
| 1.88 | 0.012 | 0.013 | 0.018 | 0.019 | 0.022 | 0.028 |
| 2.62 | 0.021 | 0.022 | 0.028 | 0.033 | 0.037 | 0.043 |
| 3.38 | 0.032 | 0.035 | 0.040 | 0.046 | 0.049 | 0.059 |
| 4.12 | 0.043 | 0.047 | 0.050 | 0.060 | 0.069 | 0.081 |
| 4.88 | 0.061 | 0.063 | 0.067 | 0.081 | 0.092 | 0.108 |
| 5.62 | 0.081 | 0.084 | 0.096 | 0.111 | 0.117 | 0.124 |
| 6.38 | 0.118 | 0.132 | 0.128 | 0.122 | 0.127 | 0.124 |
| 7.12 | 0.134 | 0.142 | 0.128 | 0.118 | 0.121 | 0.119 |
| 7.88 | 0.122 | 0.127 | 0.118 | 0.119 | 0.118 | 0.114 |
| 8.62 | 0.125 | 0.115 | 0.113 | 0.114 | 0.110 | 0.099 |
| 9.38 | 0.105 | 0.095 | 0.108 | 0.102 | 0.093 | 0.080 |
| 10.12 | 0.091 | 0.087 | 0.089 | 0.081 | 0.067 | 0.058 |
| 10.88 | 0.082 | 0.077 | 0.063 | 0.055 | 0.046 | 0.044 |
| 11.62 | 0.050 | 0.046 | 0.039 | 0.036 | 0.038 | 0.037 |
| 12.38 | 0.031 | 0.030 | 0.030 | 0.032 | 0.036 | 0.034 |
| 13.12 | 0.028 | 0.031 | 0.034 | 0.033 | 0.033 | 0.029 |
| 13.88 | 0.033 | 0.034 | 0.035 | 0.032 | 0.029 | 0.025 |
| 14.62 | 0.034 | 0.031 | 0.030 | 0.027 | 0.023 | 0.020 |
| 15.38 | 0.027 | 0.025 | 0.023 | 0.020 | 0.017 | 0.016 |
| 16.12 | 0.021 | 0.020 | 0.018 | 0.016 | 0.014 | 0.013 |
| 16.88 | 0.018 | 0.017 | 0.014 | 0.013 | 0.012 | 0.011 |
| 17.62 | 0.013 | 0.012 | 0.013 | 0.012 | 0.011 | 0.010 |
| 18.38 | 0.012 | 0.012 | 0.012 | 0.011 | 0.009 | 0.008 |
| 19.12 | 0.013 | 0.012 | 0.009 | 0.008 | 0.007 | 0.006 |
| 19.88 | 0.009 | 0.007 | 0.005 | 0.005 | 0.005 | 0.005 |
| 20.62 | 0.002 | 0.002 | 0.003 | 0.003 | 0.003 | 0.003 |
| 21.38 | 0.001 | 0.001 | 0.003 | 0.002 | 0.002 | 0.003 |
| 22.12 | 0.001 | 0.002 | 0.002 | 0.002 | 0.002 | 0.002 |
| 22.88 | 0.002 | 0.002 | 0.001 | 0.001 | 0.002 | 0.002 |
| 23.62 | 0.001 | 0.001 | 0.001 | 0.001 | 0.001 | 0.002 |
| 24.38 | 0.000 | 0.000 | 0.001 | 0.001 | 0.001 | 0.001 |
| 25.12 | 0.000 | 0.000 | 0.001 | 0.001 | 0.001 | 0.001 |
| 25.88 | 0.000 | 0.000 | 0.000 | 0.001 | 0.001 | 0.001 |
| 26.62 | 0.000 | 0.000 | 0.000 | 0.001 | 0.001 | 0.001 |
| 27.38 | 0.000 | 0.000 | 0.000 | 0.001 | 0.001 | 0.001 |
| 28.12 | 0.000 | 0.000 | 0.001 | 0.001 | 0.001 | 0.001 |
| 28.88 | 0.001 | 0.001 | 0.001 | 0.001 | 0.001 | 0.001 |
| 29.62 | 0.001 | 0.001 | 0.001 | 0.001 | 0.001 | 0.001 |
| 30.38 | 0.000 | 0.000 | 0.000 | 0.000 | 0.001 | 0.001 |

The spectrum of Ga in 1/THz, smoothed by a Gaussian of σ = 0.45 THz, up to 42.4 THz and without the empty rows:

| THz | Harmonic | 300 K | 700 K | 1125 K | 1550 K | 1950 K |
| --- | --- | --- | --- | --- | --- | --- |
| 0.38 | 0.003 | 0.000 | 0.003 | 0.004 | 0.007 | 0.012 |
| 1.12 | 0.008 | 0.010 | 0.022 | 0.025 | 0.034 | 0.048 |
| 1.88 | 0.044 | 0.049 | 0.065 | 0.070 | 0.087 | 0.100 |
| 2.62 | 0.095 | 0.102 | 0.117 | 0.128 | 0.136 | 0.135 |
| 3.38 | 0.140 | 0.160 | 0.153 | 0.145 | 0.137 | 0.133 |
| 4.12 | 0.145 | 0.147 | 0.129 | 0.134 | 0.132 | 0.137 |
| 4.88 | 0.137 | 0.124 | 0.126 | 0.140 | 0.138 | 0.143 |
| 5.62 | 0.142 | 0.131 | 0.138 | 0.141 | 0.136 | 0.125 |
| 6.38 | 0.138 | 0.137 | 0.131 | 0.120 | 0.109 | 0.103 |
| 7.12 | 0.109 | 0.108 | 0.096 | 0.088 | 0.079 | 0.075 |
| 7.88 | 0.071 | 0.068 | 0.061 | 0.061 | 0.058 | 0.055 |
| 8.62 | 0.047 | 0.047 | 0.046 | 0.046 | 0.045 | 0.041 |
| 9.38 | 0.041 | 0.042 | 0.043 | 0.036 | 0.033 | 0.030 |
| 10.12 | 0.035 | 0.031 | 0.028 | 0.023 | 0.022 | 0.022 |
| 10.88 | 0.016 | 0.015 | 0.015 | 0.015 | 0.017 | 0.018 |
| 11.62 | 0.009 | 0.010 | 0.012 | 0.014 | 0.017 | 0.017 |
| 12.38 | 0.011 | 0.013 | 0.015 | 0.016 | 0.018 | 0.016 |
| 13.12 | 0.016 | 0.017 | 0.017 | 0.017 | 0.016 | 0.014 |
| 13.88 | 0.017 | 0.018 | 0.016 | 0.015 | 0.014 | 0.012 |
| 14.62 | 0.017 | 0.016 | 0.013 | 0.011 | 0.011 | 0.010 |
| 15.38 | 0.012 | 0.011 | 0.010 | 0.009 | 0.009 | 0.009 |
| 16.12 | 0.011 | 0.010 | 0.009 | 0.008 | 0.008 | 0.009 |
| 16.88 | 0.010 | 0.010 | 0.008 | 0.008 | 0.009 | 0.009 |
| 17.62 | 0.008 | 0.007 | 0.008 | 0.009 | 0.010 | 0.010 |
| 18.38 | 0.009 | 0.011 | 0.011 | 0.011 | 0.011 | 0.010 |
| 19.12 | 0.015 | 0.015 | 0.011 | 0.010 | 0.010 | 0.009 |
| 19.88 | 0.011 | 0.010 | 0.007 | 0.007 | 0.007 | 0.006 |
| 20.62 | 0.004 | 0.005 | 0.005 | 0.005 | 0.005 | 0.005 |
| 21.38 | 0.005 | 0.003 | 0.003 | 0.003 | 0.003 | 0.003 |
| 22.12 | 0.001 | 0.002 | 0.002 | 0.002 | 0.003 | 0.003 |
| 22.88 | 0.002 | 0.001 | 0.001 | 0.001 | 0.002 | 0.002 |
| 23.62 | 0.001 | 0.001 | 0.001 | 0.001 | 0.001 | 0.002 |
| 24.38 | 0.000 | 0.000 | 0.001 | 0.001 | 0.001 | 0.001 |
| 25.12 | 0.000 | 0.000 | 0.000 | 0.001 | 0.001 | 0.001 |
| 25.88 | 0.000 | 0.000 | 0.000 | 0.001 | 0.001 | 0.001 |
| 26.62 | 0.000 | 0.000 | 0.000 | 0.001 | 0.001 | 0.001 |
| 27.38 | 0.000 | 0.000 | 0.000 | 0.001 | 0.001 | 0.001 |
| 28.12 | 0.000 | 0.000 | 0.000 | 0.001 | 0.001 | 0.001 |
| 28.88 | 0.000 | 0.001 | 0.001 | 0.001 | 0.001 | 0.001 |
| 29.62 | 0.001 | 0.001 | 0.001 | 0.000 | 0.001 | 0.001 |
| 30.38 | 0.000 | 0.000 | 0.000 | 0.000 | 0.000 | 0.001 |

The spectrum of Ru in 1/THz, smoothed by a Gaussian of σ = 0.45 THz, up to 42.4 THz and without the empty rows:

| THz | Harmonic | 300 K | 700 K | 1125 K | 1550 K | 1950 K |
| --- | --- | --- | --- | --- | --- | --- |
| 0.38 | 0.004 | 0.000 | 0.001 | 0.002 | 0.003 | 0.006 |
| 1.12 | 0.007 | 0.007 | 0.015 | 0.015 | 0.021 | 0.035 |
| 1.88 | 0.034 | 0.033 | 0.045 | 0.049 | 0.060 | 0.085 |
| 2.62 | 0.055 | 0.057 | 0.072 | 0.088 | 0.105 | 0.136 |
| 3.38 | 0.091 | 0.107 | 0.113 | 0.131 | 0.148 | 0.175 |
| 4.12 | 0.117 | 0.133 | 0.133 | 0.149 | 0.164 | 0.183 |
| 4.88 | 0.131 | 0.137 | 0.143 | 0.157 | 0.164 | 0.161 |
| 5.62 | 0.144 | 0.134 | 0.142 | 0.145 | 0.146 | 0.129 |
| 6.38 | 0.126 | 0.124 | 0.119 | 0.123 | 0.121 | 0.099 |
| 7.12 | 0.111 | 0.118 | 0.105 | 0.106 | 0.091 | 0.068 |
| 7.88 | 0.100 | 0.098 | 0.091 | 0.080 | 0.063 | 0.047 |
| 8.62 | 0.081 | 0.077 | 0.075 | 0.058 | 0.045 | 0.034 |
| 9.38 | 0.073 | 0.068 | 0.063 | 0.046 | 0.034 | 0.025 |
| 10.12 | 0.063 | 0.054 | 0.044 | 0.030 | 0.024 | 0.019 |
| 10.88 | 0.038 | 0.032 | 0.025 | 0.019 | 0.016 | 0.015 |
| 11.62 | 0.019 | 0.018 | 0.015 | 0.014 | 0.014 | 0.014 |
| 12.38 | 0.010 | 0.011 | 0.013 | 0.014 | 0.015 | 0.015 |
| 13.12 | 0.013 | 0.014 | 0.016 | 0.016 | 0.016 | 0.015 |
| 13.88 | 0.015 | 0.016 | 0.016 | 0.017 | 0.016 | 0.014 |
| 14.62 | 0.016 | 0.017 | 0.017 | 0.016 | 0.015 | 0.011 |
| 15.38 | 0.018 | 0.019 | 0.018 | 0.014 | 0.012 | 0.009 |
| 16.12 | 0.018 | 0.017 | 0.014 | 0.010 | 0.008 | 0.007 |
| 16.88 | 0.014 | 0.013 | 0.010 | 0.007 | 0.006 | 0.006 |
| 17.62 | 0.009 | 0.007 | 0.006 | 0.005 | 0.005 | 0.005 |
| 18.38 | 0.006 | 0.005 | 0.004 | 0.004 | 0.004 | 0.004 |
| 19.12 | 0.004 | 0.004 | 0.003 | 0.004 | 0.004 | 0.003 |
| 19.88 | 0.002 | 0.003 | 0.004 | 0.004 | 0.003 | 0.002 |
| 20.62 | 0.003 | 0.004 | 0.004 | 0.003 | 0.002 | 0.002 |
| 21.38 | 0.005 | 0.003 | 0.002 | 0.002 | 0.001 | 0.001 |
| 22.12 | 0.001 | 0.001 | 0.001 | 0.001 | 0.001 | 0.001 |
| 22.88 | 0.001 | 0.001 | 0.001 | 0.001 | 0.001 | 0.001 |
| 23.62 | 0.000 | 0.000 | 0.000 | 0.000 | 0.001 | 0.001 |
| 24.38 | 0.000 | 0.000 | 0.000 | 0.000 | 0.001 | 0.001 |
| 25.12 | 0.000 | 0.000 | 0.000 | 0.000 | 0.001 | 0.001 |
| 25.88 | 0.000 | 0.000 | 0.000 | 0.000 | 0.000 | 0.001 |

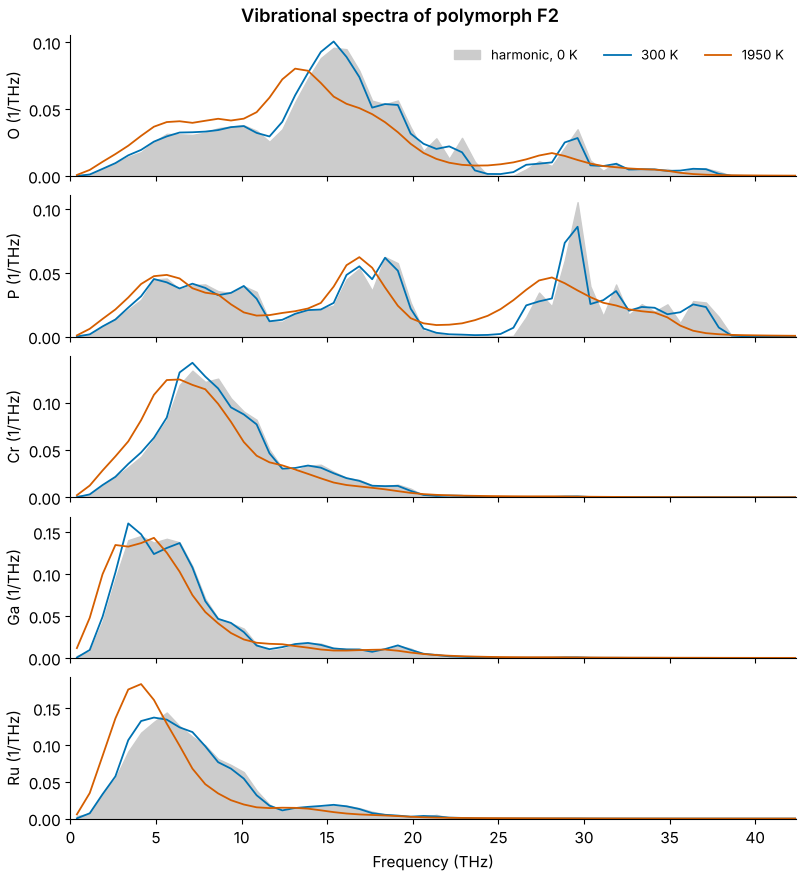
Each element's vibrational spectrum in polymorph F2, from its velocities at 300 and 1950 K, over the harmonic spectrum of the same box at 0 K (grey). Each curve has an area of 1.

Each element's mean frequency is the first moment of its spectrum before smoothing, from 0.2 THz to a quarter above the highest harmonic mode. Broad tails count in it, so it can rise while the peaks fall. The table has it in THz, with the error from the scatter between parts of the run, and its change from the harmonic one.

| Element | Harmonic | 300 K | 700 K | 1125 K | 1550 K | 1950 K |
| --- | --- | --- | --- | --- | --- | --- |
| O | 15.69 | 15.56 ± 0.10 (−0.8%) | 15.25 ± 0.03 (−2.8%) | 14.89 ± 0.06 (−5.1%) | 14.69 ± 0.05 (−6.4%) | 14.21 ± 0.03 (−9.4%) |
| P | 19.18 | 19.10 ± 0.25 (−0.4%) | 18.73 ± 0.08 (−2.3%) | 18.36 ± 0.19 (−4.3%) | 18.28 ± 0.08 (−4.7%) | 17.88 ± 0.12 (−6.8%) |
| Cr | 9.10 | 9.00 ± 0.05 (−1.2%) | 8.84 ± 0.03 (−2.9%) | 8.61 ± 0.05 (−5.4%) | 8.39 ± 0.01 (−7.8%) | 8.09 ± 0.03 (−11.1%) |
| Ga | 6.76 | 6.72 ± 0.02 (−0.6%) | 6.54 ± 0.06 (−3.3%) | 6.44 ± 0.04 (−4.8%) | 6.38 ± 0.07 (−5.6%) | 6.23 ± 0.03 (−7.8%) |
| Ru | 7.25 | 7.14 ± 0.07 (−1.6%) | 6.86 ± 0.06 (−5.4%) | 6.50 ± 0.06 (−10.3%) | 6.17 ± 0.07 (−15.0%) | 5.68 ± 0.02 (−21.7%) |

In the heating the potential warned, for 95% of the configurations, that its answers are less reliable.

In the runs beside the melt the potential warned, for 98% of the configurations, that its answers are less reliable.

In the runs at fixed temperatures the potential warned, for 100% of the configurations, that its answers are less reliable.

## The melt of CrGaPRu3O9

Classical molecular dynamics of the melt in a learned interatomic potential, with diffusion from mean squared displacements and viscosity from the Green–Kubo relation. A melt has no memory of a polymorph, so this holds for the composition. The box holds 480 atoms for 82 ps, so the melt cannot part into two liquids or lose a gas as a real one might, and diffusion in so small a box is somewhat too slow. The nuclei are classical, and the potential has no explicit electrons.

A box of 480 atoms was melted at 2600 K and drawn out into a cube. Copies were run at 1.05, 1.2 and 1.35 times 2120 K, from which a slab of polymorph F2 showed signs of melting beside its melt in the runs on the crystal. The melting point may lie well below that. Each settled for 12 ps and was measured for 20 ps at zero pressure, and then ran for 50 ps at its mean volume with a weak thermostat. The time step was 2 fs.

A run is left out if it swelled to over 2.5 times the volume of the crystal at rest, as when something boils off, or if its volume drifted steadily by over 6% from the first three tenths of the measured stretch to the last three. So is any run hotter than one that swelled.

| T (K) | Volume over the crystal's | Drift (%) | Kept |
| --- | --- | --- | --- |
| 2230 | 1.29 ± 0.01 | -0.6 | yes |
| 2540 | 1.34 ± 0.01 | 0.3 | yes |
| 2860 | 1.40 ± 0.02 | -2.1 | yes |

### Density and heat capacity

The enthalpy is measured from the crystal at rest, whose volume is 10.62 Å³ per atom. Errors are from five blocks, and are doubled, since a melt's blocks are correlated. The density is 1.66054 × 39.993/V, where 39.993 is the mean atomic mass.

| T set (K) | T found (K) | Enthalpy (meV/atom) | V (Å³/atom) | Density (g/cm³) |
| --- | --- | --- | --- | --- |
| 2230 | 2226 | 882.6 ± 3.9 | 13.70 ± 0.11 | 4.846 ± 0.038 |
| 2540 | 2514 | 991.0 ± 11.9 | 14.18 ± 0.13 | 4.684 ± 0.041 |
| 2860 | 2824 | 1124.3 ± 14.6 | 14.90 ± 0.22 | 4.458 ± 0.066 |

A melt that is still settling, or boiling, shows a drift. These are successive tenths of each measured stretch, as the enthalpy and V.

| Tenth | 2230 K | 2540 K | 2860 K |
| --- | --- | --- | --- |
| 1 | 896.3, 14.07 | 969.5, 14.33 | 1166.0, 15.34 |
| 2 | 876.0, 13.69 | 987.3, 13.96 | 1130.9, 14.94 |
| 3 | 874.1, 13.53 | 999.2, 14.19 | 1115.9, 14.89 |
| 4 | 896.7, 13.85 | 1025.8, 14.55 | 1090.3, 14.39 |
| 5 | 893.4, 13.69 | 996.0, 14.17 | 1119.3, 15.14 |
| 6 | 872.7, 13.70 | 978.2, 14.03 | 1136.8, 15.15 |
| 7 | 864.4, 13.50 | 988.5, 13.97 | 1121.8, 14.91 |
| 8 | 885.8, 13.59 | 978.2, 14.06 | 1119.0, 14.91 |
| 9 | 887.1, 13.85 | 998.8, 14.42 | 1132.6, 14.62 |
| 10 | 879.6, 13.59 | 988.2, 14.12 | 1110.6, 14.69 |

A straight line's slope is Σ (T − T̄) y / Σ (T − T̄)², with the temperatures found, and its error is from the points' errors or their scatter, whichever is larger. With y = ln V the expansion is 25.01/178883 = 140 ± 28 × 10⁻⁶/K, and with y the enthalpy the heat capacity is 72363/178883 = 0.4045 meV/K per atom, or 4.69 ± 0.30 k.

### Structure

g(r) is the density of one element's atoms at a distance r from another's, over their mean density. It was gathered in steps of 0.05 Å, and is printed in steps of 0.1 Å from the first that isn't empty.

At 2230 K:

| r (Å) | O–O | O–P | O–Cr | O–Ga | O–Ru | P–P | P–Cr | P–Ga | P–Ru | Cr–Cr | Cr–Ga | Cr–Ru | Ga–Ga | Ga–Ru | Ru–Ru |
| --- | --- | --- | --- | --- | --- | --- | --- | --- | --- | --- | --- | --- | --- | --- | --- |
| 1.35 | 0 | 0.47 | 0 | 0 | 0 | 0 | 0 | 0 | 0 | 0 | 0 | 0 | 0 | 0 | 0 |
| 1.45 | 0 | 7.96 | 0.05 | 0 | 0 | 0 | 0 | 0 | 0 | 0 | 0 | 0 | 0 | 0 | 0 |
| 1.55 | 0 | 13.90 | 0.50 | 0.06 | 0.01 | 0 | 0 | 0 | 0 | 0 | 0 | 0 | 0 | 0 | 0 |
| 1.65 | 0 | 6.07 | 1.49 | 1.26 | 0.22 | 0 | 0 | 0 | 0 | 0 | 0 | 0 | 0 | 0 | 0 |
| 1.75 | 0 | 1.33 | 3.17 | 4.43 | 1.11 | 0 | 0 | 0 | 0 | 0 | 0 | 0 | 0 | 0 | 0 |
| 1.85 | 0 | 0.24 | 4.41 | 6.15 | 2.68 | 0 | 0 | 0 | 0 | 0 | 0 | 0 | 0 | 0 | 0 |
| 1.95 | 0 | 0.05 | 4.39 | 4.24 | 3.30 | 0 | 0 | 0 | 0 | 0 | 0 | 0 | 0 | 0 | 0.01 |
| 2.05 | 0.03 | 0.02 | 3.29 | 2.37 | 2.91 | 0 | 0 | 0 | 0 | 0 | 0 | 0.01 | 0 | 0 | 0.06 |
| 2.15 | 0.12 | 0 | 1.94 | 1.16 | 1.94 | 0 | 0 | 0 | 0 | 0 | 0 | 0.01 | 0 | 0 | 0.35 |
| 2.25 | 0.44 | 0 | 1.25 | 0.71 | 1.21 | 0 | 0.01 | 0.02 | 0 | 0 | 0 | 0.04 | 0 | 0.01 | 0.99 |
| 2.35 | 1.04 | 0.01 | 0.75 | 0.44 | 0.75 | 0 | 0.10 | 0.03 | 0.02 | 0.09 | 0.02 | 0.09 | 0 | 0.01 | 2.06 |
| 2.45 | 1.71 | 0.01 | 0.52 | 0.35 | 0.55 | 0 | 0.27 | 0.24 | 0.02 | 0.14 | 0.03 | 0.22 | 0.11 | 0.04 | 3.07 |
| 2.55 | 2.05 | 0.04 | 0.43 | 0.32 | 0.44 | 0.09 | 0.45 | 0.51 | 0.04 | 0.35 | 0.14 | 0.32 | 0.16 | 0.07 | 3.94 |
| 2.65 | 1.98 | 0.07 | 0.34 | 0.36 | 0.42 | 0.28 | 0.79 | 1.18 | 0.08 | 0.58 | 0.41 | 0.45 | 0.53 | 0.09 | 4.16 |
| 2.75 | 1.77 | 0.13 | 0.34 | 0.37 | 0.42 | 0.58 | 0.94 | 1.92 | 0.14 | 1.06 | 0.69 | 0.64 | 1.11 | 0.19 | 3.54 |
| 2.85 | 1.60 | 0.22 | 0.37 | 0.40 | 0.47 | 1.05 | 1.20 | 2.89 | 0.21 | 1.50 | 1.23 | 0.83 | 1.79 | 0.28 | 3.01 |
| 2.95 | 1.48 | 0.33 | 0.40 | 0.46 | 0.53 | 1.20 | 1.84 | 4.26 | 0.32 | 1.89 | 1.64 | 0.89 | 2.29 | 0.42 | 2.62 |
| 3.05 | 1.37 | 0.47 | 0.46 | 0.53 | 0.61 | 1.08 | 2.58 | 5.04 | 0.55 | 1.98 | 2.09 | 0.97 | 2.55 | 0.56 | 2.25 |
| 3.15 | 1.25 | 0.66 | 0.51 | 0.65 | 0.68 | 0.49 | 3.07 | 5.01 | 0.74 | 1.94 | 2.10 | 1.11 | 3.02 | 0.68 | 2.08 |
| 3.25 | 1.12 | 0.76 | 0.65 | 0.73 | 0.75 | 0.31 | 3.42 | 4.11 | 0.79 | 2.16 | 2.28 | 1.04 | 2.91 | 0.74 | 1.95 |
| 3.35 | 0.99 | 0.93 | 0.73 | 0.82 | 0.79 | 0.11 | 3.25 | 2.84 | 0.88 | 2.29 | 2.37 | 1.13 | 2.88 | 0.77 | 1.98 |
| 3.45 | 0.90 | 1.04 | 0.79 | 0.91 | 0.86 | 0.12 | 2.27 | 1.66 | 0.72 | 2.06 | 2.22 | 1.12 | 2.47 | 0.76 | 1.89 |
| 3.55 | 0.84 | 1.19 | 0.92 | 1.01 | 0.88 | 0.17 | 1.59 | 0.98 | 0.62 | 1.84 | 1.81 | 1.10 | 1.76 | 0.76 | 1.88 |
| 3.65 | 0.81 | 1.24 | 0.97 | 1.10 | 0.92 | 0.40 | 0.97 | 0.79 | 0.49 | 1.69 | 1.62 | 1.05 | 1.54 | 0.66 | 1.78 |
| 3.75 | 0.80 | 1.35 | 1.11 | 1.16 | 0.94 | 0.64 | 0.65 | 0.70 | 0.43 | 1.24 | 1.21 | 0.92 | 0.95 | 0.59 | 1.64 |
| 3.85 | 0.79 | 1.47 | 1.16 | 1.22 | 0.98 | 0.74 | 0.64 | 0.62 | 0.37 | 1.01 | 0.96 | 0.83 | 0.91 | 0.49 | 1.51 |
| 3.95 | 0.80 | 1.52 | 1.22 | 1.34 | 1.00 | 1.03 | 0.69 | 0.64 | 0.36 | 0.91 | 0.81 | 0.70 | 0.80 | 0.49 | 1.40 |
| 4.05 | 0.79 | 1.53 | 1.34 | 1.40 | 1.05 | 1.27 | 0.68 | 0.76 | 0.38 | 0.76 | 0.81 | 0.61 | 0.66 | 0.43 | 1.30 |
| 4.15 | 0.80 | 1.46 | 1.34 | 1.47 | 1.09 | 1.59 | 0.69 | 0.80 | 0.42 | 0.80 | 0.80 | 0.60 | 0.80 | 0.42 | 1.25 |
| 4.25 | 0.80 | 1.41 | 1.39 | 1.45 | 1.11 | 1.61 | 0.72 | 0.73 | 0.42 | 0.77 | 0.74 | 0.53 | 0.89 | 0.43 | 1.32 |
| 4.35 | 0.84 | 1.30 | 1.40 | 1.39 | 1.15 | 1.82 | 0.83 | 0.89 | 0.46 | 0.66 | 0.79 | 0.56 | 0.89 | 0.44 | 1.26 |
| 4.45 | 0.88 | 1.20 | 1.35 | 1.29 | 1.14 | 1.85 | 0.90 | 0.91 | 0.52 | 0.78 | 0.86 | 0.57 | 0.92 | 0.44 | 1.31 |
| 4.55 | 0.93 | 1.06 | 1.27 | 1.16 | 1.12 | 1.89 | 0.90 | 0.96 | 0.57 | 0.72 | 0.94 | 0.59 | 1.03 | 0.46 | 1.38 |
| 4.65 | 0.98 | 0.98 | 1.16 | 1.07 | 1.08 | 1.85 | 1.06 | 1.02 | 0.64 | 0.82 | 0.96 | 0.60 | 1.09 | 0.48 | 1.48 |
| 4.75 | 1.05 | 0.91 | 1.09 | 1.00 | 1.04 | 1.97 | 0.95 | 1.14 | 0.66 | 0.86 | 1.10 | 0.67 | 1.13 | 0.52 | 1.47 |
| 4.85 | 1.09 | 0.86 | 1.01 | 0.94 | 0.98 | 1.84 | 1.06 | 1.11 | 0.66 | 0.96 | 1.05 | 0.70 | 1.09 | 0.58 | 1.51 |
| 4.95 | 1.13 | 0.88 | 0.95 | 0.88 | 0.94 | 1.87 | 1.12 | 1.25 | 0.69 | 0.94 | 1.22 | 0.79 | 1.16 | 0.61 | 1.55 |
| 5.05 | 1.16 | 0.89 | 0.90 | 0.86 | 0.91 | 1.83 | 1.14 | 1.23 | 0.73 | 0.93 | 1.19 | 0.78 | 1.22 | 0.67 | 1.53 |
| 5.15 | 1.16 | 0.88 | 0.88 | 0.86 | 0.89 | 1.77 | 1.17 | 1.26 | 0.74 | 1.07 | 1.23 | 0.80 | 1.25 | 0.66 | 1.53 |
| 5.25 | 1.16 | 0.92 | 0.87 | 0.86 | 0.87 | 1.63 | 1.25 | 1.34 | 0.78 | 1.07 | 1.32 | 0.85 | 1.39 | 0.72 | 1.54 |
| 5.35 | 1.13 | 0.93 | 0.83 | 0.85 | 0.88 | 1.57 | 1.11 | 1.28 | 0.82 | 1.13 | 1.26 | 0.92 | 1.38 | 0.76 | 1.48 |
| 5.45 | 1.11 | 0.92 | 0.86 | 0.85 | 0.88 | 1.53 | 1.28 | 1.26 | 0.83 | 1.14 | 1.32 | 0.90 | 1.36 | 0.79 | 1.49 |
| 5.55 | 1.08 | 0.96 | 0.85 | 0.87 | 0.90 | 1.42 | 1.25 | 1.26 | 0.85 | 1.11 | 1.41 | 0.96 | 1.47 | 0.81 | 1.48 |
| 5.65 | 1.04 | 0.98 | 0.87 | 0.89 | 0.89 | 1.35 | 1.20 | 1.29 | 0.85 | 1.14 | 1.34 | 0.97 | 1.35 | 0.80 | 1.43 |
| 5.75 | 1.02 | 0.99 | 0.88 | 0.93 | 0.92 | 1.19 | 1.14 | 1.25 | 0.88 | 1.24 | 1.36 | 0.96 | 1.34 | 0.86 | 1.39 |
| 5.85 | 0.99 | 1.02 | 0.93 | 0.94 | 0.93 | 1.10 | 1.16 | 1.11 | 0.85 | 1.17 | 1.42 | 0.93 | 1.31 | 0.81 | 1.37 |
| 5.95 | 0.97 | 1.05 | 0.95 | 1.01 | 0.94 | 1.00 | 1.12 | 1.11 | 0.85 | 1.13 | 1.33 | 0.96 | 1.22 | 0.85 | 1.34 |

At 2540 K:

| r (Å) | O–O | O–P | O–Cr | O–Ga | O–Ru | P–P | P–Cr | P–Ga | P–Ru | Cr–Cr | Cr–Ga | Cr–Ru | Ga–Ga | Ga–Ru | Ru–Ru |
| --- | --- | --- | --- | --- | --- | --- | --- | --- | --- | --- | --- | --- | --- | --- | --- |
| 1.35 | 0 | 0.65 | 0 | 0 | 0 | 0 | 0 | 0 | 0 | 0 | 0 | 0 | 0 | 0 | 0 |
| 1.45 | 0 | 8.20 | 0.10 | 0 | 0 | 0 | 0 | 0 | 0 | 0 | 0 | 0 | 0 | 0 | 0 |
| 1.55 | 0 | 12.94 | 0.64 | 0.13 | 0.05 | 0 | 0 | 0 | 0 | 0 | 0 | 0 | 0 | 0 | 0 |
| 1.65 | 0 | 6.48 | 1.90 | 1.39 | 0.37 | 0 | 0 | 0 | 0 | 0 | 0 | 0 | 0 | 0 | 0 |
| 1.75 | 0 | 1.84 | 3.23 | 4.41 | 1.44 | 0 | 0 | 0 | 0 | 0 | 0 | 0 | 0 | 0 | 0 |
| 1.85 | 0 | 0.44 | 4.21 | 5.46 | 2.66 | 0 | 0 | 0 | 0 | 0 | 0 | 0 | 0 | 0 | 0 |
| 1.95 | 0.01 | 0.11 | 3.85 | 3.98 | 3.10 | 0 | 0 | 0 | 0 | 0 | 0 | 0 | 0 | 0 | 0.01 |
| 2.05 | 0.04 | 0.04 | 2.79 | 2.48 | 2.67 | 0 | 0 | 0 | 0 | 0 | 0 | 0.01 | 0 | 0 | 0.12 |
| 2.15 | 0.18 | 0.01 | 1.85 | 1.37 | 1.81 | 0 | 0 | 0 | 0 | 0.02 | 0.01 | 0.03 | 0 | 0 | 0.45 |
| 2.25 | 0.51 | 0.02 | 1.20 | 0.78 | 1.18 | 0 | 0 | 0.01 | 0.02 | 0.02 | 0 | 0.08 | 0.02 | 0.01 | 1.10 |
| 2.35 | 1.03 | 0.01 | 0.81 | 0.55 | 0.79 | 0 | 0.13 | 0.13 | 0.02 | 0.11 | 0.02 | 0.18 | 0.09 | 0.07 | 2.06 |
| 2.45 | 1.65 | 0.03 | 0.61 | 0.43 | 0.61 | 0 | 0.23 | 0.30 | 0.04 | 0.12 | 0.13 | 0.27 | 0.07 | 0.11 | 2.97 |
| 2.55 | 1.92 | 0.05 | 0.50 | 0.40 | 0.51 | 0.05 | 0.64 | 0.56 | 0.07 | 0.25 | 0.21 | 0.42 | 0.31 | 0.15 | 3.75 |
| 2.65 | 1.93 | 0.09 | 0.44 | 0.38 | 0.47 | 0.24 | 0.93 | 1.34 | 0.15 | 0.49 | 0.42 | 0.53 | 0.48 | 0.20 | 3.68 |
| 2.75 | 1.73 | 0.15 | 0.41 | 0.39 | 0.47 | 0.48 | 1.33 | 1.75 | 0.17 | 1.06 | 0.71 | 0.72 | 1.03 | 0.28 | 3.27 |
| 2.85 | 1.51 | 0.23 | 0.40 | 0.45 | 0.50 | 0.88 | 1.61 | 2.81 | 0.28 | 1.17 | 1.01 | 0.86 | 1.75 | 0.36 | 2.84 |
| 2.95 | 1.42 | 0.34 | 0.46 | 0.52 | 0.56 | 0.92 | 2.16 | 4.07 | 0.47 | 1.27 | 1.38 | 0.95 | 2.24 | 0.44 | 2.48 |
| 3.05 | 1.32 | 0.48 | 0.56 | 0.57 | 0.63 | 0.95 | 2.66 | 4.65 | 0.51 | 1.38 | 1.66 | 1.01 | 2.53 | 0.56 | 2.19 |
| 3.15 | 1.22 | 0.63 | 0.59 | 0.64 | 0.70 | 0.66 | 2.99 | 4.66 | 0.62 | 1.73 | 1.95 | 1.13 | 2.76 | 0.66 | 2.09 |
| 3.25 | 1.13 | 0.75 | 0.66 | 0.75 | 0.75 | 0.33 | 3.09 | 4.33 | 0.70 | 1.78 | 1.92 | 1.11 | 2.85 | 0.72 | 1.87 |
| 3.35 | 1.04 | 0.94 | 0.71 | 0.82 | 0.79 | 0.19 | 2.69 | 3.05 | 0.76 | 1.66 | 1.94 | 1.15 | 2.67 | 0.74 | 1.86 |
| 3.45 | 0.95 | 1.01 | 0.80 | 0.91 | 0.82 | 0.13 | 2.10 | 2.01 | 0.76 | 1.79 | 1.85 | 1.16 | 2.22 | 0.79 | 1.83 |
| 3.55 | 0.88 | 1.17 | 0.91 | 1.00 | 0.89 | 0.31 | 1.51 | 1.28 | 0.60 | 1.42 | 1.68 | 1.13 | 2.02 | 0.76 | 1.73 |
| 3.65 | 0.85 | 1.20 | 0.98 | 1.06 | 0.90 | 0.40 | 1.11 | 0.92 | 0.56 | 1.48 | 1.37 | 1.09 | 1.61 | 0.69 | 1.63 |
| 3.75 | 0.83 | 1.31 | 1.09 | 1.11 | 0.93 | 0.58 | 0.88 | 0.79 | 0.43 | 1.16 | 1.16 | 1.03 | 1.20 | 0.66 | 1.56 |
| 3.85 | 0.82 | 1.38 | 1.14 | 1.22 | 0.97 | 0.76 | 0.75 | 0.78 | 0.42 | 1.04 | 1.03 | 0.86 | 1.08 | 0.53 | 1.50 |
| 3.95 | 0.81 | 1.46 | 1.18 | 1.29 | 1.01 | 1.11 | 0.72 | 0.71 | 0.37 | 0.93 | 0.92 | 0.76 | 0.85 | 0.49 | 1.34 |
| 4.05 | 0.81 | 1.44 | 1.29 | 1.40 | 1.05 | 1.37 | 0.74 | 0.81 | 0.43 | 0.88 | 0.81 | 0.76 | 0.92 | 0.47 | 1.34 |
| 4.15 | 0.81 | 1.44 | 1.29 | 1.47 | 1.08 | 1.49 | 0.73 | 0.84 | 0.43 | 0.84 | 0.78 | 0.68 | 0.88 | 0.47 | 1.26 |
| 4.25 | 0.82 | 1.35 | 1.33 | 1.48 | 1.12 | 1.50 | 0.80 | 0.94 | 0.44 | 0.64 | 0.89 | 0.70 | 0.95 | 0.46 | 1.31 |
| 4.35 | 0.85 | 1.28 | 1.32 | 1.36 | 1.13 | 1.50 | 0.89 | 0.97 | 0.51 | 0.70 | 0.81 | 0.65 | 1.02 | 0.45 | 1.29 |
| 4.45 | 0.88 | 1.21 | 1.28 | 1.25 | 1.12 | 1.74 | 1.03 | 1.05 | 0.52 | 0.74 | 0.87 | 0.66 | 1.02 | 0.50 | 1.29 |
| 4.55 | 0.93 | 1.13 | 1.21 | 1.17 | 1.10 | 1.82 | 0.98 | 1.14 | 0.59 | 0.82 | 0.92 | 0.68 | 1.05 | 0.48 | 1.37 |
| 4.65 | 0.99 | 1.04 | 1.14 | 1.10 | 1.06 | 1.74 | 1.04 | 1.09 | 0.58 | 0.67 | 0.96 | 0.72 | 1.16 | 0.53 | 1.42 |
| 4.75 | 1.04 | 0.99 | 1.07 | 1.02 | 1.01 | 1.79 | 1.06 | 1.19 | 0.63 | 0.85 | 0.99 | 0.74 | 1.32 | 0.53 | 1.45 |
| 4.85 | 1.07 | 0.93 | 1.04 | 0.98 | 0.98 | 1.86 | 0.99 | 1.19 | 0.64 | 0.87 | 0.99 | 0.78 | 1.28 | 0.61 | 1.45 |
| 4.95 | 1.11 | 0.89 | 0.96 | 0.93 | 0.95 | 1.93 | 1.07 | 1.26 | 0.68 | 0.91 | 1.05 | 0.88 | 1.38 | 0.61 | 1.49 |
| 5.05 | 1.11 | 0.91 | 0.92 | 0.90 | 0.93 | 1.67 | 1.16 | 1.33 | 0.70 | 0.90 | 1.09 | 0.83 | 1.31 | 0.65 | 1.51 |
| 5.15 | 1.12 | 0.91 | 0.92 | 0.87 | 0.91 | 1.65 | 1.19 | 1.36 | 0.72 | 0.94 | 1.13 | 0.90 | 1.32 | 0.69 | 1.49 |
| 5.25 | 1.13 | 0.90 | 0.90 | 0.88 | 0.91 | 1.70 | 1.21 | 1.40 | 0.75 | 0.95 | 1.13 | 0.90 | 1.38 | 0.71 | 1.49 |
| 5.35 | 1.13 | 0.91 | 0.88 | 0.86 | 0.89 | 1.59 | 1.15 | 1.30 | 0.76 | 1.14 | 1.29 | 0.96 | 1.39 | 0.75 | 1.47 |
| 5.45 | 1.10 | 0.94 | 0.87 | 0.88 | 0.90 | 1.45 | 1.14 | 1.39 | 0.77 | 0.94 | 1.27 | 0.95 | 1.46 | 0.78 | 1.46 |
| 5.55 | 1.07 | 0.95 | 0.88 | 0.89 | 0.90 | 1.44 | 1.16 | 1.28 | 0.80 | 1.08 | 1.23 | 0.95 | 1.32 | 0.79 | 1.40 |
| 5.65 | 1.05 | 0.98 | 0.90 | 0.92 | 0.91 | 1.22 | 1.23 | 1.25 | 0.81 | 1.12 | 1.19 | 1.00 | 1.48 | 0.79 | 1.42 |
| 5.75 | 1.02 | 0.99 | 0.91 | 0.93 | 0.92 | 1.16 | 1.28 | 1.20 | 0.81 | 1.06 | 1.26 | 0.98 | 1.32 | 0.80 | 1.38 |
| 5.85 | 1.00 | 1.01 | 0.95 | 0.97 | 0.93 | 1.17 | 1.20 | 1.21 | 0.85 | 1.00 | 1.23 | 1.02 | 1.38 | 0.83 | 1.31 |
| 5.95 | 0.98 | 1.05 | 0.95 | 1.01 | 0.94 | 1.03 | 1.12 | 1.11 | 0.81 | 1.09 | 1.22 | 0.98 | 1.26 | 0.88 | 1.30 |

At 2860 K:

| r (Å) | O–O | O–P | O–Cr | O–Ga | O–Ru | P–P | P–Cr | P–Ga | P–Ru | Cr–Cr | Cr–Ga | Cr–Ru | Ga–Ga | Ga–Ru | Ru–Ru |
| --- | --- | --- | --- | --- | --- | --- | --- | --- | --- | --- | --- | --- | --- | --- | --- |
| 1.35 | 0 | 0.74 | 0 | 0 | 0 | 0 | 0 | 0 | 0 | 0 | 0 | 0 | 0 | 0 | 0 |
| 1.45 | 0 | 8.31 | 0.09 | 0 | 0 | 0 | 0 | 0 | 0 | 0 | 0 | 0 | 0 | 0 | 0 |
| 1.55 | 0 | 13.00 | 0.87 | 0.15 | 0.06 | 0 | 0 | 0 | 0 | 0 | 0 | 0 | 0 | 0 | 0 |
| 1.65 | 0 | 6.90 | 2.02 | 1.53 | 0.50 | 0 | 0 | 0 | 0 | 0 | 0 | 0 | 0 | 0 | 0 |
| 1.75 | 0 | 2.10 | 3.37 | 4.36 | 1.62 | 0 | 0 | 0 | 0 | 0 | 0 | 0 | 0 | 0 | 0 |
| 1.85 | 0 | 0.60 | 3.97 | 5.24 | 2.74 | 0 | 0 | 0 | 0 | 0 | 0 | 0 | 0 | 0 | 0 |
| 1.95 | 0.01 | 0.17 | 3.74 | 4.03 | 3.03 | 0 | 0 | 0 | 0 | 0 | 0 | 0 | 0 | 0 | 0.02 |
| 2.05 | 0.06 | 0.04 | 2.86 | 2.45 | 2.53 | 0 | 0 | 0 | 0.01 | 0.02 | 0 | 0.02 | 0 | 0 | 0.17 |
| 2.15 | 0.20 | 0.02 | 1.87 | 1.46 | 1.82 | 0 | 0 | 0.01 | 0.02 | 0.02 | 0 | 0.05 | 0.02 | 0.01 | 0.59 |
| 2.25 | 0.52 | 0.02 | 1.22 | 0.89 | 1.26 | 0 | 0.03 | 0.09 | 0.02 | 0.05 | 0.02 | 0.13 | 0.04 | 0.08 | 1.20 |
| 2.35 | 1.09 | 0.02 | 0.85 | 0.62 | 0.88 | 0 | 0.13 | 0.14 | 0.04 | 0.03 | 0.04 | 0.21 | 0.03 | 0.13 | 2.14 |
| 2.45 | 1.58 | 0.04 | 0.60 | 0.49 | 0.66 | 0.04 | 0.37 | 0.57 | 0.04 | 0.22 | 0.12 | 0.34 | 0.16 | 0.17 | 2.94 |
| 2.55 | 1.88 | 0.06 | 0.53 | 0.46 | 0.54 | 0.05 | 0.72 | 0.80 | 0.14 | 0.30 | 0.23 | 0.53 | 0.46 | 0.24 | 3.32 |
| 2.65 | 1.87 | 0.09 | 0.51 | 0.42 | 0.52 | 0.27 | 1.09 | 1.34 | 0.22 | 0.55 | 0.54 | 0.65 | 0.76 | 0.30 | 3.37 |
| 2.75 | 1.70 | 0.14 | 0.44 | 0.42 | 0.50 | 0.39 | 1.35 | 1.85 | 0.34 | 0.68 | 0.93 | 0.71 | 0.85 | 0.41 | 3.01 |
| 2.85 | 1.51 | 0.22 | 0.44 | 0.48 | 0.53 | 0.73 | 1.74 | 2.65 | 0.43 | 1.06 | 1.09 | 0.82 | 1.48 | 0.48 | 2.60 |
| 2.95 | 1.38 | 0.33 | 0.51 | 0.54 | 0.58 | 0.93 | 1.86 | 3.26 | 0.50 | 1.24 | 1.54 | 0.96 | 1.82 | 0.61 | 2.22 |
| 3.05 | 1.31 | 0.46 | 0.55 | 0.56 | 0.64 | 0.96 | 2.41 | 4.02 | 0.70 | 1.46 | 1.81 | 0.95 | 2.29 | 0.67 | 2.04 |
| 3.15 | 1.20 | 0.58 | 0.62 | 0.66 | 0.71 | 0.56 | 2.88 | 4.04 | 0.80 | 1.49 | 1.96 | 1.03 | 2.59 | 0.77 | 1.85 |
| 3.25 | 1.14 | 0.73 | 0.66 | 0.70 | 0.74 | 0.39 | 2.87 | 3.57 | 0.93 | 1.63 | 1.92 | 1.13 | 2.58 | 0.89 | 1.83 |
| 3.35 | 1.03 | 0.83 | 0.73 | 0.79 | 0.80 | 0.21 | 2.75 | 2.75 | 0.97 | 1.62 | 2.16 | 1.15 | 2.21 | 0.91 | 1.80 |
| 3.45 | 0.97 | 0.98 | 0.82 | 0.88 | 0.85 | 0.20 | 2.13 | 1.77 | 0.93 | 1.60 | 1.92 | 1.18 | 2.23 | 0.96 | 1.75 |
| 3.55 | 0.92 | 1.07 | 0.87 | 0.94 | 0.89 | 0.21 | 1.41 | 1.19 | 0.79 | 1.50 | 1.74 | 1.17 | 1.62 | 0.92 | 1.62 |
| 3.65 | 0.89 | 1.17 | 0.98 | 1.02 | 0.92 | 0.35 | 1.00 | 0.93 | 0.63 | 1.50 | 1.55 | 1.08 | 1.42 | 0.82 | 1.59 |
| 3.75 | 0.86 | 1.25 | 1.00 | 1.10 | 0.97 | 0.40 | 0.89 | 0.74 | 0.56 | 1.31 | 1.29 | 0.97 | 1.30 | 0.79 | 1.49 |
| 3.85 | 0.84 | 1.34 | 1.11 | 1.19 | 0.99 | 0.58 | 0.80 | 0.68 | 0.55 | 1.01 | 1.11 | 0.91 | 1.00 | 0.67 | 1.38 |
| 3.95 | 0.81 | 1.38 | 1.18 | 1.26 | 1.03 | 0.61 | 0.78 | 0.62 | 0.53 | 0.87 | 0.96 | 0.83 | 0.97 | 0.62 | 1.27 |
| 4.05 | 0.81 | 1.40 | 1.25 | 1.33 | 1.08 | 0.92 | 0.71 | 0.75 | 0.52 | 0.88 | 0.84 | 0.76 | 0.92 | 0.61 | 1.27 |
| 4.15 | 0.82 | 1.38 | 1.26 | 1.36 | 1.10 | 0.98 | 0.76 | 0.70 | 0.55 | 0.79 | 0.85 | 0.73 | 0.93 | 0.55 | 1.24 |
| 4.25 | 0.83 | 1.33 | 1.32 | 1.36 | 1.12 | 1.26 | 0.76 | 0.78 | 0.57 | 0.70 | 0.84 | 0.68 | 1.03 | 0.55 | 1.18 |
| 4.35 | 0.85 | 1.28 | 1.29 | 1.29 | 1.12 | 1.44 | 0.90 | 0.83 | 0.59 | 0.75 | 0.89 | 0.70 | 0.98 | 0.57 | 1.24 |
| 4.45 | 0.89 | 1.17 | 1.27 | 1.25 | 1.12 | 1.36 | 0.93 | 0.79 | 0.63 | 0.77 | 0.87 | 0.71 | 1.03 | 0.55 | 1.23 |
| 4.55 | 0.93 | 1.08 | 1.19 | 1.17 | 1.10 | 1.56 | 0.98 | 0.96 | 0.62 | 0.66 | 0.89 | 0.71 | 0.98 | 0.61 | 1.26 |
| 4.65 | 0.96 | 1.05 | 1.13 | 1.11 | 1.07 | 1.51 | 1.04 | 0.86 | 0.73 | 0.65 | 0.93 | 0.73 | 1.16 | 0.61 | 1.28 |
| 4.75 | 1.02 | 0.99 | 1.07 | 1.04 | 1.04 | 1.68 | 1.00 | 0.97 | 0.77 | 0.75 | 0.87 | 0.80 | 0.95 | 0.65 | 1.29 |
| 4.85 | 1.04 | 0.94 | 1.04 | 0.99 | 1.02 | 1.61 | 1.15 | 1.09 | 0.79 | 0.88 | 1.05 | 0.80 | 1.07 | 0.67 | 1.37 |
| 4.95 | 1.09 | 0.93 | 0.98 | 0.95 | 0.99 | 1.66 | 1.07 | 1.04 | 0.79 | 0.84 | 1.07 | 0.82 | 1.07 | 0.66 | 1.37 |
| 5.05 | 1.12 | 0.90 | 0.93 | 0.91 | 0.95 | 1.61 | 1.10 | 1.18 | 0.86 | 0.91 | 1.06 | 0.87 | 1.19 | 0.75 | 1.37 |
| 5.15 | 1.11 | 0.88 | 0.94 | 0.93 | 0.92 | 1.55 | 1.16 | 1.17 | 0.89 | 0.96 | 1.15 | 0.92 | 1.31 | 0.74 | 1.36 |
| 5.25 | 1.11 | 0.89 | 0.91 | 0.88 | 0.93 | 1.59 | 1.20 | 1.16 | 0.89 | 0.98 | 1.11 | 0.92 | 1.24 | 0.78 | 1.33 |
| 5.35 | 1.11 | 0.89 | 0.90 | 0.87 | 0.91 | 1.34 | 1.18 | 1.12 | 0.95 | 0.98 | 1.23 | 0.98 | 1.15 | 0.81 | 1.34 |
| 5.45 | 1.09 | 0.92 | 0.91 | 0.90 | 0.91 | 1.44 | 1.18 | 1.17 | 0.96 | 0.96 | 1.33 | 0.98 | 1.30 | 0.82 | 1.30 |
| 5.55 | 1.07 | 0.93 | 0.91 | 0.89 | 0.91 | 1.31 | 1.19 | 1.14 | 0.94 | 1.05 | 1.20 | 0.99 | 1.44 | 0.85 | 1.30 |
| 5.65 | 1.06 | 0.96 | 0.89 | 0.92 | 0.92 | 1.38 | 1.15 | 1.14 | 0.95 | 1.18 | 1.25 | 0.97 | 1.36 | 0.89 | 1.30 |
| 5.75 | 1.03 | 0.99 | 0.93 | 0.96 | 0.93 | 1.32 | 1.15 | 1.18 | 0.95 | 1.19 | 1.23 | 0.99 | 1.34 | 0.89 | 1.26 |
| 5.85 | 1.01 | 1.00 | 0.92 | 0.95 | 0.93 | 1.21 | 1.14 | 1.07 | 0.94 | 1.06 | 1.23 | 1.01 | 1.38 | 0.94 | 1.25 |
| 5.95 | 0.99 | 1.05 | 0.96 | 0.96 | 0.95 | 1.05 | 1.12 | 1.11 | 0.92 | 1.05 | 1.21 | 1.03 | 1.35 | 0.89 | 1.20 |

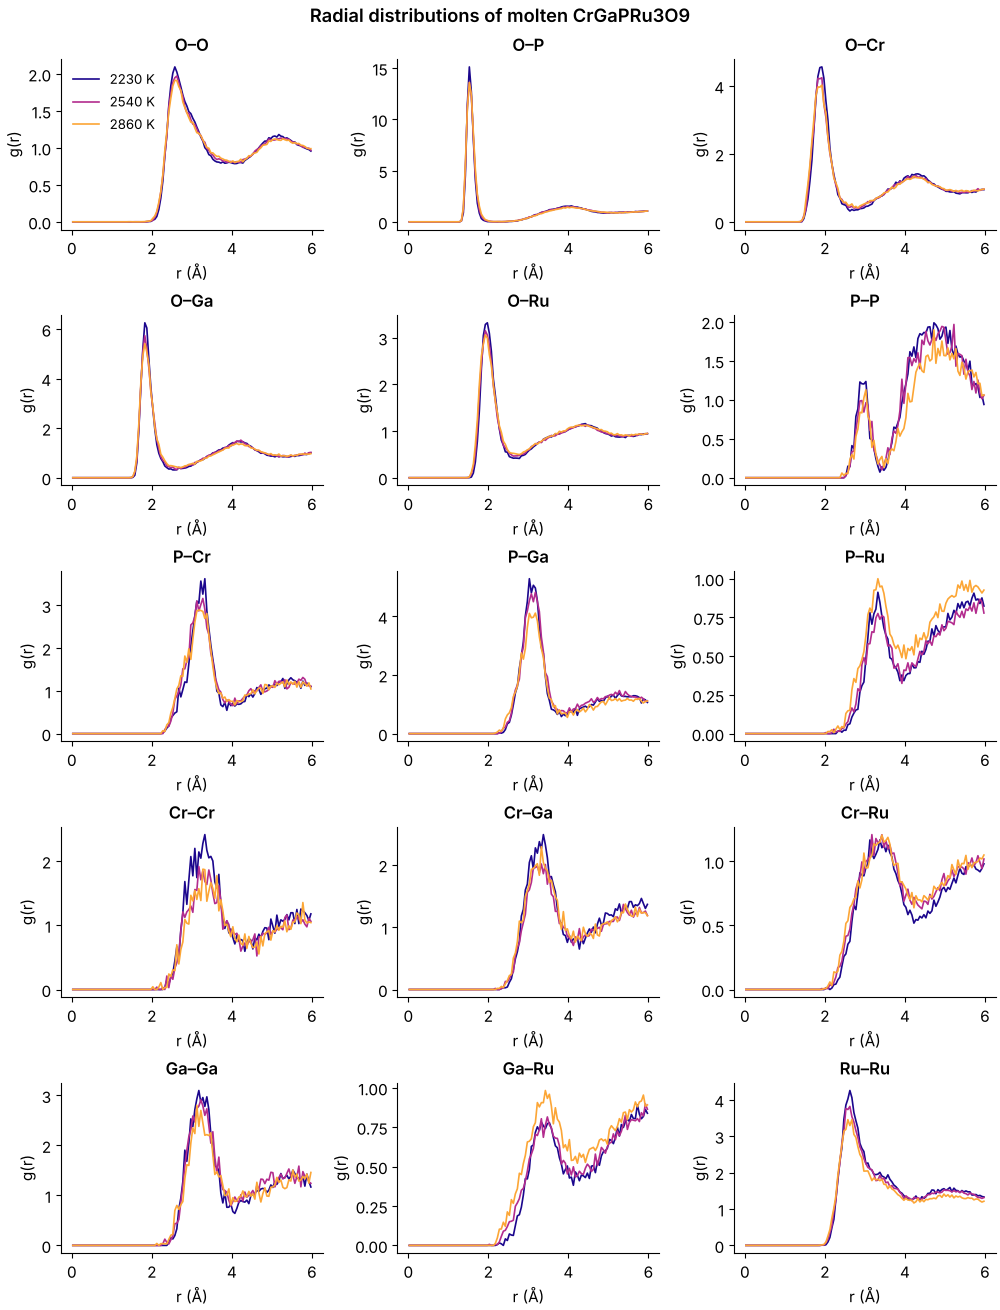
The radial distribution of each pair of elements in molten CrGaPRu3O9, at 2230, 2540 and 2860 K.

The number of neighbours is the integral of 4πr²ρ g(r) out to the minimum after the first peak, on the finer steps. A peak under 0.8 doesn't count, and a pair is left out unless g(r), smoothed, then falls to under 1 and under 0.6 of the peak within the range gathered.

| T (K) | Pair | Peak (Å) | Height | Minimum (Å) | Of the second round the first | Of the first round the second |
| --- | --- | --- | --- | --- | --- | --- |
| 2230 | O–O | 2.58 | 2.1 | 4.10 | 11.78 | 11.78 |
| 2540 | O–O | 2.62 | 2.0 | 4.15 | 11.77 | 11.77 |
| 2860 | O–O | 2.58 | 1.9 | 4.10 | 10.87 | 10.87 |
| 2230 | O–P | 1.53 | 15.1 | 2.25 | 0.44 | 4.00 |
| 2540 | O–P | 1.53 | 13.6 | 2.25 | 0.44 | 3.99 |
| 2860 | O–P | 1.53 | 13.6 | 2.35 | 0.44 | 3.97 |
| 2230 | O–Cr | 1.93 | 4.6 | 2.75 | 0.55 | 4.93 |
| 2540 | O–Cr | 1.93 | 4.2 | 2.85 | 0.54 | 4.86 |
| 2860 | O–Cr | 1.93 | 4.0 | 2.85 | 0.52 | 4.70 |
| 2230 | O–Ga | 1.83 | 6.3 | 2.55 | 0.48 | 4.33 |
| 2540 | O–Ga | 1.83 | 5.7 | 2.65 | 0.48 | 4.33 |
| 2860 | O–Ga | 1.83 | 5.4 | 2.70 | 0.48 | 4.30 |
| 2230 | O–Ru | 1.98 | 3.3 | 2.70 | 1.22 | 3.65 |
| 2540 | O–Ru | 1.93 | 3.2 | 2.70 | 1.18 | 3.54 |
| 2860 | O–Ru | 1.93 | 3.1 | 2.75 | 1.19 | 3.57 |
| 2230 | P–P | 3.03 | 1.2 | 3.45 | 0.28 | 0.28 |
| 2540 | P–P | 2.93 | 1.0 | 3.45 | 0.25 | 0.25 |
| 2860 | P–P | 3.03 | 1.1 | 3.50 | 0.24 | 0.24 |
| 2230 | P–Cr | 3.33 | 3.6 | 3.90 | 1.52 | 1.52 |
| 2540 | P–Cr | 3.28 | 3.2 | 4.05 | 1.60 | 1.60 |
| 2860 | P–Cr | 3.18 | 2.9 | 4.10 | 1.53 | 1.53 |
| 2230 | P–Ga | 3.03 | 5.3 | 3.90 | 1.97 | 1.97 |
| 2540 | P–Ga | 3.18 | 4.8 | 3.95 | 1.99 | 1.99 |
| 2860 | P–Ga | 3.18 | 4.1 | 4.00 | 1.73 | 1.73 |
| 2230 | P–Ru | 3.33 | 0.9 | 4.00 | 1.42 | 0.47 |
| 2860 | P–Ru | 3.33 | 1.0 | 4.05 | 1.80 | 0.60 |
| 2230 | Cr–Cr | 3.33 | 2.4 | 4.35 | 1.79 | 1.79 |
| 2540 | Cr–Cr | 3.18 | 1.9 | 4.30 | 1.47 | 1.47 |
| 2860 | Cr–Cr | 3.28 | 1.9 | 4.60 | 1.60 | 1.60 |
| 2230 | Cr–Ga | 3.38 | 2.5 | 4.30 | 1.71 | 1.71 |
| 2540 | Cr–Ga | 3.33 | 2.0 | 4.15 | 1.38 | 1.38 |
| 2860 | Cr–Ga | 3.33 | 2.3 | 4.25 | 1.50 | 1.50 |
| 2230 | Cr–Ru | 3.38 | 1.2 | 4.30 | 3.26 | 1.09 |
| 2540 | Cr–Ru | 3.43 | 1.2 | 4.40 | 3.66 | 1.22 |
| 2860 | Cr–Ru | 3.43 | 1.2 | 4.35 | 3.44 | 1.15 |
| 2230 | Ga–Ga | 3.18 | 3.1 | 4.10 | 1.76 | 1.76 |
| 2540 | Ga–Ga | 3.23 | 2.9 | 4.05 | 1.69 | 1.69 |
| 2860 | Ga–Ga | 3.12 | 2.8 | 4.10 | 1.53 | 1.53 |
| 2860 | Ga–Ru | 3.43 | 1.0 | 4.20 | 2.29 | 0.76 |

### Diffusion

The mean squared displacement of O, in Å²:

| Time (ps) | 2230 K | 2540 K | 2860 K |
| --- | --- | --- | --- |
| 0.1 | 0.60 | 0.79 | 0.95 |
| 0.2 | 0.98 | 1.38 | 1.74 |
| 0.3 | 1.29 | 1.91 | 2.47 |
| 0.4 | 1.57 | 2.40 | 3.16 |
| 0.7 | 2.30 | 3.76 | 5.09 |
| 1.2 | 3.39 | 5.84 | 8.08 |
| 1.9 | 4.82 | 8.55 | 12.14 |
| 3.1 | 7.12 | 12.99 | 18.92 |
| 5.0 | 10.64 | 19.52 | 29.35 |
| 7.5 | 14.92 | 27.72 | 42.92 |
| 10.0 | 19.09 | 35.80 | 56.84 |
| 12.5 | 23.35 | 43.63 | 70.39 |
| 15.0 | 27.38 | 51.54 | 83.23 |
| 17.5 | 31.34 | 59.73 | 96.79 |
| 20.0 | 35.63 | 66.60 | 109.31 |

The mean squared displacement of P, in Å²:

| Time (ps) | 2230 K | 2540 K | 2860 K |
| --- | --- | --- | --- |
| 0.1 | 0.27 | 0.34 | 0.40 |
| 0.2 | 0.48 | 0.64 | 0.84 |
| 0.3 | 0.63 | 0.88 | 1.22 |
| 0.4 | 0.75 | 1.10 | 1.57 |
| 0.7 | 1.05 | 1.70 | 2.52 |
| 1.2 | 1.49 | 2.60 | 4.00 |
| 1.9 | 2.04 | 3.74 | 6.05 |
| 3.1 | 2.99 | 5.51 | 9.41 |
| 5.0 | 4.48 | 8.26 | 14.87 |
| 7.5 | 6.45 | 11.73 | 22.08 |
| 10.0 | 8.44 | 14.84 | 29.51 |
| 12.5 | 10.37 | 17.80 | 37.59 |
| 15.0 | 12.34 | 20.98 | 45.17 |
| 17.5 | 14.03 | 23.99 | 52.87 |
| 20.0 | 15.65 | 26.76 | 60.68 |

The mean squared displacement of Cr, in Å²:

| Time (ps) | 2230 K | 2540 K | 2860 K |
| --- | --- | --- | --- |
| 0.1 | 0.39 | 0.53 | 0.62 |
| 0.2 | 0.73 | 1.09 | 1.34 |
| 0.3 | 0.99 | 1.58 | 2.00 |
| 0.4 | 1.22 | 2.02 | 2.64 |
| 0.7 | 1.83 | 3.25 | 4.42 |
| 1.2 | 2.76 | 5.21 | 7.24 |
| 1.9 | 3.97 | 7.76 | 11.26 |
| 3.1 | 6.02 | 12.20 | 18.48 |
| 5.0 | 9.23 | 19.69 | 29.78 |
| 7.5 | 13.14 | 28.40 | 44.46 |
| 10.0 | 17.30 | 37.04 | 58.88 |
| 12.5 | 20.87 | 45.52 | 72.26 |
| 15.0 | 24.04 | 54.03 | 87.67 |
| 17.5 | 27.55 | 61.42 | 102.87 |
| 20.0 | 30.17 | 70.16 | 115.56 |

The mean squared displacement of Ga, in Å²:

| Time (ps) | 2230 K | 2540 K | 2860 K |
| --- | --- | --- | --- |
| 0.1 | 0.35 | 0.44 | 0.51 |
| 0.2 | 0.66 | 0.90 | 1.13 |
| 0.3 | 0.88 | 1.27 | 1.69 |
| 0.4 | 1.07 | 1.61 | 2.22 |
| 0.7 | 1.56 | 2.56 | 3.70 |
| 1.2 | 2.32 | 4.01 | 6.04 |
| 1.9 | 3.28 | 5.87 | 9.29 |
| 3.1 | 4.79 | 9.04 | 14.50 |
| 5.0 | 7.26 | 13.69 | 22.03 |
| 7.5 | 10.60 | 19.84 | 32.04 |
| 10.0 | 13.99 | 26.50 | 41.85 |
| 12.5 | 17.27 | 32.89 | 51.72 |
| 15.0 | 20.69 | 39.38 | 59.99 |
| 17.5 | 23.40 | 46.28 | 69.30 |
| 20.0 | 28.17 | 53.34 | 77.56 |

The mean squared displacement of Ru, in Å²:

| Time (ps) | 2230 K | 2540 K | 2860 K |
| --- | --- | --- | --- |
| 0.1 | 0.33 | 0.40 | 0.46 |
| 0.2 | 0.73 | 0.97 | 1.16 |
| 0.3 | 1.09 | 1.53 | 1.88 |
| 0.4 | 1.42 | 2.06 | 2.59 |
| 0.7 | 2.30 | 3.59 | 4.66 |
| 1.2 | 3.62 | 6.05 | 7.92 |
| 1.9 | 5.41 | 9.40 | 12.30 |
| 3.1 | 8.27 | 15.06 | 19.56 |
| 5.0 | 12.64 | 23.74 | 30.61 |
| 7.5 | 17.98 | 34.67 | 44.81 |
| 10.0 | 23.45 | 46.06 | 58.85 |
| 12.5 | 28.93 | 56.46 | 72.12 |
| 15.0 | 33.82 | 66.90 | 85.15 |
| 17.5 | 38.78 | 77.78 | 97.25 |
| 20.0 | 44.28 | 88.18 | 109.40 |

D is a sixth of the slope between a tenth and four tenths of the run, with an error from resampling the atoms. The table has it in 10⁻⁵ cm²/s, which is a tenth of an Å²/ps.

| Element | 2230 K | 2540 K | 2860 K |
| --- | --- | --- | --- |
| O | 2.76 ± 0.14 | 5.26 ± 0.27 | 8.91 ± 0.38 |
| P | 1.25 ± 0.10 | 2.05 ± 0.21 | 5.11 ± 0.56 |
| Cr | 2.34 ± 0.23 | 5.58 ± 0.49 | 9.59 ± 1.02 |
| Ga | 2.26 ± 0.27 | 4.40 ± 0.75 | 6.17 ± 0.75 |
| Ru | 3.50 ± 0.27 | 7.15 ± 0.46 | 8.75 ± 0.65 |

### Ionic conductivity

If the ions moved independently with their nominal charges, σ would be Σ N q² D / (V kT), which is 16.02 S/cm when q is in e, D in Å²/ps, V in Å³ and kT in eV. At 2230 K that is 16.02 × (288 × 2² × 0.2764 + 32 × 3² × 0.1252 + 32 × 3² × 0.2342 + 32 × 3² × 0.2263 + 96 × 3² × 0.3498)/(6578 × 0.1922) = 10.00 S/cm. Ions that are bound in a complex move together and carry less. So the second value uses the growth of the squared total dipole, Σ q r, between 1 and 3 ps, in the place of 6 t Σ N q² D. Its error is from five blocks.

| T (K) | Independent (S/cm) | Dipole's growth over 6 t V (e²/Å ps) | Together (S/cm) |
| --- | --- | --- | --- |
| 2230 | 10.00 ± 0.38 | 1.31e-1 ± 1.83e-2 | 10.93 ± 1.52 |
| 2540 | 16.89 ± 0.62 | 2.33e-1 ± 5.02e-2 | 17.08 ± 3.67 |
| 2860 | 21.67 ± 0.74 | 3.03e-1 ± 5.71e-2 | 19.68 ± 3.71 |

### Viscosity

The viscosity is V/kT times the integral of a shear stress's correlation with itself. Five independent shear stresses were followed, each in two halves of the run, and the error is the standard error of those ten. The table has the integral in mPa s against its upper limit.

| Limit (ps) | 2230 K | 2540 K | 2860 K |
| --- | --- | --- | --- |
| 0.2 | 2.82 ± 0.13 | 2.37 ± 0.15 | 1.50 ± 0.08 |
| 0.4 | 3.80 ± 0.25 | 3.00 ± 0.28 | 1.59 ± 0.12 |
| 0.6 | 4.40 ± 0.30 | 3.34 ± 0.34 | 1.66 ± 0.16 |
| 0.8 | 4.74 ± 0.41 | 3.58 ± 0.45 | 1.71 ± 0.16 |
| 1.0 | 5.14 ± 0.51 | 3.85 ± 0.57 | 1.77 ± 0.17 |
| 1.2 | 5.41 ± 0.55 | 3.90 ± 0.67 | 1.91 ± 0.17 |
| 1.4 | 5.48 ± 0.61 | 4.06 ± 0.77 | 1.89 ± 0.17 |
| 1.6 | 5.45 ± 0.68 | 4.25 ± 0.80 | 1.83 ± 0.14 |
| 1.8 | 5.41 ± 0.75 | 4.26 ± 0.92 | 1.65 ± 0.18 |
| 2.0 | 5.49 ± 0.85 | 4.21 ± 1.05 | 1.62 ± 0.22 |
| 2.2 | 5.53 ± 0.93 | 4.12 ± 1.14 | 1.65 ± 0.24 |
| 2.4 | 5.49 ± 0.99 | 4.15 ± 1.19 | 1.56 ± 0.27 |
| 2.6 | 5.55 ± 1.00 | 4.33 ± 1.21 | 1.50 ± 0.28 |
| 2.8 | 5.65 ± 1.06 | 4.66 ± 1.26 | 1.59 ± 0.31 |
| 3.0 | 5.53 ± 1.18 | 4.86 ± 1.24 | 1.61 ± 0.28 |
| 3.2 | 5.37 ± 1.29 | 5.16 ± 1.31 | 1.75 ± 0.31 |
| 3.4 | 5.33 ± 1.31 | 5.29 ± 1.38 | 1.70 ± 0.29 |
| 3.6 | 5.52 ± 1.37 | 5.44 ± 1.51 | 1.73 ± 0.33 |
| 3.8 | 5.62 ± 1.47 | 5.47 ± 1.59 | 1.85 ± 0.33 |
| 4.0 | 5.56 ± 1.49 | 5.69 ± 1.65 | 1.93 ± 0.37 |

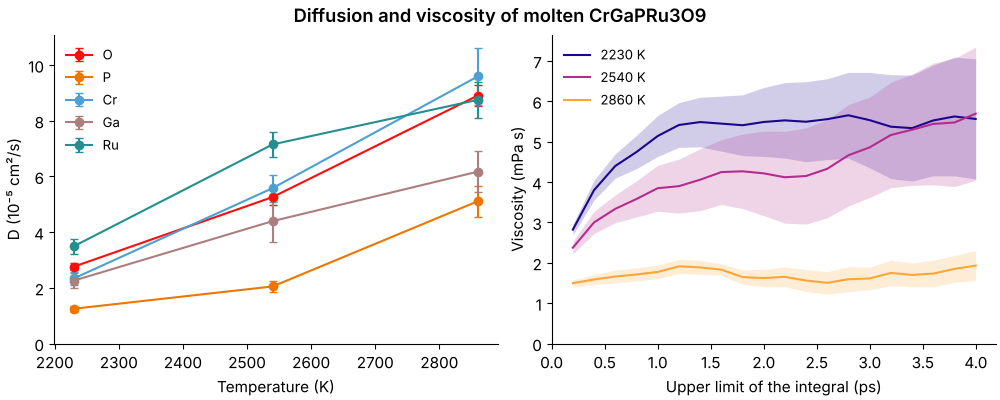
Each element's diffusion coefficient in molten CrGaPRu3O9 against temperature (left), and the Green–Kubo integral of its shear stress with its standard error (right). Its noise grows with the limit, so a viscosity is read from the first stretch that rises by under 15%, if there is one, and leaves out any later drift.

Noise grows with the limit, so the value taken is the mean over the first stretch, from 0.6, 1, 1.4 or 2 ps to twice that, in which the integral rises by under 15%. Half that stretch's change is added to its error in quadrature. Failing such a stretch the last is used, and gives only a lower limit if the rise is larger than the error. At 2230 K it is 5.39 ± 0.68 mPa s, from 1 to 2 ps. At 2540 K it is 4.09 ± 0.82 mPa s, from 1 to 2 ps. At 2860 K it is 1.78 ± 0.19 mPa s, from 1 to 2 ps.

In the runs of the melt the potential warned, for 39% of the configurations, that its answers are less reliable.

## Valence photoemission of CrGaPRu3O9, polymorph F2

An X-ray ejects a valence electron from close to a nucleus, where its orbital is much as in the free atom. So the spectrum is the density of filled states, with each element's s, p, d and f parts weighted by that atomic shell's cross-section: I(E) = Σ (σ/s) × D(E), with s the share that is explained below. The weights fall at different rates as the photons harden, so two photon energies tell the orbitals apart.

The states are from r²SCAN+U, at a cutoff of 500 eV, on the structure that r²SCAN+rVV10 relaxed, and are repeated in LAK, a meta-GGA of another design, for an error bar. Their energies are Kohn–Sham levels, which put localised bands at too small a binding energy. Spin–orbit splitting, satellites, lifetimes and the angle of emission are left out. Spectra are broadened to 0.6 eV at half height.

A cross-section is for a whole electron, while D(E) counts only the part of each state that lies inside the atoms' spheres. So each cross-section is divided by the share of the free atom's orbital that lies inside the same sphere. That is rough where the share is small, as for a cation's empty outer shells.

Nothing bound by more than 34 eV is shown.

Ordering of polymorph F2: F2-1, P1, 60 atoms, standing for orderings with 97% of the polymorph's weight at 300 K. Taken as metals: RuO2, Ru.

Spins in F2-1 are parallel (ferromagnetic), as relaxed, which need not be the lowest order; in Cr2O3 are parallel (ferromagnetic), as relaxed, which need not be the lowest order. U − J is 2.3 eV on Cr (set by HSE06's moment) and 1.2 eV on Ru (set by half of HSE06's gap), in r²SCAN and LAK alike. The orbitals' filling isn't controlled, so a shell that can be filled in several ways need not be in the lowest, or in the same one in every run. There is no Hubbard U in RuO2 and Ru, since metals and phases without spin get none, so a comparison between a phase with it and one without mixes two methods, which ± leaves out.

For reference, GaPO4, RuO2, Cr2O3 and Ru are relaxed in the same way and put through the same calculation, but for the U. They made up the lowest mixture of competing phases at 0 K in the learned potential of the structure search. DFT may favour another mixture, so a sample that split could hold other phases, with other spectra.

The cross-sections are calculated for free atoms in their ground configurations, in the Hartree–Fock–Slater model, without relativity. For each electron of a shell l they are σ = (4π²αω/3)[l R(l − 1)² + (l + 1) R(l + 1)²]/(2l + 1), with R the radial dipole integral to the continuum. Each orbital is given the cross-section of the element's outermost shell of that kind. Where the filled s or p shell beneath is in the valence too, states within 6 eV of that deep band's peak are given the deep shell's cross-section instead. A d or f part with no such shell in the valence is mostly the neighbours' tails, and gets no weight.

| Shell | Level in the free atom (eV) | Barns per electron at 1.5 keV | Barns per electron at 6 keV | Radius set for the sphere (Å) | Share inside it |
| --- | --- | --- | --- | --- | --- |
| O 2s | -29.2 | 934 | 18.3 | 0.85 | 0.85 |
| O 2p | -14.2 | 63.5 | 0.31 | 0.85 | 0.778 |
| P 3s | -17.1 | 743 | 24.1 | 1.1 | 0.687 |
| P 3p | -8.4 | 162 | 1.45 | 1.1 | 0.496 |
| Cr 4p | -3.2 | 46.3 | 0.737 | 1.39 | 0.0743 |
| Cr 3d | -6.5 | 173 | 0.605 | 1.39 | 0.927 |
| Ga 4s | -11.4 | 585 | 32.7 | 1.22 | 0.576 |
| Ga 4p | -4.9 | 236 | 5.33 | 1.22 | 0.267 |
| Ga 3d | -27.8 | 1440 | 7.24 | 1.22 | 0.994 |
| Ru 5s | -6.0 | 243 | 16.1 | 1.45 | 0.307 |
| Ru 5p | -3.2 | 83.3 | 3.13 | 1.45 | 0.0803 |
| Ru 4d | -9.4 | 1290 | 13.1 | 1.45 | 0.93 |
| Cr 4s | -5.9 | 211 | 9.93 | 1.39 | 0.279 |

### CrGaPRu3O9, polymorph F2, ordering F2-1

In r²SCAN+U, on a 4×4×3 mesh, the highest filled level is at 7.5957 eV. The settings and the last cycles are below, and then, as a sample of VASP's projections, those of the highest filled band of spin up at the first k-point. The atoms are 36 O, 4 P, 4 Cr, 4 Ga, 12 Ru, in that order.

```
ENCUT = 500
ISMEAR = 0
SIGMA = 0.03
ISPIN = 2
LDAU = True
LDAUL = -1 -1 2 -1 2
LDAUU = 0.0 0.0 2.3 0.0 1.2
METAGGA = R2SCAN
LORBIT = 1
RWIGS = 0.85 1.1 1.39 1.22 1.45

       N       E                     dE             d eps       ncg     rms          rms(c)
DAV:  25    -0.741723454404E+03    0.11678E-04   -0.72077E-04 41968   0.955E-02    0.296E-02
DAV:  26    -0.741723502357E+03   -0.47953E-04   -0.29956E-04 37648   0.755E-02
   1 F= -.74172350E+03 E0= -.74172350E+03  d E =-.666276E-57  mag=    16.0001

band   276 # energy    7.52825199 # occ.  1.00000000
ion      s     py     pz     px    dxy    dyz    dz2    dxz  x2-y2  fy3x2   fxyz   fyz2    fz3   fxz2   fzx2    fx3    tot
    1  0.000  0.001  0.000  0.000  0.000  0.000  0.000  0.000  0.000  0.000  0.000  0.000  0.000  0.000  0.000  0.000  0.001
    2  0.000  0.001  0.000  0.000  0.000  0.000  0.000  0.000  0.000  0.000  0.000  0.000  0.000  0.000  0.000  0.000  0.001
    3  0.000  0.000  0.000  0.000  0.000  0.000  0.000  0.000  0.000  0.000  0.000  0.000  0.000  0.000  0.000  0.000  0.000
    4  0.000  0.000  0.007  0.000  0.000  0.000  0.000  0.000  0.000  0.000  0.000  0.000  0.000  0.000  0.000  0.000  0.008
    5  0.000  0.000  0.000  0.000  0.000  0.000  0.000  0.000  0.000  0.000  0.000  0.000  0.000  0.000  0.000  0.000  0.000
    6  0.000  0.000  0.000  0.000  0.000  0.000  0.000  0.000  0.000  0.000  0.000  0.000  0.000  0.000  0.000  0.000  0.000
    7  0.000  0.000  0.000  0.000  0.000  0.000  0.000  0.000  0.000  0.000  0.000  0.000  0.000  0.000  0.000  0.000  0.000
    8  0.000  0.000  0.000  0.000  0.000  0.000  0.000  0.000  0.000  0.000  0.000  0.000  0.000  0.000  0.000  0.000  0.000
    9  0.000  0.000  0.000  0.000  0.000  0.000  0.000  0.000  0.000  0.000  0.000  0.000  0.000  0.000  0.000  0.000  0.000
   10  0.000  0.000  0.000  0.000  0.000  0.000  0.000  0.000  0.000  0.000  0.000  0.000  0.000  0.000  0.000  0.000  0.001
   11  0.000  0.001  0.001  0.001  0.000  0.000  0.000  0.000  0.000  0.000  0.000  0.000  0.000  0.000  0.000  0.000  0.003
   12  0.001  0.002  0.000  0.006  0.000  0.000  0.000  0.000  0.000  0.000  0.000  0.000  0.000  0.000  0.000  0.000  0.010
   13  0.000  0.001  0.000  0.000  0.000  0.000  0.000  0.000  0.000  0.000  0.000  0.000  0.000  0.000  0.000  0.000  0.001
   14  0.000  0.000  0.000  0.000  0.000  0.000  0.000  0.000  0.000  0.000  0.000  0.000  0.000  0.000  0.000  0.000  0.001
   15  0.000  0.000  0.001  0.001  0.000  0.000  0.000  0.000  0.000  0.000  0.000  0.000  0.000  0.000  0.000  0.000  0.002
   16  0.000  0.002  0.005  0.005  0.000  0.000  0.000  0.000  0.000  0.000  0.000  0.000  0.000  0.000  0.000  0.000  0.013
   17  0.000  0.002  0.000  0.000  0.000  0.000  0.000  0.000  0.000  0.000  0.000  0.000  0.000  0.000  0.000  0.000  0.002
   18  0.000  0.000  0.000  0.000  0.000  0.000  0.000  0.000  0.000  0.000  0.000  0.000  0.000  0.000  0.000  0.000  0.001
   19  0.000  0.000  0.021  0.006  0.000  0.000  0.000  0.000  0.000  0.000  0.000  0.000  0.000  0.000  0.000  0.000  0.027
   20  0.000  0.001  0.000  0.000  0.000  0.000  0.000  0.000  0.000  0.000  0.000  0.000  0.000  0.000  0.000  0.000  0.001
   21  0.000  0.000  0.000  0.000  0.000  0.000  0.000  0.000  0.000  0.000  0.000  0.000  0.000  0.000  0.000  0.000  0.000
   22  0.000  0.000  0.000  0.000  0.000  0.000  0.000  0.000  0.000  0.000  0.000  0.000  0.000  0.000  0.000  0.000  0.001
   23  0.000  0.000  0.000  0.000  0.000  0.000  0.000  0.000  0.000  0.000  0.000  0.000  0.000  0.000  0.000  0.000  0.000
   24  0.000  0.000  0.000  0.000  0.000  0.000  0.000  0.000  0.000  0.000  0.000  0.000  0.000  0.000  0.000  0.000  0.000
   25  0.000  0.000  0.000  0.000  0.000  0.000  0.000  0.000  0.000  0.000  0.000  0.000  0.000  0.000  0.000  0.000  0.001
   26  0.000  0.000  0.001  0.000  0.000  0.000  0.000  0.000  0.000  0.000  0.000  0.000  0.000  0.000  0.000  0.000  0.001
   27  0.000  0.001  0.000  0.000  0.000  0.000  0.000  0.000  0.000  0.000  0.000  0.000  0.000  0.000  0.000  0.000  0.001
   28  0.000  0.001  0.000  0.000  0.000  0.000  0.000  0.000  0.000  0.000  0.000  0.000  0.000  0.000  0.000  0.000  0.001
   29  0.000  0.002  0.007  0.008  0.000  0.000  0.000  0.000  0.000  0.000  0.000  0.000  0.000  0.000  0.000  0.000  0.018
   30  0.000  0.000  0.000  0.000  0.000  0.000  0.000  0.000  0.000  0.000  0.000  0.000  0.000  0.000  0.000  0.000  0.000
   31  0.000  0.000  0.000  0.000  0.000  0.000  0.000  0.000  0.000  0.000  0.000  0.000  0.000  0.000  0.000  0.000  0.001
   32  0.000  0.000  0.010  0.008  0.000  0.000  0.000  0.000  0.000  0.000  0.000  0.000  0.000  0.000  0.000  0.000  0.018
   33  0.000  0.000  0.000  0.000  0.000  0.000  0.000  0.000  0.000  0.000  0.000  0.000  0.000  0.000  0.000  0.000  0.000
   34  0.000  0.000  0.000  0.000  0.000  0.000  0.000  0.000  0.000  0.000  0.000  0.000  0.000  0.000  0.000  0.000  0.000
   35  0.000  0.001  0.000  0.000  0.000  0.000  0.000  0.000  0.000  0.000  0.000  0.000  0.000  0.000  0.000  0.000  0.001
   36  0.000  0.000  0.000  0.000  0.000  0.000  0.000  0.000  0.000  0.000  0.000  0.000  0.000  0.000  0.000  0.000  0.000
   37  0.000  0.000  0.000  0.001  0.001  0.000  0.000  0.000  0.000  0.000  0.000  0.000  0.000  0.000  0.000  0.000  0.002
   38  0.000  0.000  0.000  0.000  0.000  0.000  0.000  0.000  0.000  0.000  0.000  0.000  0.000  0.000  0.000  0.000  0.000
   39  0.000  0.000  0.000  0.000  0.000  0.000  0.000  0.000  0.000  0.000  0.000  0.000  0.000  0.000  0.000  0.000  0.000
   40  0.000  0.000  0.000  0.000  0.000  0.000  0.000  0.000  0.000  0.000  0.000  0.000  0.000  0.000  0.000  0.000  0.001
   41  0.000  0.000  0.000  0.000  0.000  0.000  0.001  0.000  0.000  0.000  0.000  0.000  0.000  0.000  0.000  0.000  0.001
   42  0.000  0.000  0.000  0.000  0.001  0.000  0.000  0.000  0.000  0.000  0.000  0.000  0.000  0.000  0.000  0.000  0.002
   43  0.000  0.000  0.000  0.000  0.000  0.001  0.000  0.000  0.001  0.000  0.000  0.000  0.000  0.000  0.000  0.000  0.002
   44  0.000  0.000  0.000  0.000  0.000  0.000  0.000  0.000  0.000  0.000  0.000  0.000  0.000  0.000  0.000  0.000  0.000
   45  0.000  0.000  0.000  0.001  0.000  0.000  0.000  0.000  0.000  0.000  0.000  0.000  0.000  0.000  0.000  0.000  0.002
   46  0.001  0.001  0.000  0.000  0.000  0.000  0.000  0.000  0.000  0.000  0.000  0.000  0.000  0.000  0.000  0.000  0.003
   47  0.000  0.000  0.000  0.000  0.000  0.000  0.000  0.000  0.000  0.000  0.000  0.000  0.000  0.000  0.000  0.000  0.000
   48  0.000  0.000  0.000  0.000  0.000  0.000  0.000  0.000  0.000  0.000  0.000  0.000  0.000  0.000  0.000  0.000  0.000
   49  0.000  0.000  0.000  0.000  0.001  0.002  0.001  0.000  0.001  0.000  0.000  0.000  0.000  0.000  0.000  0.000  0.005
   50  0.000  0.000  0.001  0.000  0.027  0.000  0.045  0.137  0.010  0.000  0.000  0.000  0.001  0.000  0.000  0.000  0.222
   51  0.000  0.000  0.000  0.000  0.000  0.003  0.010  0.000  0.000  0.000  0.000  0.000  0.000  0.000  0.000  0.000  0.014
   52  0.000  0.000  0.000  0.000  0.003  0.000  0.007  0.003  0.000  0.000  0.000  0.000  0.000  0.000  0.000  0.000  0.014
   53  0.000  0.000  0.000  0.000  0.006  0.000  0.005  0.001  0.000  0.000  0.000  0.000  0.000  0.000  0.000  0.000  0.013
   54  0.000  0.000  0.000  0.000  0.005  0.000  0.002  0.001  0.003  0.000  0.000  0.000  0.000  0.000  0.000  0.000  0.012
   55  0.000  0.000  0.000  0.000  0.001  0.000  0.001  0.000  0.000  0.000  0.000  0.000  0.000  0.000  0.000  0.000  0.003
   56  0.000  0.000  0.000  0.000  0.001  0.001  0.001  0.005  0.000  0.000  0.000  0.000  0.000  0.000  0.000  0.000  0.008
   57  0.001  0.000  0.000  0.000  0.003  0.034  0.132  0.001  0.059  0.000  0.000  0.000  0.001  0.000  0.001  0.000  0.233
   58  0.000  0.000  0.000  0.000  0.010  0.000  0.000  0.001  0.004  0.000  0.000  0.000  0.000  0.000  0.000  0.000  0.015
   59  0.000  0.000  0.000  0.000  0.010  0.005  0.187  0.020  0.034  0.000  0.000  0.000  0.001  0.000  0.000  0.000  0.258
   60  0.000  0.000  0.000  0.000  0.002  0.001  0.001  0.002  0.002  0.000  0.000  0.000  0.000  0.000  0.000  0.000  0.009
tot    0.006  0.019  0.060  0.041  0.070  0.049  0.395  0.172  0.115  0.000  0.000  0.000  0.004  0.001  0.002  0.001  0.936
```

In LAK+U, on a 4×4×3 mesh, the highest filled level is at 7.6577 eV. The settings and the last cycles are below, and then, as a sample of VASP's projections, those of the highest filled band of spin up at the first k-point. The atoms are 36 O, 4 P, 4 Cr, 4 Ga, 12 Ru, in that order.

```
ENCUT = 500
ISMEAR = 0
SIGMA = 0.03
ISPIN = 2
LDAU = True
LDAUL = -1 -1 2 -1 2
LDAUU = 0.0 0.0 2.3 0.0 1.2
METAGGA = LAK
LORBIT = 1
RWIGS = 0.85 1.1 1.39 1.22 1.45

       N       E                     dE             d eps       ncg     rms          rms(c)
DAV:  36     0.129582361586E+02   -0.11032E-03   -0.11939E-03 47520   0.967E-02    0.307E-02
DAV:  37     0.129581859739E+02   -0.50185E-04   -0.28449E-04 33312   0.706E-02
   1 F= 0.12958186E+02 E0= 0.12958186E+02  d E =-.520068E-63  mag=    15.9998

band   276 # energy    7.55026187 # occ.  1.00000000
ion      s     py     pz     px    dxy    dyz    dz2    dxz  x2-y2  fy3x2   fxyz   fyz2    fz3   fxz2   fzx2    fx3    tot
    1  0.000  0.001  0.000  0.000  0.000  0.000  0.000  0.000  0.000  0.000  0.000  0.000  0.000  0.000  0.000  0.000  0.001
    2  0.000  0.000  0.000  0.000  0.000  0.000  0.000  0.000  0.000  0.000  0.000  0.000  0.000  0.000  0.000  0.000  0.000
    3  0.000  0.000  0.000  0.000  0.000  0.000  0.000  0.000  0.000  0.000  0.000  0.000  0.000  0.000  0.000  0.000  0.000
    4  0.000  0.000  0.007  0.000  0.000  0.000  0.000  0.000  0.000  0.000  0.000  0.000  0.000  0.000  0.000  0.000  0.008
    5  0.000  0.000  0.000  0.000  0.000  0.000  0.000  0.000  0.000  0.000  0.000  0.000  0.000  0.000  0.000  0.000  0.000
    6  0.000  0.000  0.000  0.000  0.000  0.000  0.000  0.000  0.000  0.000  0.000  0.000  0.000  0.000  0.000  0.000  0.000
    7  0.000  0.000  0.000  0.000  0.000  0.000  0.000  0.000  0.000  0.000  0.000  0.000  0.000  0.000  0.000  0.000  0.000
    8  0.000  0.000  0.000  0.000  0.000  0.000  0.000  0.000  0.000  0.000  0.000  0.000  0.000  0.000  0.000  0.000  0.001
    9  0.000  0.000  0.000  0.000  0.000  0.000  0.000  0.000  0.000  0.000  0.000  0.000  0.000  0.000  0.000  0.000  0.000
   10  0.000  0.000  0.000  0.000  0.000  0.000  0.000  0.000  0.000  0.000  0.000  0.000  0.000  0.000  0.000  0.000  0.000
   11  0.000  0.000  0.001  0.000  0.000  0.000  0.000  0.000  0.000  0.000  0.000  0.000  0.000  0.000  0.000  0.000  0.002
   12  0.001  0.002  0.000  0.006  0.000  0.000  0.000  0.000  0.000  0.000  0.000  0.000  0.000  0.000  0.000  0.000  0.010
   13  0.000  0.001  0.000  0.000  0.000  0.000  0.000  0.000  0.000  0.000  0.000  0.000  0.000  0.000  0.000  0.000  0.001
   14  0.000  0.001  0.000  0.000  0.000  0.000  0.000  0.000  0.000  0.000  0.000  0.000  0.000  0.000  0.000  0.000  0.001
   15  0.000  0.000  0.001  0.001  0.000  0.000  0.000  0.000  0.000  0.000  0.000  0.000  0.000  0.000  0.000  0.000  0.002
   16  0.000  0.003  0.008  0.005  0.000  0.000  0.000  0.000  0.000  0.000  0.000  0.000  0.000  0.000  0.000  0.000  0.015
   17  0.000  0.001  0.000  0.000  0.000  0.000  0.000  0.000  0.000  0.000  0.000  0.000  0.000  0.000  0.000  0.000  0.002
   18  0.000  0.001  0.000  0.000  0.000  0.000  0.000  0.000  0.000  0.000  0.000  0.000  0.000  0.000  0.000  0.000  0.001
   19  0.000  0.000  0.024  0.007  0.000  0.000  0.000  0.000  0.000  0.000  0.000  0.000  0.000  0.000  0.000  0.000  0.031
   20  0.000  0.000  0.000  0.000  0.000  0.000  0.000  0.000  0.000  0.000  0.000  0.000  0.000  0.000  0.000  0.000  0.001
   21  0.000  0.000  0.000  0.000  0.000  0.000  0.000  0.000  0.000  0.000  0.000  0.000  0.000  0.000  0.000  0.000  0.000
   22  0.000  0.000  0.000  0.000  0.000  0.000  0.000  0.000  0.000  0.000  0.000  0.000  0.000  0.000  0.000  0.000  0.000
   23  0.000  0.000  0.000  0.000  0.000  0.000  0.000  0.000  0.000  0.000  0.000  0.000  0.000  0.000  0.000  0.000  0.000
   24  0.000  0.000  0.000  0.001  0.000  0.000  0.000  0.000  0.000  0.000  0.000  0.000  0.000  0.000  0.000  0.000  0.001
   25  0.000  0.000  0.000  0.001  0.000  0.000  0.000  0.000  0.000  0.000  0.000  0.000  0.000  0.000  0.000  0.000  0.001
   26  0.000  0.000  0.000  0.000  0.000  0.000  0.000  0.000  0.000  0.000  0.000  0.000  0.000  0.000  0.000  0.000  0.001
   27  0.000  0.001  0.000  0.000  0.000  0.000  0.000  0.000  0.000  0.000  0.000  0.000  0.000  0.000  0.000  0.000  0.002
   28  0.000  0.001  0.000  0.000  0.000  0.000  0.000  0.000  0.000  0.000  0.000  0.000  0.000  0.000  0.000  0.000  0.001
   29  0.000  0.003  0.006  0.008  0.000  0.000  0.000  0.000  0.000  0.000  0.000  0.000  0.000  0.000  0.000  0.000  0.018
   30  0.000  0.000  0.000  0.000  0.000  0.000  0.000  0.000  0.000  0.000  0.000  0.000  0.000  0.000  0.000  0.000  0.000
   31  0.000  0.000  0.000  0.001  0.000  0.000  0.000  0.000  0.000  0.000  0.000  0.000  0.000  0.000  0.000  0.000  0.001
   32  0.000  0.000  0.010  0.010  0.000  0.000  0.000  0.000  0.000  0.000  0.000  0.000  0.000  0.000  0.000  0.000  0.020
   33  0.000  0.000  0.000  0.000  0.000  0.000  0.000  0.000  0.000  0.000  0.000  0.000  0.000  0.000  0.000  0.000  0.000
   34  0.000  0.000  0.000  0.000  0.000  0.000  0.000  0.000  0.000  0.000  0.000  0.000  0.000  0.000  0.000  0.000  0.000
   35  0.000  0.001  0.000  0.000  0.000  0.000  0.000  0.000  0.000  0.000  0.000  0.000  0.000  0.000  0.000  0.000  0.001
   36  0.000  0.000  0.000  0.000  0.000  0.000  0.000  0.000  0.000  0.000  0.000  0.000  0.000  0.000  0.000  0.000  0.000
   37  0.000  0.000  0.000  0.001  0.001  0.000  0.000  0.000  0.000  0.000  0.000  0.000  0.000  0.000  0.000  0.000  0.002
   38  0.000  0.000  0.000  0.000  0.000  0.000  0.000  0.000  0.000  0.000  0.000  0.000  0.000  0.000  0.000  0.000  0.000
   39  0.000  0.000  0.000  0.000  0.000  0.000  0.000  0.000  0.000  0.000  0.000  0.000  0.000  0.000  0.000  0.000  0.000
   40  0.000  0.000  0.000  0.000  0.000  0.000  0.000  0.000  0.000  0.000  0.000  0.000  0.000  0.000  0.000  0.000  0.001
   41  0.000  0.000  0.000  0.000  0.000  0.000  0.001  0.000  0.000  0.000  0.000  0.000  0.000  0.000  0.000  0.000  0.001
   42  0.000  0.000  0.000  0.000  0.001  0.000  0.000  0.000  0.000  0.000  0.000  0.000  0.000  0.000  0.000  0.000  0.002
   43  0.000  0.000  0.000  0.000  0.000  0.001  0.000  0.000  0.000  0.000  0.000  0.000  0.000  0.000  0.000  0.000  0.002
   44  0.000  0.000  0.000  0.000  0.000  0.000  0.000  0.000  0.000  0.000  0.000  0.000  0.000  0.000  0.000  0.000  0.000
   45  0.001  0.000  0.000  0.001  0.000  0.000  0.000  0.000  0.000  0.000  0.000  0.000  0.000  0.000  0.000  0.000  0.003
   46  0.001  0.001  0.000  0.000  0.000  0.000  0.000  0.000  0.000  0.000  0.000  0.000  0.000  0.000  0.000  0.000  0.003
   47  0.000  0.000  0.000  0.000  0.000  0.000  0.000  0.000  0.000  0.000  0.000  0.000  0.000  0.000  0.000  0.000  0.000
   48  0.000  0.000  0.000  0.000  0.000  0.000  0.000  0.000  0.000  0.000  0.000  0.000  0.000  0.000  0.000  0.000  0.000
   49  0.000  0.000  0.000  0.000  0.000  0.006  0.000  0.000  0.001  0.000  0.000  0.000  0.000  0.000  0.000  0.000  0.007
   50  0.000  0.000  0.001  0.000  0.041  0.000  0.060  0.150  0.012  0.000  0.000  0.000  0.001  0.000  0.000  0.000  0.266
   51  0.000  0.000  0.000  0.000  0.000  0.001  0.007  0.000  0.000  0.000  0.000  0.000  0.000  0.000  0.000  0.000  0.009
   52  0.000  0.000  0.000  0.000  0.001  0.002  0.009  0.002  0.000  0.000  0.000  0.000  0.000  0.000  0.000  0.000  0.013
   53  0.000  0.000  0.000  0.000  0.002  0.000  0.003  0.000  0.000  0.000  0.000  0.000  0.000  0.000  0.000  0.000  0.007
   54  0.000  0.000  0.000  0.000  0.001  0.000  0.002  0.000  0.001  0.000  0.000  0.000  0.000  0.000  0.000  0.000  0.006
   55  0.000  0.000  0.000  0.000  0.000  0.000  0.001  0.000  0.000  0.000  0.000  0.000  0.000  0.000  0.000  0.000  0.003
   56  0.000  0.000  0.000  0.000  0.003  0.000  0.000  0.004  0.000  0.000  0.000  0.000  0.000  0.000  0.000  0.000  0.007
   57  0.001  0.000  0.000  0.000  0.003  0.023  0.137  0.001  0.048  0.000  0.000  0.000  0.001  0.000  0.001  0.000  0.216
   58  0.000  0.000  0.000  0.000  0.012  0.002  0.000  0.001  0.003  0.000  0.000  0.000  0.000  0.000  0.000  0.000  0.018
   59  0.000  0.000  0.000  0.000  0.009  0.007  0.169  0.018  0.036  0.000  0.000  0.000  0.001  0.000  0.001  0.000  0.241
   60  0.000  0.000  0.000  0.000  0.002  0.001  0.001  0.001  0.001  0.000  0.000  0.000  0.000  0.000  0.000  0.000  0.006
tot    0.006  0.019  0.062  0.043  0.076  0.045  0.391  0.178  0.105  0.000  0.000  0.000  0.004  0.001  0.002  0.001  0.936
```

The filled states of r²SCAN+U, per eV and atom, summed from VASP's projections with a Gaussian of standard deviation 0.15 eV, and the two spectra in barns per eV and atom, are below. Rows with next to no filled states are left out.

| Binding energy (eV) | O s | O p | P s | P p | P d | Cr p | Cr d | Ga s | Ga p | Ga d | Ru s | Ru p | Ru d | Ru f | At 1.5 keV | At 6 keV |
| --- | --- | --- | --- | --- | --- | --- | --- | --- | --- | --- | --- | --- | --- | --- | --- | --- |
| -0.4 | 0.000 | 0.000 | 0.000 | 0.000 | 0.000 | 0.000 | 0.000 | 0.000 | 0.000 | 0.000 | 0.000 | 0.000 | 0.001 | 0.000 | 20.7 | 0.217 |
| -0.2 | 0.000 | 0.002 | 0.000 | 0.000 | 0.000 | 0.000 | 0.000 | 0.000 | 0.000 | 0.000 | 0.000 | 0.000 | 0.021 | 0.000 | 82.4 | 0.865 |
| 0.0 | 0.000 | 0.015 | 0.000 | 0.000 | 0.000 | 0.000 | 0.001 | 0.000 | 0.000 | 0.000 | 0.001 | 0.001 | 0.130 | 0.001 | 205 | 2.16 |
| 0.2 | 0.001 | 0.033 | 0.000 | 0.000 | 0.000 | 0.000 | 0.003 | 0.000 | 0.000 | 0.000 | 0.002 | 0.002 | 0.280 | 0.002 | 343 | 3.62 |
| 0.4 | 0.001 | 0.041 | 0.000 | 0.000 | 0.000 | 0.000 | 0.003 | 0.001 | 0.000 | 0.000 | 0.003 | 0.003 | 0.320 | 0.002 | 434 | 4.6 |
| 0.6 | 0.001 | 0.052 | 0.000 | 0.000 | 0.000 | 0.000 | 0.005 | 0.001 | 0.001 | 0.000 | 0.003 | 0.004 | 0.343 | 0.003 | 466 | 4.97 |
| 0.8 | 0.001 | 0.059 | 0.000 | 0.000 | 0.000 | 0.001 | 0.006 | 0.001 | 0.001 | 0.000 | 0.003 | 0.005 | 0.326 | 0.004 | 456 | 4.91 |
| 1.0 | 0.001 | 0.070 | 0.000 | 0.000 | 0.000 | 0.001 | 0.008 | 0.001 | 0.001 | 0.000 | 0.004 | 0.005 | 0.286 | 0.004 | 421 | 4.6 |
| 1.2 | 0.001 | 0.076 | 0.000 | 0.000 | 0.000 | 0.001 | 0.011 | 0.001 | 0.001 | 0.001 | 0.004 | 0.006 | 0.253 | 0.004 | 385 | 4.26 |
| 1.4 | 0.001 | 0.087 | 0.000 | 0.001 | 0.001 | 0.001 | 0.021 | 0.001 | 0.001 | 0.001 | 0.003 | 0.007 | 0.236 | 0.004 | 357 | 3.98 |
| 1.6 | 0.001 | 0.105 | 0.000 | 0.001 | 0.001 | 0.001 | 0.042 | 0.001 | 0.001 | 0.001 | 0.003 | 0.009 | 0.221 | 0.005 | 331 | 3.72 |
| 1.8 | 0.001 | 0.102 | 0.000 | 0.001 | 0.001 | 0.001 | 0.054 | 0.001 | 0.002 | 0.001 | 0.003 | 0.009 | 0.180 | 0.004 | 306 | 3.46 |
| 2.0 | 0.001 | 0.110 | 0.000 | 0.001 | 0.001 | 0.001 | 0.070 | 0.001 | 0.002 | 0.001 | 0.003 | 0.009 | 0.171 | 0.004 | 301 | 3.43 |
| 2.2 | 0.002 | 0.134 | 0.000 | 0.001 | 0.002 | 0.001 | 0.101 | 0.001 | 0.002 | 0.001 | 0.005 | 0.013 | 0.192 | 0.005 | 319 | 3.7 |
| 2.4 | 0.002 | 0.154 | 0.000 | 0.001 | 0.002 | 0.002 | 0.116 | 0.001 | 0.002 | 0.002 | 0.006 | 0.015 | 0.213 | 0.005 | 328 | 3.87 |
| 2.6 | 0.002 | 0.157 | 0.000 | 0.001 | 0.002 | 0.002 | 0.102 | 0.001 | 0.002 | 0.002 | 0.006 | 0.014 | 0.188 | 0.005 | 299 | 3.57 |
| 2.8 | 0.002 | 0.146 | 0.000 | 0.001 | 0.002 | 0.002 | 0.063 | 0.001 | 0.002 | 0.002 | 0.005 | 0.011 | 0.126 | 0.004 | 244 | 2.95 |
| 3.0 | 0.002 | 0.178 | 0.000 | 0.001 | 0.002 | 0.002 | 0.042 | 0.001 | 0.002 | 0.003 | 0.004 | 0.009 | 0.097 | 0.003 | 204 | 2.49 |
| 3.2 | 0.002 | 0.263 | 0.000 | 0.001 | 0.003 | 0.003 | 0.037 | 0.001 | 0.003 | 0.004 | 0.004 | 0.010 | 0.097 | 0.004 | 194 | 2.38 |
| 3.4 | 0.003 | 0.324 | 0.000 | 0.001 | 0.004 | 0.005 | 0.035 | 0.001 | 0.003 | 0.004 | 0.004 | 0.011 | 0.096 | 0.005 | 198 | 2.45 |
| 3.6 | 0.003 | 0.361 | 0.000 | 0.001 | 0.005 | 0.005 | 0.034 | 0.001 | 0.004 | 0.004 | 0.004 | 0.012 | 0.097 | 0.006 | 203 | 2.54 |
| 3.8 | 0.003 | 0.390 | 0.000 | 0.001 | 0.006 | 0.005 | 0.033 | 0.002 | 0.004 | 0.005 | 0.005 | 0.012 | 0.096 | 0.006 | 204 | 2.59 |
| 4.0 | 0.003 | 0.391 | 0.000 | 0.001 | 0.006 | 0.005 | 0.032 | 0.002 | 0.005 | 0.005 | 0.005 | 0.012 | 0.090 | 0.006 | 199 | 2.56 |
| 4.2 | 0.003 | 0.369 | 0.000 | 0.002 | 0.006 | 0.005 | 0.030 | 0.002 | 0.005 | 0.005 | 0.005 | 0.011 | 0.080 | 0.006 | 192 | 2.52 |
| 4.4 | 0.003 | 0.359 | 0.000 | 0.002 | 0.006 | 0.004 | 0.031 | 0.002 | 0.004 | 0.005 | 0.005 | 0.013 | 0.080 | 0.007 | 194 | 2.62 |
| 4.6 | 0.004 | 0.374 | 0.000 | 0.002 | 0.007 | 0.004 | 0.033 | 0.002 | 0.004 | 0.005 | 0.006 | 0.016 | 0.090 | 0.008 | 205 | 2.83 |
| 4.8 | 0.004 | 0.383 | 0.000 | 0.002 | 0.008 | 0.004 | 0.035 | 0.002 | 0.004 | 0.005 | 0.008 | 0.018 | 0.098 | 0.008 | 216 | 3.03 |
| 5.0 | 0.004 | 0.365 | 0.000 | 0.002 | 0.009 | 0.004 | 0.033 | 0.002 | 0.005 | 0.005 | 0.009 | 0.017 | 0.099 | 0.007 | 220 | 3.11 |
| 5.2 | 0.005 | 0.344 | 0.000 | 0.002 | 0.009 | 0.004 | 0.031 | 0.002 | 0.005 | 0.004 | 0.009 | 0.015 | 0.100 | 0.006 | 218 | 3.12 |
| 5.4 | 0.005 | 0.331 | 0.000 | 0.003 | 0.009 | 0.005 | 0.029 | 0.002 | 0.005 | 0.004 | 0.009 | 0.015 | 0.097 | 0.006 | 215 | 3.14 |
| 5.6 | 0.005 | 0.333 | 0.000 | 0.003 | 0.010 | 0.005 | 0.028 | 0.002 | 0.005 | 0.004 | 0.011 | 0.016 | 0.093 | 0.006 | 214 | 3.21 |
| 5.8 | 0.006 | 0.334 | 0.000 | 0.003 | 0.010 | 0.006 | 0.027 | 0.002 | 0.006 | 0.004 | 0.013 | 0.017 | 0.093 | 0.005 | 212 | 3.29 |
| 6.0 | 0.005 | 0.318 | 0.000 | 0.003 | 0.011 | 0.006 | 0.024 | 0.002 | 0.005 | 0.003 | 0.014 | 0.016 | 0.091 | 0.004 | 209 | 3.27 |
| 6.2 | 0.005 | 0.304 | 0.000 | 0.003 | 0.011 | 0.006 | 0.022 | 0.002 | 0.006 | 0.003 | 0.013 | 0.014 | 0.089 | 0.004 | 205 | 3.2 |
| 6.4 | 0.004 | 0.300 | 0.000 | 0.003 | 0.011 | 0.005 | 0.020 | 0.002 | 0.006 | 0.003 | 0.013 | 0.013 | 0.093 | 0.004 | 203 | 3.14 |
| 6.6 | 0.004 | 0.279 | 0.000 | 0.004 | 0.010 | 0.004 | 0.019 | 0.002 | 0.006 | 0.002 | 0.014 | 0.012 | 0.094 | 0.004 | 199 | 3.07 |
| 6.8 | 0.004 | 0.243 | 0.000 | 0.004 | 0.008 | 0.004 | 0.016 | 0.002 | 0.005 | 0.002 | 0.013 | 0.010 | 0.091 | 0.003 | 195 | 3.01 |
| 7.0 | 0.005 | 0.243 | 0.001 | 0.006 | 0.008 | 0.003 | 0.013 | 0.003 | 0.005 | 0.002 | 0.013 | 0.008 | 0.097 | 0.002 | 192 | 2.97 |
| 7.2 | 0.005 | 0.235 | 0.001 | 0.007 | 0.008 | 0.003 | 0.013 | 0.004 | 0.006 | 0.002 | 0.013 | 0.008 | 0.090 | 0.002 | 186 | 2.91 |
| 7.4 | 0.005 | 0.216 | 0.000 | 0.007 | 0.006 | 0.003 | 0.013 | 0.003 | 0.006 | 0.001 | 0.013 | 0.007 | 0.085 | 0.002 | 172 | 2.75 |
| 7.6 | 0.005 | 0.184 | 0.000 | 0.008 | 0.004 | 0.003 | 0.011 | 0.003 | 0.005 | 0.001 | 0.012 | 0.006 | 0.072 | 0.002 | 147 | 2.43 |
| 7.8 | 0.005 | 0.137 | 0.000 | 0.013 | 0.003 | 0.002 | 0.007 | 0.005 | 0.004 | 0.001 | 0.008 | 0.004 | 0.043 | 0.001 | 117 | 2.03 |
| 8.0 | 0.006 | 0.125 | 0.000 | 0.019 | 0.002 | 0.002 | 0.005 | 0.007 | 0.004 | 0.002 | 0.005 | 0.003 | 0.027 | 0.001 | 95.7 | 1.77 |
| 8.2 | 0.007 | 0.133 | 0.000 | 0.027 | 0.001 | 0.002 | 0.006 | 0.008 | 0.003 | 0.002 | 0.005 | 0.003 | 0.021 | 0.001 | 89.1 | 1.71 |
| 8.4 | 0.010 | 0.172 | 0.001 | 0.041 | 0.002 | 0.003 | 0.007 | 0.009 | 0.003 | 0.002 | 0.006 | 0.004 | 0.023 | 0.001 | 87.8 | 1.69 |
| 8.6 | 0.008 | 0.147 | 0.001 | 0.036 | 0.001 | 0.002 | 0.006 | 0.008 | 0.003 | 0.001 | 0.005 | 0.004 | 0.020 | 0.001 | 78.2 | 1.49 |
| 8.8 | 0.005 | 0.089 | 0.000 | 0.024 | 0.001 | 0.001 | 0.003 | 0.004 | 0.003 | 0.001 | 0.003 | 0.002 | 0.011 | 0.001 | 64.9 | 1.23 |
| 9.0 | 0.006 | 0.107 | 0.001 | 0.031 | 0.001 | 0.001 | 0.003 | 0.004 | 0.002 | 0.001 | 0.003 | 0.002 | 0.012 | 0.001 | 61.3 | 1.19 |
| 9.2 | 0.006 | 0.121 | 0.001 | 0.034 | 0.001 | 0.001 | 0.003 | 0.009 | 0.002 | 0.001 | 0.004 | 0.002 | 0.015 | 0.001 | 62.4 | 1.3 |
| 9.4 | 0.005 | 0.096 | 0.001 | 0.025 | 0.001 | 0.001 | 0.002 | 0.011 | 0.001 | 0.001 | 0.003 | 0.002 | 0.013 | 0.001 | 55.4 | 1.24 |
| 9.6 | 0.003 | 0.060 | 0.001 | 0.015 | 0.001 | 0.000 | 0.001 | 0.011 | 0.001 | 0.001 | 0.002 | 0.001 | 0.008 | 0.000 | 38.7 | 0.936 |
| 9.8 | 0.001 | 0.021 | 0.000 | 0.005 | 0.000 | 0.000 | 0.000 | 0.005 | 0.000 | 0.000 | 0.000 | 0.000 | 0.002 | 0.000 | 19.9 | 0.509 |
| 10.0 | 0.000 | 0.002 | 0.000 | 0.000 | 0.000 | 0.000 | 0.000 | 0.000 | 0.000 | 0.000 | 0.000 | 0.000 | 0.000 | 0.000 | 7.81 | 0.205 |
| 10.2 | 0.000 | 0.000 | 0.000 | 0.000 | 0.000 | 0.000 | 0.000 | 0.000 | 0.000 | 0.000 | 0.000 | 0.000 | 0.000 | 0.000 | 7.74 | 0.198 |
| 10.4 | 0.003 | 0.008 | 0.005 | 0.000 | 0.000 | 0.000 | 0.000 | 0.000 | 0.000 | 0.000 | 0.000 | 0.000 | 0.000 | 0.000 | 21.7 | 0.546 |
| 10.6 | 0.014 | 0.040 | 0.022 | 0.000 | 0.000 | 0.001 | 0.002 | 0.002 | 0.001 | 0.002 | 0.001 | 0.001 | 0.002 | 0.000 | 43.1 | 1.09 |
| 10.8 | 0.018 | 0.052 | 0.029 | 0.001 | 0.000 | 0.001 | 0.002 | 0.003 | 0.001 | 0.003 | 0.001 | 0.001 | 0.003 | 0.000 | 55.8 | 1.41 |
| 11.0 | 0.011 | 0.033 | 0.018 | 0.000 | 0.000 | 0.001 | 0.001 | 0.002 | 0.001 | 0.002 | 0.001 | 0.001 | 0.002 | 0.000 | 57.3 | 1.43 |
| 11.2 | 0.016 | 0.047 | 0.025 | 0.001 | 0.000 | 0.001 | 0.001 | 0.002 | 0.001 | 0.003 | 0.001 | 0.001 | 0.004 | 0.000 | 57.8 | 1.44 |
| 11.4 | 0.016 | 0.049 | 0.026 | 0.001 | 0.000 | 0.001 | 0.001 | 0.003 | 0.001 | 0.003 | 0.001 | 0.001 | 0.004 | 0.000 | 50.4 | 1.26 |
| 11.6 | 0.005 | 0.016 | 0.009 | 0.000 | 0.000 | 0.000 | 0.000 | 0.001 | 0.000 | 0.001 | 0.000 | 0.000 | 0.001 | 0.000 | 29.7 | 0.745 |
| 11.8 | 0.000 | 0.001 | 0.001 | 0.000 | 0.000 | 0.000 | 0.000 | 0.000 | 0.000 | 0.000 | 0.000 | 0.000 | 0.000 | 0.000 | 10.6 | 0.267 |
| 14.2 | 0.000 | 0.000 | 0.000 | 0.000 | 0.000 | 0.000 | 0.000 | 0.000 | 0.000 | 0.004 | 0.000 | 0.000 | 0.000 | 0.000 | 56.2 | 0.312 |
| 14.4 | 0.003 | 0.001 | 0.000 | 0.000 | 0.000 | 0.000 | 0.000 | 0.000 | 0.000 | 0.065 | 0.000 | 0.000 | 0.000 | 0.000 | 198 | 1.08 |
| 14.6 | 0.010 | 0.004 | 0.000 | 0.000 | 0.000 | 0.000 | 0.000 | 0.000 | 0.000 | 0.290 | 0.000 | 0.000 | 0.000 | 0.000 | 456 | 2.45 |
| 14.8 | 0.010 | 0.006 | 0.000 | 0.000 | 0.000 | 0.000 | 0.000 | 0.000 | 0.000 | 0.564 | 0.000 | 0.000 | 0.001 | 0.000 | 740 | 3.92 |
| 15.0 | 0.008 | 0.007 | 0.000 | 0.000 | 0.000 | 0.000 | 0.000 | 0.000 | 0.000 | 0.664 | 0.000 | 0.000 | 0.001 | 0.000 | 936 | 4.91 |
| 15.2 | 0.008 | 0.011 | 0.001 | 0.001 | 0.000 | 0.000 | 0.000 | 0.000 | 0.000 | 0.795 | 0.000 | 0.000 | 0.001 | 0.000 | 959 | 5.02 |
| 15.4 | 0.005 | 0.010 | 0.002 | 0.002 | 0.000 | 0.000 | 0.000 | 0.000 | 0.000 | 0.594 | 0.000 | 0.000 | 0.000 | 0.000 | 733 | 3.83 |
| 15.6 | 0.001 | 0.004 | 0.001 | 0.001 | 0.000 | 0.000 | 0.000 | 0.000 | 0.000 | 0.150 | 0.000 | 0.000 | 0.000 | 0.000 | 373 | 1.95 |
| 15.8 | 0.000 | 0.000 | 0.000 | 0.000 | 0.000 | 0.000 | 0.000 | 0.000 | 0.000 | 0.010 | 0.000 | 0.000 | 0.000 | 0.000 | 117 | 0.612 |
| 18.8 | 0.002 | 0.000 | 0.000 | 0.000 | 0.000 | 0.000 | 0.000 | 0.000 | 0.000 | 0.000 | 0.000 | 0.000 | 0.000 | 0.000 | 18.7 | 0.356 |
| 19.0 | 0.029 | 0.000 | 0.000 | 0.000 | 0.000 | 0.001 | 0.001 | 0.000 | 0.000 | 0.001 | 0.000 | 0.000 | 0.000 | 0.000 | 63.4 | 1.21 |
| 19.2 | 0.108 | 0.000 | 0.000 | 0.000 | 0.000 | 0.002 | 0.003 | 0.000 | 0.001 | 0.004 | 0.001 | 0.001 | 0.002 | 0.001 | 144 | 2.75 |
| 19.4 | 0.204 | 0.001 | 0.000 | 0.000 | 0.000 | 0.004 | 0.004 | 0.001 | 0.003 | 0.008 | 0.002 | 0.004 | 0.006 | 0.002 | 237 | 4.56 |
| 19.6 | 0.263 | 0.001 | 0.000 | 0.000 | 0.000 | 0.004 | 0.005 | 0.002 | 0.003 | 0.012 | 0.002 | 0.005 | 0.006 | 0.002 | 308 | 5.96 |
| 19.8 | 0.286 | 0.001 | 0.000 | 0.000 | 0.000 | 0.004 | 0.004 | 0.003 | 0.003 | 0.012 | 0.002 | 0.008 | 0.008 | 0.003 | 339 | 6.63 |
| 20.0 | 0.262 | 0.001 | 0.000 | 0.000 | 0.000 | 0.003 | 0.002 | 0.002 | 0.002 | 0.009 | 0.003 | 0.010 | 0.010 | 0.004 | 339 | 6.69 |
| 20.2 | 0.262 | 0.001 | 0.000 | 0.000 | 0.000 | 0.002 | 0.001 | 0.002 | 0.002 | 0.007 | 0.004 | 0.010 | 0.013 | 0.004 | 320 | 6.39 |
| 20.4 | 0.232 | 0.001 | 0.000 | 0.000 | 0.000 | 0.001 | 0.001 | 0.002 | 0.002 | 0.006 | 0.005 | 0.009 | 0.011 | 0.003 | 279 | 5.63 |
| 20.6 | 0.163 | 0.001 | 0.000 | 0.000 | 0.000 | 0.001 | 0.001 | 0.001 | 0.001 | 0.003 | 0.005 | 0.007 | 0.006 | 0.003 | 225 | 4.58 |
| 20.8 | 0.118 | 0.001 | 0.000 | 0.001 | 0.000 | 0.001 | 0.001 | 0.001 | 0.000 | 0.001 | 0.004 | 0.005 | 0.007 | 0.002 | 201 | 4.09 |
| 21.0 | 0.175 | 0.001 | 0.000 | 0.004 | 0.001 | 0.001 | 0.002 | 0.001 | 0.001 | 0.001 | 0.005 | 0.005 | 0.013 | 0.002 | 227 | 4.57 |
| 21.2 | 0.227 | 0.003 | 0.000 | 0.011 | 0.004 | 0.001 | 0.001 | 0.001 | 0.001 | 0.002 | 0.005 | 0.005 | 0.011 | 0.002 | 274 | 5.47 |
| 21.4 | 0.257 | 0.005 | 0.000 | 0.021 | 0.008 | 0.001 | 0.001 | 0.001 | 0.001 | 0.002 | 0.004 | 0.004 | 0.006 | 0.001 | 309 | 6.12 |
| 21.6 | 0.299 | 0.007 | 0.000 | 0.032 | 0.011 | 0.001 | 0.001 | 0.001 | 0.001 | 0.002 | 0.002 | 0.002 | 0.003 | 0.001 | 318 | 6.25 |
| 21.8 | 0.245 | 0.007 | 0.000 | 0.030 | 0.010 | 0.001 | 0.001 | 0.001 | 0.001 | 0.002 | 0.002 | 0.001 | 0.002 | 0.000 | 296 | 5.79 |
| 22.0 | 0.199 | 0.005 | 0.000 | 0.025 | 0.008 | 0.001 | 0.001 | 0.001 | 0.001 | 0.001 | 0.001 | 0.001 | 0.002 | 0.000 | 273 | 5.33 |
| 22.2 | 0.271 | 0.006 | 0.001 | 0.030 | 0.011 | 0.001 | 0.001 | 0.001 | 0.001 | 0.002 | 0.002 | 0.002 | 0.003 | 0.001 | 241 | 4.72 |
| 22.4 | 0.132 | 0.003 | 0.001 | 0.014 | 0.005 | 0.000 | 0.000 | 0.001 | 0.000 | 0.001 | 0.001 | 0.001 | 0.002 | 0.000 | 159 | 3.13 |
| 22.6 | 0.014 | 0.000 | 0.000 | 0.001 | 0.001 | 0.000 | 0.000 | 0.000 | 0.000 | 0.000 | 0.000 | 0.000 | 0.000 | 0.000 | 65.2 | 1.28 |
| 23.6 | 0.004 | 0.000 | 0.002 | 0.000 | 0.000 | 0.000 | 0.000 | 0.000 | 0.000 | 0.000 | 0.000 | 0.000 | 0.000 | 0.000 | 28.6 | 0.661 |
| 23.8 | 0.045 | 0.003 | 0.018 | 0.000 | 0.000 | 0.000 | 0.000 | 0.000 | 0.000 | 0.000 | 0.000 | 0.000 | 0.000 | 0.000 | 69.7 | 1.61 |
| 24.0 | 0.097 | 0.007 | 0.038 | 0.000 | 0.000 | 0.000 | 0.000 | 0.000 | 0.000 | 0.000 | 0.000 | 0.000 | 0.000 | 0.000 | 98.2 | 2.27 |
| 24.2 | 0.044 | 0.003 | 0.017 | 0.000 | 0.000 | 0.000 | 0.000 | 0.000 | 0.000 | 0.000 | 0.000 | 0.000 | 0.000 | 0.000 | 97.9 | 2.27 |
| 24.4 | 0.059 | 0.004 | 0.023 | 0.000 | 0.000 | 0.000 | 0.000 | 0.000 | 0.000 | 0.000 | 0.000 | 0.000 | 0.000 | 0.000 | 99.1 | 2.29 |
| 24.6 | 0.093 | 0.007 | 0.035 | 0.000 | 0.000 | 0.000 | 0.000 | 0.000 | 0.000 | 0.000 | 0.001 | 0.001 | 0.001 | 0.000 | 94 | 2.17 |
| 24.8 | 0.028 | 0.002 | 0.011 | 0.000 | 0.000 | 0.000 | 0.000 | 0.000 | 0.000 | 0.000 | 0.000 | 0.000 | 0.000 | 0.000 | 58.6 | 1.35 |
| 25.0 | 0.002 | 0.000 | 0.001 | 0.000 | 0.000 | 0.000 | 0.000 | 0.000 | 0.000 | 0.000 | 0.000 | 0.000 | 0.000 | 0.000 | 20.7 | 0.479 |

The peaks at 1.5 keV are below. A peak's place in LAK is the energy that has the same share of the electrons above it.

| Phase | Binding energy (eV) | In LAK (eV) | Height (b/eV per atom) | Made of |
| --- | --- | --- | --- | --- |
| F2-1 | 0.6 ± <0.1 | 0.6 | 466 | Ru d 97% |
| F2-1 | 2.4 ± <0.1 | 2.4 | 328 | Ru d 82% |
| F2-1 | 5.0 ± 0.1 | 4.9 | 220 | Ru d 62%, O p 13% |
| F2-1 | 11.2 ± <0.1 | 11.2 | 57.8 | P s 43%, O s 27% |
| F2-1 | 15.1 ± 0.1 | 15.0 | 976 | Ga d 99% |
| F2-1 | 19.9 ± 0.4 | 20.3 | 342 | O s 86% |
| F2-1 | 21.6 ± 0.4 | 22.0 | 318 | O s 92% |
| F2-1 | 24.1 ± 0.4 | 24.5 | 100 | O s 71%, P s 27% |

### GaPO4, a competing phase

In r²SCAN, on a 7×7×3 mesh, the highest filled level is at 1.7334 eV. The settings and the last cycles are below, and then, as a sample of VASP's projections, those of the highest filled band at the first k-point. The atoms are 12 O, 3 P, 3 Ga, in that order.

```
ENCUT = 500
ISMEAR = 0
SIGMA = 0.03
METAGGA = R2SCAN
LORBIT = 1
RWIGS = 0.85 1.1 1.22

       N       E                     dE             d eps       ncg     rms          rms(c)
DAV:  13    -0.174910401129E+03    0.61287E-04   -0.12166E-05  2984   0.356E-02    0.266E-01
DAV:  14    -0.174910396523E+03    0.46069E-05   -0.23842E-05  2832   0.293E-02
   1 F= -.17491040E+03 E0= -.17491040E+03  d E =-.817342E-20

band    63 # energy    1.65088859 # occ.  2.00000000
ion      s     py     pz     px    dxy    dyz    dz2    dxz  x2-y2    tot
    1  0.000  0.001  0.002  0.000  0.000  0.000  0.000  0.000  0.000  0.003
    2  0.001  0.007  0.042  0.015  0.000  0.000  0.000  0.000  0.000  0.065
    3  0.000  0.003  0.028  0.011  0.000  0.000  0.000  0.000  0.000  0.042
    4  0.000  0.000  0.000  0.000  0.000  0.000  0.000  0.000  0.000  0.001
    5  0.001  0.020  0.039  0.000  0.000  0.000  0.000  0.000  0.000  0.059
    6  0.000  0.005  0.033  0.013  0.000  0.000  0.000  0.000  0.000  0.050
    7  0.000  0.015  0.026  0.028  0.000  0.000  0.000  0.000  0.000  0.069
    8  0.000  0.056  0.052  0.037  0.000  0.000  0.000  0.000  0.000  0.145
    9  0.000  0.017  0.004  0.012  0.000  0.000  0.000  0.000  0.000  0.034
   10  0.000  0.009  0.020  0.027  0.000  0.000  0.000  0.000  0.000  0.056
   11  0.000  0.079  0.054  0.015  0.000  0.000  0.000  0.000  0.000  0.148
   12  0.000  0.003  0.008  0.033  0.000  0.000  0.000  0.000  0.000  0.044
   13  0.000  0.000  0.000  0.000  0.000  0.000  0.000  0.000  0.000  0.001
   14  0.000  0.000  0.000  0.001  0.000  0.000  0.000  0.000  0.000  0.001
   15  0.000  0.000  0.000  0.000  0.000  0.000  0.000  0.000  0.001  0.001
   16  0.000  0.000  0.001  0.000  0.004  0.000  0.000  0.000  0.000  0.006
   17  0.000  0.000  0.001  0.000  0.000  0.000  0.000  0.000  0.004  0.006
   18  0.000  0.000  0.004  0.000  0.001  0.000  0.000  0.000  0.001  0.006
tot    0.004  0.215  0.315  0.192  0.006  0.000  0.001  0.000  0.006  0.739
```

In LAK, on a 7×7×3 mesh, the highest filled level is at 1.7917 eV. The settings and the last cycles are below, and then, as a sample of VASP's projections, those of the highest filled band at the first k-point. The atoms are 12 O, 3 P, 3 Ga, in that order.

```
ENCUT = 500
ISMEAR = 0
SIGMA = 0.03
METAGGA = LAK
LORBIT = 1
RWIGS = 0.85 1.1 1.22

       N       E                     dE             d eps       ncg     rms          rms(c)
DAV:  11    -0.703333576085E+02   -0.28954E-04   -0.25344E-06  2552   0.132E-02    0.348E-03
DAV:  12    -0.703333606193E+02   -0.30108E-05   -0.13974E-06  2512   0.874E-03
   1 F= -.70333361E+02 E0= -.70333361E+02  d E =-.443018E-28

band    63 # energy    1.70832072 # occ.  2.00000000
ion      s     py     pz     px    dxy    dyz    dz2    dxz  x2-y2    tot
    1  0.001  0.024  0.048  0.000  0.000  0.000  0.000  0.000  0.000  0.072
    2  0.000  0.001  0.010  0.004  0.000  0.000  0.000  0.000  0.000  0.015
    3  0.001  0.001  0.014  0.006  0.000  0.000  0.000  0.000  0.000  0.021
    4  0.000  0.005  0.045  0.018  0.000  0.000  0.000  0.000  0.000  0.069
    5  0.000  0.002  0.004  0.000  0.000  0.000  0.000  0.000  0.000  0.006
    6  0.001  0.004  0.022  0.007  0.000  0.000  0.000  0.000  0.000  0.034
    7  0.000  0.074  0.037  0.003  0.000  0.000  0.000  0.000  0.000  0.114
    8  0.000  0.004  0.000  0.012  0.000  0.000  0.000  0.000  0.000  0.017
    9  0.000  0.002  0.046  0.070  0.000  0.000  0.000  0.000  0.000  0.117
   10  0.000  0.011  0.027  0.053  0.000  0.000  0.000  0.000  0.000  0.092
   11  0.000  0.000  0.004  0.018  0.000  0.000  0.000  0.000  0.000  0.022
   12  0.000  0.066  0.052  0.017  0.000  0.000  0.000  0.000  0.000  0.135
   13  0.000  0.000  0.000  0.000  0.000  0.000  0.000  0.000  0.001  0.001
   14  0.000  0.000  0.000  0.000  0.000  0.000  0.000  0.000  0.000  0.001
   15  0.000  0.001  0.000  0.000  0.000  0.000  0.000  0.000  0.000  0.001
   16  0.000  0.000  0.003  0.000  0.000  0.000  0.000  0.000  0.002  0.006
   17  0.000  0.000  0.003  0.000  0.001  0.000  0.000  0.000  0.002  0.006
   18  0.000  0.000  0.000  0.000  0.004  0.000  0.000  0.000  0.001  0.006
tot    0.003  0.196  0.316  0.209  0.006  0.000  0.001  0.000  0.006  0.737
```

The filled states of r²SCAN, per eV and atom, summed from VASP's projections with a Gaussian of standard deviation 0.15 eV, and the two spectra in barns per eV and atom, are below. Rows with next to no filled states are left out.

| Binding energy (eV) | O s | O p | P s | P p | P d | Ga s | Ga p | Ga d | At 1.5 keV | At 6 keV |
| --- | --- | --- | --- | --- | --- | --- | --- | --- | --- | --- |
| -0.4 | 0.000 | 0.005 | 0.000 | 0.000 | 0.000 | 0.000 | 0.000 | 0.000 | 7.48 | 0.0482 |
| -0.2 | 0.000 | 0.105 | 0.000 | 0.000 | 0.000 | 0.000 | 0.000 | 0.002 | 26.3 | 0.175 |
| 0.0 | 0.001 | 0.507 | 0.000 | 0.001 | 0.002 | 0.000 | 0.003 | 0.011 | 56.5 | 0.399 |
| 0.2 | 0.003 | 0.771 | 0.000 | 0.001 | 0.004 | 0.001 | 0.007 | 0.016 | 80.9 | 0.632 |
| 0.4 | 0.004 | 0.647 | 0.000 | 0.001 | 0.005 | 0.002 | 0.011 | 0.014 | 88.1 | 0.811 |
| 0.6 | 0.006 | 0.545 | 0.001 | 0.002 | 0.006 | 0.004 | 0.013 | 0.011 | 85.4 | 0.956 |
| 0.8 | 0.008 | 0.514 | 0.002 | 0.002 | 0.009 | 0.008 | 0.013 | 0.010 | 77 | 0.994 |
| 1.0 | 0.006 | 0.321 | 0.002 | 0.002 | 0.009 | 0.006 | 0.007 | 0.007 | 63.2 | 0.836 |
| 1.2 | 0.003 | 0.251 | 0.000 | 0.002 | 0.019 | 0.002 | 0.003 | 0.006 | 58.1 | 0.667 |
| 1.4 | 0.005 | 0.521 | 0.000 | 0.004 | 0.048 | 0.002 | 0.006 | 0.012 | 69.7 | 0.695 |
| 1.6 | 0.007 | 0.590 | 0.001 | 0.005 | 0.054 | 0.003 | 0.010 | 0.013 | 84.7 | 0.832 |
| 1.8 | 0.008 | 0.619 | 0.001 | 0.007 | 0.056 | 0.003 | 0.013 | 0.015 | 91.1 | 0.916 |
| 2.0 | 0.007 | 0.545 | 0.001 | 0.007 | 0.049 | 0.002 | 0.014 | 0.015 | 86.4 | 0.906 |
| 2.2 | 0.007 | 0.399 | 0.001 | 0.007 | 0.036 | 0.002 | 0.013 | 0.011 | 75.9 | 0.874 |
| 2.4 | 0.008 | 0.300 | 0.001 | 0.007 | 0.026 | 0.004 | 0.011 | 0.007 | 70.7 | 0.931 |
| 2.6 | 0.011 | 0.343 | 0.002 | 0.010 | 0.029 | 0.005 | 0.012 | 0.008 | 77.1 | 1.11 |
| 2.8 | 0.015 | 0.434 | 0.002 | 0.015 | 0.036 | 0.007 | 0.016 | 0.010 | 87.5 | 1.32 |
| 3.0 | 0.017 | 0.416 | 0.002 | 0.017 | 0.035 | 0.009 | 0.016 | 0.010 | 88.7 | 1.39 |
| 3.2 | 0.016 | 0.335 | 0.001 | 0.016 | 0.028 | 0.009 | 0.014 | 0.008 | 73.9 | 1.2 |
| 3.4 | 0.010 | 0.172 | 0.001 | 0.010 | 0.014 | 0.005 | 0.007 | 0.004 | 46.8 | 0.783 |
| 3.6 | 0.002 | 0.038 | 0.000 | 0.003 | 0.003 | 0.001 | 0.001 | 0.001 | 20.7 | 0.352 |
| 3.8 | 0.000 | 0.002 | 0.000 | 0.000 | 0.000 | 0.000 | 0.000 | 0.000 | 6.13 | 0.104 |
| 4.2 | 0.000 | 0.003 | 0.000 | 0.001 | 0.000 | 0.000 | 0.000 | 0.000 | 9.72 | 0.111 |
| 4.4 | 0.003 | 0.038 | 0.000 | 0.012 | 0.001 | 0.000 | 0.003 | 0.003 | 33 | 0.383 |
| 4.6 | 0.010 | 0.148 | 0.000 | 0.046 | 0.003 | 0.000 | 0.013 | 0.013 | 77.5 | 0.922 |
| 4.8 | 0.020 | 0.305 | 0.001 | 0.094 | 0.006 | 0.001 | 0.030 | 0.024 | 133 | 1.62 |
| 5.0 | 0.027 | 0.439 | 0.001 | 0.134 | 0.008 | 0.002 | 0.048 | 0.031 | 173 | 2.15 |
| 5.2 | 0.027 | 0.457 | 0.001 | 0.141 | 0.007 | 0.002 | 0.053 | 0.031 | 169 | 2.15 |
| 5.4 | 0.016 | 0.261 | 0.001 | 0.081 | 0.004 | 0.002 | 0.031 | 0.017 | 124 | 1.65 |
| 5.6 | 0.006 | 0.092 | 0.002 | 0.028 | 0.001 | 0.003 | 0.011 | 0.005 | 78.3 | 1.23 |
| 5.8 | 0.008 | 0.091 | 0.005 | 0.025 | 0.002 | 0.008 | 0.009 | 0.005 | 67 | 1.35 |
| 6.0 | 0.013 | 0.130 | 0.009 | 0.033 | 0.003 | 0.016 | 0.012 | 0.009 | 78.6 | 1.79 |
| 6.2 | 0.016 | 0.148 | 0.013 | 0.036 | 0.004 | 0.021 | 0.013 | 0.011 | 82.5 | 1.96 |
| 6.4 | 0.010 | 0.091 | 0.009 | 0.022 | 0.002 | 0.014 | 0.008 | 0.007 | 66.1 | 1.65 |
| 6.6 | 0.004 | 0.038 | 0.003 | 0.009 | 0.001 | 0.008 | 0.003 | 0.002 | 48.7 | 1.36 |
| 6.8 | 0.004 | 0.062 | 0.004 | 0.016 | 0.002 | 0.019 | 0.002 | 0.002 | 51.5 | 1.61 |
| 7.0 | 0.007 | 0.101 | 0.007 | 0.025 | 0.003 | 0.033 | 0.003 | 0.004 | 69 | 2.1 |
| 7.2 | 0.015 | 0.086 | 0.020 | 0.014 | 0.002 | 0.020 | 0.005 | 0.008 | 86.7 | 2.38 |
| 7.4 | 0.026 | 0.085 | 0.038 | 0.005 | 0.001 | 0.009 | 0.009 | 0.014 | 91.6 | 2.3 |
| 7.6 | 0.017 | 0.056 | 0.025 | 0.003 | 0.001 | 0.006 | 0.006 | 0.009 | 77.4 | 1.91 |
| 7.8 | 0.008 | 0.029 | 0.013 | 0.002 | 0.000 | 0.006 | 0.002 | 0.004 | 66.8 | 1.79 |
| 8.0 | 0.012 | 0.051 | 0.021 | 0.004 | 0.001 | 0.014 | 0.003 | 0.005 | 87.3 | 2.56 |
| 8.2 | 0.026 | 0.121 | 0.051 | 0.009 | 0.002 | 0.037 | 0.006 | 0.012 | 122 | 3.67 |
| 8.4 | 0.026 | 0.120 | 0.051 | 0.008 | 0.002 | 0.038 | 0.005 | 0.011 | 124 | 3.8 |
| 8.6 | 0.012 | 0.060 | 0.027 | 0.003 | 0.001 | 0.020 | 0.002 | 0.005 | 90.9 | 2.84 |
| 8.8 | 0.007 | 0.037 | 0.018 | 0.001 | 0.000 | 0.013 | 0.001 | 0.003 | 55.3 | 1.77 |
| 9.0 | 0.004 | 0.021 | 0.011 | 0.000 | 0.000 | 0.008 | 0.000 | 0.001 | 31.6 | 1.04 |
| 9.2 | 0.002 | 0.011 | 0.006 | 0.000 | 0.000 | 0.004 | 0.000 | 0.000 | 16.4 | 0.555 |
| 9.4 | 0.000 | 0.002 | 0.001 | 0.000 | 0.000 | 0.001 | 0.000 | 0.000 | 6.68 | 0.231 |
| 12.0 | 0.000 | 0.000 | 0.000 | 0.000 | 0.000 | 0.000 | 0.000 | 0.006 | 292 | 1.5 |
| 12.2 | 0.002 | 0.004 | 0.000 | 0.001 | 0.000 | 0.000 | 0.000 | 0.246 | 1160 | 5.99 |
| 12.4 | 0.016 | 0.035 | 0.001 | 0.011 | 0.003 | 0.000 | 0.000 | 2.026 | 2590 | 13.4 |
| 12.6 | 0.027 | 0.077 | 0.007 | 0.022 | 0.005 | 0.000 | 0.000 | 3.429 | 3300 | 17.2 |
| 12.8 | 0.011 | 0.059 | 0.017 | 0.010 | 0.002 | 0.001 | 0.001 | 1.660 | 2470 | 13 |
| 13.0 | 0.002 | 0.019 | 0.009 | 0.001 | 0.000 | 0.000 | 0.000 | 0.396 | 1140 | 6.08 |
| 13.2 | 0.000 | 0.002 | 0.001 | 0.000 | 0.000 | 0.000 | 0.000 | 0.032 | 332 | 1.8 |
| 13.4 | 0.000 | 0.000 | 0.000 | 0.000 | 0.000 | 0.000 | 0.000 | 0.001 | 60.8 | 0.334 |
| 18.2 | 0.004 | 0.000 | 0.000 | 0.000 | 0.000 | 0.000 | 0.000 | 0.000 | 105 | 1.94 |
| 18.4 | 0.115 | 0.003 | 0.000 | 0.013 | 0.005 | 0.000 | 0.002 | 0.006 | 406 | 7.54 |
| 18.6 | 0.813 | 0.021 | 0.000 | 0.094 | 0.034 | 0.003 | 0.016 | 0.040 | 907 | 17 |
| 18.8 | 1.417 | 0.036 | 0.000 | 0.166 | 0.059 | 0.014 | 0.025 | 0.061 | 1200 | 22.6 |
| 19.0 | 0.868 | 0.021 | 0.001 | 0.102 | 0.035 | 0.023 | 0.010 | 0.024 | 953 | 18.3 |
| 19.2 | 0.214 | 0.005 | 0.000 | 0.025 | 0.008 | 0.009 | 0.001 | 0.003 | 468 | 9.14 |
| 19.4 | 0.014 | 0.000 | 0.000 | 0.002 | 0.001 | 0.001 | 0.000 | 0.000 | 142 | 2.81 |
| 20.6 | 0.001 | 0.000 | 0.000 | 0.000 | 0.000 | 0.000 | 0.000 | 0.000 | 44.3 | 1.01 |
| 20.8 | 0.037 | 0.003 | 0.015 | 0.000 | 0.000 | 0.000 | 0.000 | 0.001 | 170 | 3.9 |
| 21.0 | 0.278 | 0.020 | 0.109 | 0.000 | 0.000 | 0.002 | 0.003 | 0.005 | 364 | 8.35 |
| 21.2 | 0.432 | 0.031 | 0.168 | 0.000 | 0.000 | 0.005 | 0.005 | 0.007 | 437 | 10 |
| 21.4 | 0.165 | 0.011 | 0.064 | 0.000 | 0.000 | 0.003 | 0.001 | 0.002 | 298 | 6.86 |
| 21.6 | 0.018 | 0.001 | 0.007 | 0.000 | 0.000 | 0.000 | 0.000 | 0.000 | 116 | 2.69 |
| 21.8 | 0.001 | 0.000 | 0.000 | 0.000 | 0.000 | 0.000 | 0.000 | 0.000 | 26.2 | 0.608 |

The peaks at 1.5 keV are below. A peak's place in LAK is the energy that has the same share of the electrons above it.

| Phase | Binding energy (eV) | In LAK (eV) | Height (b/eV per atom) | Made of |
| --- | --- | --- | --- | --- |
| GaPO4 | 0.4 ± <0.1 | 0.4 | 88.1 | O p 58%, Ga d 22%, Ga p 10% |
| GaPO4 | 1.8 ± <0.1 | 1.8 | 91.1 | O p 51%, Ga d 23%, Ga p 12% |
| GaPO4 | 2.9 ± <0.1 | 2.9 | 89.9 | O p 36%, O s 19%, Ga d 15%, Ga p 15% |
| GaPO4 | 5.1 ± <0.1 | 5.1 | 178 | Ga d 22%, P p 22%, Ga p 22%, O p 18%, O s 15% |
| GaPO4 | 6.1 ± <0.1 | 6.1 | 83.1 | Ga s 19%, O s 17%, Ga d 15%, P s 13%, P p 12%, O p 12%, Ga p 12% |
| GaPO4 | 7.3 ± 0.1 | 7.4 | 91.6 | P s 29%, O s 21%, Ga s 17%, Ga d 15% |
| GaPO4 | 8.3 ± 0.1 | 8.4 | 128 | P s 36%, Ga s 24%, O s 18%, Ga d 11% |
| GaPO4 | 12.6 ± <0.1 | 12.6 | 3300 | Ga d 99% |
| GaPO4 | 18.8 ± 0.5 | 19.3 | 1200 | O s 90% |
| GaPO4 | 21.2 ± 0.5 | 21.7 | 437 | O s 70%, P s 27% |

### RuO2, a competing phase

In r²SCAN, on a 12×8×8 mesh, the Fermi level is at 7.2381 eV. The settings and the last cycles are below, and then, as a sample of VASP's projections, those of the highest filled band at the first k-point. The atoms are 4 O, 2 Ru, in that order.

```
ENCUT = 500
ISMEAR = 0
SIGMA = 0.1
METAGGA = R2SCAN
LORBIT = 1
RWIGS = 0.85 1.45

       N       E                     dE             d eps       ncg     rms          rms(c)
DAV:   6    -0.815137777996E+02    0.30627E-05   -0.27970E-04 11188   0.171E-01    0.119E-02
DAV:   7    -0.815137816264E+02   -0.38267E-05   -0.52168E-06  5064   0.334E-02
   1 F= -.81513782E+02 E0= -.81505302E+02  d E =-.169595E-01

band    29 # energy    6.33269412 # occ.  2.00000000
ion      s     py     pz     px    dxy    dyz    dz2    dxz  x2-y2  fy3x2   fxyz   fyz2    fz3   fxz2   fzx2    fx3    tot
    1  0.002  0.012  0.000  0.012  0.001  0.000  0.002  0.000  0.000  0.000  0.000  0.000  0.000  0.000  0.000  0.000  0.029
    2  0.002  0.012  0.000  0.012  0.001  0.000  0.002  0.000  0.000  0.000  0.000  0.000  0.000  0.000  0.000  0.000  0.029
    3  0.002  0.012  0.000  0.012  0.001  0.000  0.002  0.000  0.000  0.000  0.000  0.000  0.000  0.000  0.000  0.000  0.029
    4  0.002  0.012  0.000  0.012  0.001  0.000  0.002  0.000  0.000  0.000  0.000  0.000  0.000  0.000  0.000  0.000  0.029
    5  0.046  0.000  0.000  0.000  0.028  0.000  0.324  0.000  0.000  0.000  0.000  0.000  0.000  0.000  0.000  0.000  0.399
    6  0.046  0.000  0.000  0.000  0.028  0.000  0.324  0.000  0.000  0.000  0.000  0.000  0.000  0.000  0.000  0.000  0.399
tot    0.099  0.048  0.000  0.048  0.060  0.000  0.657  0.000  0.000  0.000  0.000  0.000  0.000  0.000  0.000  0.000  0.912
```

In LAK, on a 12×8×8 mesh, the Fermi level is at 7.4020 eV. The settings and the last cycles are below, and then, as a sample of VASP's projections, those of the highest filled band at the first k-point. The atoms are 4 O, 2 Ru, in that order.

```
ENCUT = 500
ISMEAR = 0
SIGMA = 0.1
METAGGA = LAK
LORBIT = 1
RWIGS = 0.85 1.45

       N       E                     dE             d eps       ncg     rms          rms(c)
DAV:   7     0.125702764988E+02   -0.12281E-04   -0.67285E-06  5956   0.409E-02    0.616E-03
DAV:   8     0.125702735361E+02   -0.29627E-05   -0.34017E-06  4844   0.223E-02
   1 F= 0.12570274E+02 E0= 0.12578064E+02  d E =-.155802E-01

band    29 # energy    6.51631883 # occ.  2.00000000
ion      s     py     pz     px    dxy    dyz    dz2    dxz  x2-y2  fy3x2   fxyz   fyz2    fz3   fxz2   fzx2    fx3    tot
    1  0.001  0.013  0.000  0.013  0.001  0.000  0.002  0.000  0.000  0.000  0.000  0.000  0.000  0.000  0.000  0.000  0.030
    2  0.001  0.013  0.000  0.013  0.001  0.000  0.002  0.000  0.000  0.000  0.000  0.000  0.000  0.000  0.000  0.000  0.030
    3  0.001  0.013  0.000  0.013  0.001  0.000  0.002  0.000  0.000  0.000  0.000  0.000  0.000  0.000  0.000  0.000  0.030
    4  0.001  0.013  0.000  0.013  0.001  0.000  0.002  0.000  0.000  0.000  0.000  0.000  0.000  0.000  0.000  0.000  0.030
    5  0.045  0.000  0.000  0.000  0.032  0.000  0.322  0.000  0.000  0.000  0.000  0.000  0.000  0.000  0.000  0.000  0.399
    6  0.045  0.000  0.000  0.000  0.032  0.000  0.322  0.000  0.000  0.000  0.000  0.000  0.000  0.000  0.000  0.000  0.399
tot    0.096  0.051  0.000  0.051  0.066  0.000  0.651  0.000  0.000  0.000  0.000  0.000  0.000  0.000  0.000  0.000  0.916
```

The filled states of r²SCAN, per eV and atom, summed from VASP's projections with a Gaussian of standard deviation 0.15 eV, and the two spectra in barns per eV and atom, are below. Rows with next to no filled states are left out.

| Binding energy (eV) | O s | O p | O d | Ru s | Ru p | Ru d | Ru f | At 1.5 keV | At 6 keV |
| --- | --- | --- | --- | --- | --- | --- | --- | --- | --- |
| -0.4 | 0.000 | 0.001 | 0.000 | 0.000 | 0.000 | 0.003 | 0.000 | 39.3 | 0.43 |
| -0.2 | 0.000 | 0.015 | 0.000 | 0.000 | 0.002 | 0.044 | 0.001 | 148 | 1.63 |
| 0.0 | 0.000 | 0.071 | 0.002 | 0.002 | 0.008 | 0.214 | 0.005 | 378 | 4.16 |
| 0.2 | 0.001 | 0.134 | 0.004 | 0.006 | 0.015 | 0.471 | 0.010 | 713 | 7.86 |
| 0.4 | 0.002 | 0.169 | 0.006 | 0.014 | 0.018 | 0.777 | 0.012 | 1060 | 11.6 |
| 0.6 | 0.003 | 0.162 | 0.007 | 0.017 | 0.015 | 1.035 | 0.011 | 1260 | 13.7 |
| 0.8 | 0.003 | 0.129 | 0.007 | 0.011 | 0.011 | 0.913 | 0.009 | 1180 | 12.7 |
| 1.0 | 0.002 | 0.090 | 0.006 | 0.006 | 0.007 | 0.588 | 0.007 | 934 | 9.95 |
| 1.2 | 0.001 | 0.065 | 0.005 | 0.004 | 0.005 | 0.493 | 0.005 | 692 | 7.32 |
| 1.4 | 0.001 | 0.038 | 0.004 | 0.003 | 0.003 | 0.358 | 0.003 | 465 | 4.9 |
| 1.6 | 0.000 | 0.011 | 0.001 | 0.001 | 0.001 | 0.121 | 0.001 | 241 | 2.53 |
| 1.8 | 0.000 | 0.008 | 0.000 | 0.000 | 0.000 | 0.014 | 0.000 | 85.2 | 0.892 |
| 2.0 | 0.000 | 0.031 | 0.000 | 0.000 | 0.000 | 0.001 | 0.000 | 23.3 | 0.236 |
| 2.2 | 0.000 | 0.064 | 0.000 | 0.000 | 0.000 | 0.002 | 0.001 | 14 | 0.137 |
| 2.4 | 0.000 | 0.106 | 0.000 | 0.000 | 0.001 | 0.005 | 0.003 | 24.3 | 0.265 |
| 2.6 | 0.001 | 0.199 | 0.000 | 0.001 | 0.004 | 0.013 | 0.009 | 46.7 | 0.553 |
| 2.8 | 0.001 | 0.340 | 0.000 | 0.002 | 0.008 | 0.029 | 0.020 | 77.7 | 0.97 |
| 3.0 | 0.002 | 0.400 | 0.001 | 0.003 | 0.012 | 0.046 | 0.026 | 110 | 1.44 |
| 3.2 | 0.002 | 0.376 | 0.001 | 0.004 | 0.015 | 0.061 | 0.026 | 141 | 1.93 |
| 3.4 | 0.002 | 0.400 | 0.001 | 0.005 | 0.023 | 0.082 | 0.027 | 169 | 2.44 |
| 3.6 | 0.002 | 0.390 | 0.001 | 0.005 | 0.031 | 0.088 | 0.024 | 194 | 2.88 |
| 3.8 | 0.002 | 0.377 | 0.001 | 0.006 | 0.034 | 0.099 | 0.022 | 222 | 3.31 |
| 4.0 | 0.002 | 0.404 | 0.001 | 0.007 | 0.035 | 0.133 | 0.024 | 260 | 3.82 |
| 4.2 | 0.002 | 0.430 | 0.001 | 0.007 | 0.040 | 0.156 | 0.026 | 302 | 4.46 |
| 4.4 | 0.004 | 0.499 | 0.001 | 0.010 | 0.053 | 0.171 | 0.031 | 338 | 5.16 |
| 4.6 | 0.005 | 0.542 | 0.001 | 0.014 | 0.062 | 0.181 | 0.033 | 356 | 5.63 |
| 4.8 | 0.005 | 0.513 | 0.001 | 0.016 | 0.062 | 0.173 | 0.031 | 341 | 5.53 |
| 5.0 | 0.005 | 0.398 | 0.001 | 0.014 | 0.046 | 0.142 | 0.024 | 300 | 4.89 |
| 5.2 | 0.005 | 0.309 | 0.001 | 0.015 | 0.032 | 0.117 | 0.019 | 259 | 4.25 |
| 5.4 | 0.005 | 0.290 | 0.001 | 0.018 | 0.028 | 0.114 | 0.017 | 239 | 3.97 |
| 5.6 | 0.005 | 0.284 | 0.001 | 0.021 | 0.024 | 0.118 | 0.016 | 236 | 4 |
| 5.8 | 0.005 | 0.292 | 0.001 | 0.027 | 0.022 | 0.123 | 0.015 | 234 | 4.06 |
| 6.0 | 0.005 | 0.269 | 0.001 | 0.029 | 0.021 | 0.112 | 0.013 | 219 | 3.91 |
| 6.2 | 0.004 | 0.226 | 0.000 | 0.027 | 0.017 | 0.096 | 0.010 | 192 | 3.41 |
| 6.4 | 0.003 | 0.150 | 0.000 | 0.017 | 0.010 | 0.073 | 0.006 | 181 | 2.95 |
| 6.6 | 0.001 | 0.131 | 0.000 | 0.008 | 0.010 | 0.086 | 0.003 | 252 | 3.57 |
| 6.8 | 0.001 | 0.328 | 0.001 | 0.015 | 0.024 | 0.247 | 0.005 | 435 | 5.78 |
| 7.0 | 0.001 | 0.617 | 0.002 | 0.031 | 0.043 | 0.472 | 0.007 | 609 | 8.05 |
| 7.2 | 0.001 | 0.556 | 0.002 | 0.027 | 0.043 | 0.418 | 0.005 | 630 | 8.43 |
| 7.4 | 0.002 | 0.395 | 0.001 | 0.025 | 0.031 | 0.298 | 0.005 | 533 | 7.31 |
| 7.6 | 0.002 | 0.335 | 0.001 | 0.030 | 0.023 | 0.256 | 0.005 | 415 | 5.9 |
| 7.8 | 0.001 | 0.218 | 0.000 | 0.023 | 0.014 | 0.167 | 0.003 | 302 | 4.45 |
| 8.0 | 0.001 | 0.135 | 0.000 | 0.018 | 0.008 | 0.104 | 0.002 | 213 | 3.24 |
| 8.2 | 0.001 | 0.115 | 0.000 | 0.017 | 0.005 | 0.091 | 0.002 | 162 | 2.5 |
| 8.4 | 0.001 | 0.096 | 0.000 | 0.015 | 0.003 | 0.081 | 0.001 | 130 | 1.99 |
| 8.6 | 0.000 | 0.071 | 0.000 | 0.011 | 0.001 | 0.063 | 0.000 | 91.9 | 1.38 |
| 8.8 | 0.000 | 0.024 | 0.000 | 0.003 | 0.000 | 0.022 | 0.000 | 48.6 | 0.715 |
| 9.0 | 0.000 | 0.002 | 0.000 | 0.000 | 0.000 | 0.002 | 0.000 | 16.9 | 0.244 |
| 19.0 | 0.001 | 0.000 | 0.000 | 0.000 | 0.000 | 0.000 | 0.000 | 31 | 0.638 |
| 19.2 | 0.031 | 0.000 | 0.000 | 0.000 | 0.003 | 0.001 | 0.002 | 140 | 2.87 |
| 19.4 | 0.222 | 0.000 | 0.000 | 0.000 | 0.019 | 0.007 | 0.011 | 411 | 8.35 |
| 19.6 | 0.695 | 0.001 | 0.000 | 0.002 | 0.057 | 0.037 | 0.027 | 790 | 15.9 |
| 19.8 | 1.027 | 0.001 | 0.000 | 0.005 | 0.076 | 0.076 | 0.033 | 1040 | 20.7 |
| 20.0 | 0.750 | 0.001 | 0.000 | 0.009 | 0.044 | 0.076 | 0.017 | 1030 | 20.5 |
| 20.2 | 0.715 | 0.001 | 0.000 | 0.023 | 0.027 | 0.087 | 0.009 | 914 | 18.3 |
| 20.4 | 0.610 | 0.001 | 0.000 | 0.032 | 0.021 | 0.065 | 0.007 | 739 | 15.1 |
| 20.6 | 0.356 | 0.001 | 0.000 | 0.031 | 0.012 | 0.025 | 0.004 | 515 | 10.9 |
| 20.8 | 0.222 | 0.000 | 0.000 | 0.026 | 0.006 | 0.011 | 0.002 | 320 | 7.08 |
| 21.0 | 0.127 | 0.000 | 0.000 | 0.018 | 0.003 | 0.004 | 0.001 | 185 | 4.26 |
| 21.2 | 0.064 | 0.000 | 0.000 | 0.010 | 0.001 | 0.001 | 0.000 | 96.5 | 2.29 |
| 21.4 | 0.021 | 0.000 | 0.000 | 0.004 | 0.000 | 0.000 | 0.000 | 41.8 | 1.01 |
| 21.6 | 0.003 | 0.000 | 0.000 | 0.000 | 0.000 | 0.000 | 0.000 | 13.4 | 0.329 |

The peaks at 1.5 keV are below. A peak's place in LAK is the energy that has the same share of the electrons above it.

| Phase | Binding energy (eV) | In LAK (eV) | Height (b/eV per atom) | Made of |
| --- | --- | --- | --- | --- |
| RuO2 | 0.6 ± <0.1 | 0.6 | 1260 | Ru d 97% |
| RuO2 | 4.6 ± 0.1 | 4.5 | 356 | Ru d 67%, Ru p 17%, O p 12% |
| RuO2 | 7.1 ± 0.1 | 7.0 | 641 | Ru d 84% |
| RuO2 | 19.9 ± 0.5 | 20.4 | 1060 | O s 85% |

### Cr2O3, a competing phase

In r²SCAN+U, on a 7×8×6 mesh, the highest filled level is at 6.5363 eV. The settings and the last cycles are below, and then, as a sample of VASP's projections, those of the highest filled band of spin up at the first k-point. The atoms are 6 O, 4 Cr, in that order.

```
ENCUT = 500
ISMEAR = 0
SIGMA = 0.03
ISPIN = 2
LDAU = True
LDAUL = -1 2
LDAUU = 0.0 2.3
METAGGA = R2SCAN
LORBIT = 1
RWIGS = 0.85 1.39

       N       E                     dE             d eps       ncg     rms          rms(c)
DAV:  17    -0.122904025240E+03   -0.12934E-04   -0.64785E-05 46923   0.903E-02    0.224E-02
DAV:  18    -0.122904030616E+03   -0.53763E-05   -0.37731E-05 49000   0.795E-02
   1 F= -.12290403E+03 E0= -.12290403E+03  d E =-.343757E-18  mag=    12.0000

band    52 # energy    6.48123600 # occ.  1.00000000
ion      s     py     pz     px    dxy    dyz    dz2    dxz  x2-y2  fy3x2   fxyz   fyz2    fz3   fxz2   fzx2    fx3    tot
    1  0.000  0.036  0.007  0.007  0.000  0.000  0.000  0.000  0.000  0.000  0.000  0.000  0.000  0.000  0.000  0.000  0.051
    2  0.000  0.001  0.023  0.000  0.000  0.000  0.000  0.000  0.000  0.000  0.000  0.000  0.000  0.000  0.000  0.000  0.025
    3  0.000  0.000  0.004  0.050  0.000  0.000  0.000  0.000  0.000  0.000  0.000  0.000  0.000  0.000  0.000  0.000  0.055
    4  0.000  0.036  0.007  0.007  0.000  0.000  0.000  0.000  0.000  0.000  0.000  0.000  0.000  0.000  0.000  0.000  0.051
    5  0.000  0.000  0.004  0.050  0.000  0.000  0.000  0.000  0.000  0.000  0.000  0.000  0.000  0.000  0.000  0.000  0.055
    6  0.000  0.001  0.023  0.000  0.000  0.000  0.000  0.000  0.000  0.000  0.000  0.000  0.000  0.000  0.000  0.000  0.025
    7  0.000  0.006  0.000  0.001  0.004  0.002  0.000  0.033  0.121  0.000  0.002  0.001  0.000  0.000  0.000  0.000  0.170
    8  0.000  0.000  0.000  0.007  0.056  0.028  0.000  0.006  0.069  0.000  0.000  0.000  0.000  0.001  0.002  0.000  0.170
    9  0.000  0.006  0.000  0.001  0.004  0.002  0.000  0.033  0.121  0.000  0.002  0.001  0.000  0.000  0.000  0.000  0.170
   10  0.000  0.000  0.000  0.007  0.056  0.028  0.000  0.006  0.069  0.000  0.000  0.000  0.000  0.001  0.002  0.000  0.170
tot    0.000  0.088  0.071  0.134  0.119  0.061  0.000  0.078  0.381  0.000  0.004  0.002  0.000  0.002  0.005  0.000  0.944
```

In LAK+U, on a 7×8×6 mesh, the highest filled level is at 6.6048 eV. The settings and the last cycles are below, and then, as a sample of VASP's projections, those of the highest filled band of spin up at the first k-point. The atoms are 6 O, 4 Cr, in that order.

```
ENCUT = 500
ISMEAR = 0
SIGMA = 0.03
ISPIN = 2
LDAU = True
LDAUL = -1 2
LDAUU = 0.0 2.3
METAGGA = LAK
LORBIT = 1
RWIGS = 0.85 1.39

       N       E                     dE             d eps       ncg     rms          rms(c)
DAV:  17    -0.588096465945E+02    0.24324E-04   -0.90992E-05 62272   0.208E-01    0.134E-02
DAV:  18    -0.588096521233E+02   -0.55288E-05   -0.48425E-06 37048   0.782E-02
   1 F= -.58809652E+02 E0= -.58809652E+02  d E =-.460539E-15  mag=    12.0001

band    52 # energy    6.51890024 # occ.  1.00000000
ion      s     py     pz     px    dxy    dyz    dz2    dxz  x2-y2  fy3x2   fxyz   fyz2    fz3   fxz2   fzx2    fx3    tot
    1  0.000  0.010  0.018  0.007  0.000  0.000  0.000  0.000  0.000  0.000  0.000  0.000  0.000  0.000  0.000  0.000  0.035
    2  0.000  0.052  0.000  0.017  0.000  0.000  0.000  0.000  0.000  0.000  0.000  0.000  0.000  0.000  0.000  0.000  0.069
    3  0.000  0.001  0.018  0.018  0.000  0.000  0.000  0.000  0.000  0.000  0.000  0.000  0.000  0.000  0.000  0.000  0.036
    4  0.000  0.010  0.018  0.007  0.000  0.000  0.000  0.000  0.000  0.000  0.000  0.000  0.000  0.000  0.000  0.000  0.035
    5  0.000  0.001  0.018  0.018  0.000  0.000  0.000  0.000  0.000  0.000  0.000  0.000  0.000  0.000  0.000  0.000  0.036
    6  0.000  0.052  0.000  0.017  0.000  0.000  0.000  0.000  0.000  0.000  0.000  0.000  0.000  0.000  0.000  0.000  0.069
    7  0.000  0.001  0.000  0.007  0.110  0.034  0.000  0.000  0.007  0.000  0.000  0.000  0.000  0.001  0.002  0.000  0.164
    8  0.000  0.008  0.000  0.000  0.055  0.005  0.000  0.030  0.063  0.000  0.003  0.001  0.000  0.000  0.000  0.000  0.164
    9  0.000  0.001  0.000  0.007  0.110  0.034  0.000  0.000  0.007  0.000  0.000  0.000  0.000  0.001  0.002  0.000  0.164
   10  0.000  0.008  0.000  0.000  0.055  0.005  0.000  0.030  0.063  0.000  0.003  0.001  0.000  0.000  0.000  0.000  0.164
tot    0.000  0.143  0.071  0.100  0.331  0.078  0.000  0.060  0.141  0.000  0.006  0.002  0.000  0.002  0.004  0.000  0.939
```

The filled states of r²SCAN+U, per eV and atom, summed from VASP's projections with a Gaussian of standard deviation 0.15 eV, and the two spectra in barns per eV and atom, are below. Rows with next to no filled states are left out.

| Binding energy (eV) | O s | O p | Cr s | Cr p | Cr d | Cr f | At 1.5 keV | At 6 keV |
| --- | --- | --- | --- | --- | --- | --- | --- | --- |
| -0.4 | 0.000 | 0.001 | 0.000 | 0.000 | 0.001 | 0.000 | 6.24 | 0.0396 |
| -0.2 | 0.000 | 0.018 | 0.000 | 0.002 | 0.034 | 0.001 | 23.8 | 0.153 |
| 0.0 | 0.000 | 0.100 | 0.002 | 0.010 | 0.208 | 0.005 | 56.1 | 0.369 |
| 0.2 | 0.001 | 0.171 | 0.005 | 0.016 | 0.395 | 0.008 | 90.1 | 0.604 |
| 0.4 | 0.001 | 0.171 | 0.007 | 0.015 | 0.460 | 0.008 | 113 | 0.758 |
| 0.6 | 0.001 | 0.170 | 0.008 | 0.013 | 0.538 | 0.008 | 123 | 0.815 |
| 0.8 | 0.001 | 0.142 | 0.008 | 0.010 | 0.546 | 0.007 | 124 | 0.795 |
| 1.0 | 0.001 | 0.104 | 0.007 | 0.009 | 0.514 | 0.005 | 118 | 0.727 |
| 1.2 | 0.001 | 0.087 | 0.005 | 0.008 | 0.516 | 0.004 | 108 | 0.646 |
| 1.4 | 0.001 | 0.139 | 0.004 | 0.009 | 0.391 | 0.008 | 97.3 | 0.592 |
| 1.6 | 0.001 | 0.285 | 0.004 | 0.015 | 0.267 | 0.015 | 88.7 | 0.58 |
| 1.8 | 0.001 | 0.304 | 0.003 | 0.017 | 0.243 | 0.016 | 84.2 | 0.598 |
| 2.0 | 0.001 | 0.299 | 0.003 | 0.020 | 0.191 | 0.015 | 85.6 | 0.686 |
| 2.2 | 0.002 | 0.439 | 0.006 | 0.033 | 0.156 | 0.020 | 96.2 | 0.882 |
| 2.4 | 0.002 | 0.566 | 0.010 | 0.047 | 0.184 | 0.025 | 109 | 1.08 |
| 2.6 | 0.002 | 0.555 | 0.010 | 0.048 | 0.177 | 0.024 | 114 | 1.17 |
| 2.8 | 0.002 | 0.501 | 0.010 | 0.044 | 0.171 | 0.022 | 108 | 1.14 |
| 3.0 | 0.002 | 0.425 | 0.011 | 0.036 | 0.155 | 0.018 | 98.9 | 1.08 |
| 3.2 | 0.002 | 0.377 | 0.012 | 0.029 | 0.145 | 0.016 | 92.2 | 1.02 |
| 3.4 | 0.002 | 0.389 | 0.012 | 0.027 | 0.155 | 0.015 | 91.4 | 0.997 |
| 3.6 | 0.002 | 0.428 | 0.011 | 0.027 | 0.179 | 0.015 | 95.1 | 1 |
| 3.8 | 0.002 | 0.436 | 0.012 | 0.029 | 0.194 | 0.014 | 100 | 1.03 |
| 4.0 | 0.002 | 0.444 | 0.011 | 0.031 | 0.213 | 0.013 | 103 | 1.05 |
| 4.2 | 0.002 | 0.428 | 0.011 | 0.032 | 0.215 | 0.012 | 102 | 1.07 |
| 4.4 | 0.002 | 0.358 | 0.012 | 0.032 | 0.173 | 0.009 | 98.8 | 1.09 |
| 4.6 | 0.003 | 0.350 | 0.013 | 0.037 | 0.170 | 0.008 | 99.9 | 1.17 |
| 4.8 | 0.003 | 0.372 | 0.014 | 0.046 | 0.187 | 0.008 | 105 | 1.33 |
| 5.0 | 0.003 | 0.361 | 0.019 | 0.049 | 0.171 | 0.007 | 109 | 1.57 |
| 5.2 | 0.003 | 0.330 | 0.031 | 0.042 | 0.146 | 0.006 | 114 | 1.93 |
| 5.4 | 0.004 | 0.365 | 0.049 | 0.044 | 0.152 | 0.006 | 121 | 2.32 |
| 5.6 | 0.004 | 0.372 | 0.056 | 0.046 | 0.156 | 0.005 | 120 | 2.43 |
| 5.8 | 0.003 | 0.276 | 0.046 | 0.033 | 0.124 | 0.004 | 103 | 2.16 |
| 6.0 | 0.002 | 0.187 | 0.033 | 0.021 | 0.104 | 0.003 | 83.3 | 1.77 |
| 6.2 | 0.002 | 0.163 | 0.032 | 0.017 | 0.101 | 0.002 | 68.8 | 1.5 |
| 6.4 | 0.001 | 0.135 | 0.032 | 0.012 | 0.084 | 0.002 | 55.4 | 1.27 |
| 6.6 | 0.001 | 0.087 | 0.024 | 0.006 | 0.053 | 0.001 | 37.5 | 0.909 |
| 6.8 | 0.000 | 0.026 | 0.008 | 0.001 | 0.015 | 0.000 | 18.6 | 0.473 |
| 7.0 | 0.000 | 0.003 | 0.001 | 0.000 | 0.002 | 0.000 | 6.16 | 0.163 |
| 18.0 | 0.016 | 0.000 | 0.000 | 0.001 | 0.001 | 0.000 | 178 | 3.44 |
| 18.2 | 0.294 | 0.000 | 0.001 | 0.018 | 0.019 | 0.006 | 553 | 10.7 |
| 18.4 | 1.178 | 0.000 | 0.008 | 0.068 | 0.081 | 0.024 | 997 | 19.4 |
| 18.6 | 1.250 | 0.001 | 0.016 | 0.068 | 0.086 | 0.025 | 1080 | 21.1 |
| 18.8 | 0.528 | 0.001 | 0.015 | 0.030 | 0.030 | 0.010 | 775 | 15.3 |
| 19.0 | 0.292 | 0.001 | 0.017 | 0.018 | 0.011 | 0.004 | 472 | 9.49 |
| 19.2 | 0.273 | 0.001 | 0.022 | 0.015 | 0.007 | 0.003 | 331 | 6.83 |
| 19.4 | 0.220 | 0.001 | 0.023 | 0.011 | 0.004 | 0.002 | 256 | 5.4 |
| 19.6 | 0.145 | 0.000 | 0.018 | 0.006 | 0.002 | 0.001 | 184 | 3.94 |
| 19.8 | 0.089 | 0.000 | 0.013 | 0.002 | 0.001 | 0.001 | 116 | 2.52 |
| 20.0 | 0.042 | 0.000 | 0.007 | 0.001 | 0.000 | 0.000 | 61.5 | 1.35 |
| 20.2 | 0.010 | 0.000 | 0.002 | 0.000 | 0.000 | 0.000 | 25 | 0.556 |
| 20.4 | 0.001 | 0.000 | 0.000 | 0.000 | 0.000 | 0.000 | 7.03 | 0.157 |

The peaks at 1.5 keV are below. A peak's place in LAK is the energy that has the same share of the electrons above it.

| Phase | Binding energy (eV) | In LAK (eV) | Height (b/eV per atom) | Made of |
| --- | --- | --- | --- | --- |
| Cr2O3 | 0.7 ± <0.1 | 0.7 | 124 | Cr d 79% |
| Cr2O3 | 2.6 ± 0.1 | 2.5 | 114 | O p 38%, Cr d 29%, Cr p 25% |
| Cr2O3 | 5.5 ± 0.2 | 5.3 | 122 | Cr s 29%, O p 23%, Cr d 23%, Cr p 22% |
| Cr2O3 | 18.5 ± 0.4 | 18.9 | 1100 | O s 95% |

### Ru, a competing phase

In r²SCAN, on a 16×16×9 mesh, the Fermi level is at 12.3383 eV. The settings and the last cycles are below, and then, as a sample of VASP's projections, those of the highest filled band at the first k-point. The atoms are 2 Ru, in that order.

```
ENCUT = 500
ISMEAR = 0
SIGMA = 0.1
METAGGA = R2SCAN
LORBIT = 1
RWIGS = 1.45

       N       E                     dE             d eps       ncg     rms          rms(c)
DAV:   4    -0.502665747551E+02    0.31918E-04   -0.50116E-05  9945   0.775E-02    0.706E-03
DAV:   5    -0.502665752398E+02   -0.48476E-06   -0.16255E-06  6456   0.199E-02
   1 F= -.50266575E+02 E0= -.50263649E+02  d E =-.585287E-02

band    17 # energy   10.82939968 # occ.  2.00000000
ion      s     py     pz     px    dxy    dyz    dz2    dxz  x2-y2  fy3x2   fxyz   fyz2    fz3   fxz2   fzx2    fx3    tot
    1  0.000  0.000  0.000  0.000  0.000  0.119  0.000  0.357  0.000  0.000  0.005  0.000  0.000  0.000  0.002  0.000  0.484
    2  0.000  0.000  0.000  0.000  0.000  0.119  0.000  0.357  0.000  0.000  0.005  0.000  0.000  0.000  0.002  0.000  0.484
tot    0.000  0.000  0.000  0.000  0.000  0.238  0.000  0.715  0.000  0.000  0.011  0.000  0.000  0.000  0.004  0.000  0.967
```

In LAK, on a 16×16×9 mesh, the Fermi level is at 12.6024 eV. The settings and the last cycles are below, and then, as a sample of VASP's projections, those of the highest filled band at the first k-point. The atoms are 2 Ru, in that order.

```
ENCUT = 500
ISMEAR = 0
SIGMA = 0.1
METAGGA = LAK
LORBIT = 1
RWIGS = 1.45

       N       E                     dE             d eps       ncg     rms          rms(c)
DAV:   6     0.395570707317E+02   -0.27528E-04   -0.31533E-05  8728   0.433E-02    0.162E-03
DAV:   7     0.395570699706E+02   -0.76106E-06   -0.74771E-07  6152   0.114E-02
   1 F= 0.39557070E+02 E0= 0.39559989E+02  d E =-.583744E-02

band    17 # energy   11.06425029 # occ.  2.00000000
ion      s     py     pz     px    dxy    dyz    dz2    dxz  x2-y2  fy3x2   fxyz   fyz2    fz3   fxz2   fzx2    fx3    tot
    1  0.000  0.000  0.000  0.000  0.000  0.357  0.000  0.119  0.000  0.000  0.002  0.000  0.000  0.000  0.005  0.000  0.484
    2  0.000  0.000  0.000  0.000  0.000  0.357  0.000  0.119  0.000  0.000  0.002  0.000  0.000  0.000  0.005  0.000  0.484
tot    0.000  0.000  0.000  0.000  0.000  0.714  0.000  0.239  0.000  0.000  0.004  0.000  0.000  0.000  0.011  0.000  0.967
```

The filled states of r²SCAN, per eV and atom, summed from VASP's projections with a Gaussian of standard deviation 0.15 eV, and the two spectra in barns per eV and atom, are below. Rows with next to no filled states are left out.

| Binding energy (eV) | Ru s | Ru p | Ru d | Ru f | At 1.5 keV | At 6 keV |
| --- | --- | --- | --- | --- | --- | --- |
| -0.4 | 0.000 | 0.000 | 0.004 | 0.000 | 53.1 | 0.65 |
| -0.2 | 0.001 | 0.005 | 0.058 | 0.002 | 195 | 2.38 |
| 0.0 | 0.003 | 0.028 | 0.280 | 0.008 | 467 | 5.65 |
| 0.2 | 0.007 | 0.049 | 0.591 | 0.016 | 777 | 9.28 |
| 0.4 | 0.008 | 0.048 | 0.747 | 0.020 | 971 | 11.6 |
| 0.6 | 0.008 | 0.052 | 0.677 | 0.018 | 1030 | 12.5 |
| 0.8 | 0.010 | 0.070 | 0.662 | 0.017 | 1090 | 13.5 |
| 1.0 | 0.017 | 0.093 | 0.812 | 0.022 | 1200 | 15.3 |
| 1.2 | 0.017 | 0.092 | 0.869 | 0.022 | 1350 | 17.1 |
| 1.4 | 0.017 | 0.101 | 0.980 | 0.022 | 1530 | 19.3 |
| 1.6 | 0.023 | 0.125 | 1.187 | 0.024 | 1700 | 21.5 |
| 1.8 | 0.028 | 0.128 | 1.220 | 0.025 | 1760 | 22.3 |
| 2.0 | 0.025 | 0.105 | 1.090 | 0.021 | 1770 | 22.2 |
| 2.2 | 0.028 | 0.099 | 1.217 | 0.023 | 1810 | 22.6 |
| 2.4 | 0.035 | 0.102 | 1.344 | 0.025 | 1840 | 22.8 |
| 2.6 | 0.030 | 0.093 | 1.123 | 0.021 | 1780 | 22 |
| 2.8 | 0.025 | 0.087 | 1.111 | 0.020 | 1770 | 21.8 |
| 3.0 | 0.029 | 0.104 | 1.350 | 0.025 | 1780 | 21.8 |
| 3.2 | 0.024 | 0.092 | 1.147 | 0.021 | 1600 | 19.8 |
| 3.4 | 0.020 | 0.067 | 0.755 | 0.014 | 1310 | 16.6 |
| 3.6 | 0.027 | 0.074 | 0.671 | 0.014 | 1180 | 15.4 |
| 3.8 | 0.034 | 0.089 | 0.815 | 0.017 | 1260 | 16.7 |
| 4.0 | 0.036 | 0.099 | 0.947 | 0.019 | 1390 | 18.4 |
| 4.2 | 0.039 | 0.104 | 0.996 | 0.019 | 1460 | 19.4 |
| 4.4 | 0.049 | 0.098 | 0.937 | 0.017 | 1450 | 19.6 |
| 4.6 | 0.058 | 0.094 | 0.902 | 0.014 | 1420 | 19.7 |
| 4.8 | 0.073 | 0.089 | 0.923 | 0.013 | 1390 | 19.8 |
| 5.0 | 0.089 | 0.081 | 0.853 | 0.012 | 1320 | 19.5 |
| 5.2 | 0.096 | 0.067 | 0.732 | 0.010 | 1280 | 19.7 |
| 5.4 | 0.126 | 0.068 | 0.811 | 0.011 | 1360 | 21.5 |
| 5.6 | 0.165 | 0.074 | 1.001 | 0.012 | 1500 | 24.2 |
| 5.8 | 0.185 | 0.069 | 1.028 | 0.011 | 1550 | 25.6 |
| 6.0 | 0.206 | 0.060 | 0.913 | 0.008 | 1430 | 24.8 |
| 6.2 | 0.204 | 0.047 | 0.747 | 0.006 | 1190 | 21.5 |
| 6.4 | 0.158 | 0.028 | 0.507 | 0.003 | 851 | 16.4 |
| 6.6 | 0.113 | 0.017 | 0.246 | 0.001 | 507 | 10.9 |
| 6.8 | 0.078 | 0.012 | 0.063 | 0.000 | 247 | 6.6 |
| 7.0 | 0.053 | 0.007 | 0.008 | 0.000 | 109 | 4.13 |
| 7.2 | 0.052 | 0.006 | 0.003 | 0.000 | 59.5 | 3.1 |
| 7.4 | 0.049 | 0.005 | 0.001 | 0.000 | 43.7 | 2.59 |
| 7.6 | 0.034 | 0.003 | 0.001 | 0.000 | 35 | 2.16 |
| 7.8 | 0.036 | 0.002 | 0.000 | 0.000 | 28.4 | 1.79 |
| 8.0 | 0.025 | 0.001 | 0.000 | 0.000 | 21.7 | 1.39 |
| 8.2 | 0.018 | 0.000 | 0.000 | 0.000 | 14.4 | 0.932 |
| 8.4 | 0.008 | 0.000 | 0.000 | 0.000 | 7.65 | 0.499 |

The peaks at 1.5 keV are below. A peak's place in LAK is the energy that has the same share of the electrons above it.

| Phase | Binding energy (eV) | In LAK (eV) | Height (b/eV per atom) | Made of |
| --- | --- | --- | --- | --- |
| Ru | 2.4 ± <0.1 | 2.4 | 1840 | Ru d 93% |
| Ru | 4.3 ± <0.1 | 4.3 | 1460 | Ru d 91% |
| Ru | 5.8 ± <0.1 | 5.8 | 1550 | Ru d 86% |

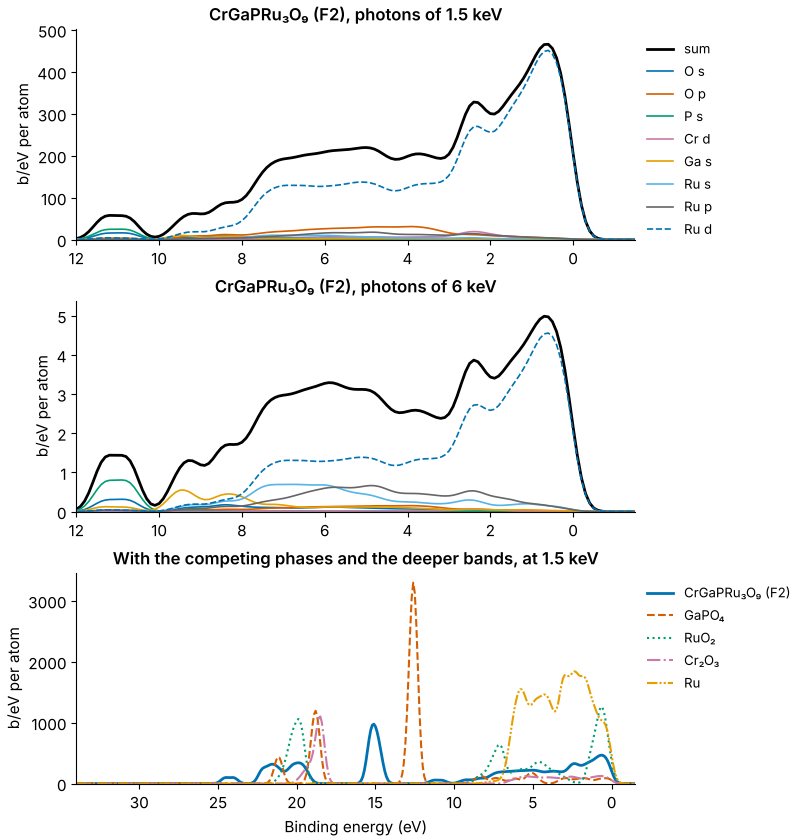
The valence photoemission of CrGaPRu3O9 (F2) in r²SCAN+U (with no U in RuO2 and Ru) without spin–orbit coupling, by orbital at two photon energies, and beside its competing phases. Each crystal's energies are counted from its own valence top, or Fermi level if it has no gap, and lines are drawn 0.6 eV wide. The first two panels are scaled to the upper band, so a deeper peak may run off them.

### Wall times

Each is the whole time from the start to the converged result. Like runs can differ several times over from one machine to another.

```
VASP, r²SCAN+U, valence states, CrGaPRu3O9 (F2-1), 60 atoms, 500 eV, 4×4×3 k-points: 137.1 min on 16 virtual CPU cores (AMD EPYC)
VASP, LAK+U, valence states, CrGaPRu3O9 (F2-1), 60 atoms, 500 eV, 4×4×3 k-points: 185.9 min on 16 virtual CPU cores (AMD EPYC)
VASP, r²SCAN, valence states, GaPO4, 18 atoms, 500 eV, 7×7×3 k-points: 1.9 min on 16 virtual CPU cores (AMD EPYC)
VASP, LAK, valence states, GaPO4, 18 atoms, 500 eV, 7×7×3 k-points: 1.7 min on 16 virtual CPU cores (AMD EPYC)
VASP, r²SCAN, valence states, RuO2, 6 atoms, 500 eV, 12×8×8 k-points: 0.57 min on 16 virtual CPU cores (AMD EPYC)
VASP, LAK, valence states, RuO2, 6 atoms, 500 eV, 12×8×8 k-points: 0.42 min on 16 virtual CPU cores (AMD EPYC)
VASP, r²SCAN+U, valence states, Cr2O3, 10 atoms, 500 eV, 7×8×6 k-points: 8.6 min on 16 virtual CPU cores (AMD EPYC)
VASP, LAK+U, valence states, Cr2O3, 10 atoms, 500 eV, 7×8×6 k-points: 7.3 min on 16 virtual CPU cores (AMD EPYC)
VASP, r²SCAN, valence states, Ru, 2 atoms, 500 eV, 16×16×9 k-points: 0.37 min on 16 virtual CPU cores (Intel(R) Xeon(R) Processor @ 2.80GHz)
VASP, LAK, valence states, Ru, 2 atoms, 500 eV, 16×16×9 k-points: 0.37 min on 16 virtual CPU cores (AMD EPYC)
```

